# Simulated properties of NaZn6Cu6Ag5I24, polymorph F3

The nominal charges in NaZn6Cu6Ag5I24 are Na +1, Zn +2, Cu +1, Ag +1 and I -1. A structure search gave the polymorphs and their orderings their names. “The learned potential” is the interatomic potential of that search. Our DFT code, like VASP, is a plane-wave DFT code. These logs supplement a report on the compound, whose other calculations supply the inputs that aren't derived here.

F3-150, an ordering of polymorph F3, as relaxed in r²SCAN+rVV10 with no U, in fractional coordinates:
P1; a 11.381, b 11.467, c 11.739, α 82.6, β 65.5, γ 83.8
Na 0.548 0.264 0.376
Zn 0.699 0.702 0.703
Zn 0.416 0.654 0.377
Zn 0.144 0.587 0.047
Zn 0.195 0.188 0.718
Zn 0.932 0.129 0.379
Zn 0.654 0.068 0.046
Cu 0.401 0.823 0.041
Cu 0.047 0.772 0.379
Cu 0.325 0.822 0.711
Cu 0.904 0.324 0.050
Cu 0.680 0.880 0.383
Cu 0.953 0.946 0.704
Ag 0.275 0.198 0.046
Ag 0.816 0.316 0.725
Ag 0.770 0.702 0.046
Ag 0.158 0.395 0.378
Ag 0.436 0.457 0.711
I 0.567 0.871 0.626
I 0.026 0.581 0.292
I 0.945 0.745 0.624
I 0.703 0.502 0.614
I 0.290 0.818 0.286
I 0.589 0.667 0.949
I 0.663 0.679 0.310
I 0.418 0.463 0.278
I 0.860 0.929 0.949
I 0.299 0.635 0.623
I 0.223 0.801 0.957
I 0.982 0.535 0.955
I 0.078 0.370 0.642
I 0.545 0.031 0.291
I 0.439 0.224 0.656
I 0.197 0.990 0.626
I 0.825 0.312 0.293
I 0.084 0.160 0.965
I 0.176 0.164 0.312
I 0.920 0.934 0.290
I 0.343 0.435 0.977
I 0.816 0.104 0.625
I 0.711 0.293 0.990
I 0.489 0.034 0.952
Na has 4 I at 2.96–2.98 Å; Zn has 4 I at 2.60–2.65 Å; Cu has 4 I at 2.59–2.64 Å; Ag has 4 I at 2.79–2.85 Å.
By those neighbours, no two Na share an anion; no two Zn share an anion; the Cu polyhedra share corners with one another and form isolated groups and sheets; the Ag polyhedra share corners with one another and form isolated groups and chains. All the bonds between cations and anions together form a three-dimensional network.

F3-1, one ordering of polymorph F3, as relaxed in r²SCAN+rVV10 with no U, in fractional coordinates:
P1; a 11.455, b 11.482, c 11.761, α 82.3, β 64.9, γ 81.6
Na 0.392 0.847 0.033
Zn 0.702 0.684 0.709
Zn 0.418 0.637 0.387
Zn 0.138 0.577 0.048
Zn 0.208 0.189 0.709
Zn 0.925 0.139 0.375
Zn 0.647 0.095 0.045
Cu 0.045 0.762 0.384
Cu 0.323 0.811 0.712
Cu 0.552 0.267 0.376
Cu 0.907 0.317 0.044
Cu 0.266 0.214 0.046
Cu 0.833 0.313 0.713
Ag 0.664 0.898 0.386
Ag 0.768 0.703 0.051
Ag 0.951 0.946 0.710
Ag 0.174 0.390 0.375
Ag 0.451 0.443 0.717
I 0.557 0.862 0.653
I 0.027 0.573 0.295
I 0.945 0.727 0.628
I 0.715 0.485 0.616
I 0.282 0.810 0.316
I 0.600 0.647 0.953
I 0.660 0.672 0.316
I 0.435 0.441 0.286
I 0.844 0.934 0.976
I 0.301 0.619 0.633
I 0.191 0.792 0.955
I 0.980 0.529 0.956
I 0.069 0.363 0.641
I 0.527 0.078 0.291
I 0.453 0.229 0.619
I 0.214 0.991 0.617
I 0.795 0.308 0.289
I 0.108 0.163 0.958
I 0.170 0.173 0.289
I 0.929 0.937 0.292
I 0.343 0.424 0.982
I 0.811 0.128 0.621
I 0.734 0.302 0.958
I 0.487 0.083 0.942
Na has 4 I at 2.97–3.01 Å; Zn has 4 I at 2.61–2.65 Å; Cu has 4 I at 2.58–2.63 Å; Ag has 4 I at 2.81–2.84 Å.
By those neighbours, no two Na share an anion; no two Zn share an anion; the Cu polyhedra share corners with one another and form isolated groups; the Ag polyhedra share corners with one another and form isolated groups. All the bonds between cations and anions together form a three-dimensional network.

F3-516, an ordering of polymorph F3, as relaxed in r²SCAN+rVV10 with no U, in fractional coordinates:
P1; a 11.377, b 11.459, c 11.747, α 65.8, β 82.4, γ 82.9
Na 0.372 0.563 0.618
Zn 0.169 0.603 0.953
Zn 0.668 0.099 0.950
Zn 0.114 0.317 0.624
Zn 0.055 0.050 0.294
Zn 0.624 0.825 0.628
Zn 0.556 0.559 0.276
Cu 0.794 0.738 0.954
Cu 0.301 0.305 0.283
Cu 0.431 0.854 0.951
Cu 0.798 0.806 0.287
Cu 0.862 0.075 0.620
Cu 0.290 0.221 0.964
Ag 0.238 0.959 0.622
Ag 0.169 0.678 0.280
Ag 0.741 0.451 0.615
Ag 0.676 0.173 0.288
Ag 0.927 0.355 0.955
I 0.127 0.416 0.378
I 0.457 0.960 0.707
I 0.265 0.062 0.358
I 0.496 0.319 0.373
I 0.172 0.704 0.710
I 0.322 0.401 0.038
I 0.315 0.294 0.721
I 0.581 0.584 0.732
I 0.082 0.134 0.049
I 0.394 0.703 0.344
I 0.210 0.788 0.017
I 0.452 0.026 0.040
I 0.623 0.915 0.384
I 0.961 0.470 0.691
I 0.762 0.564 0.353
I 0.993 0.812 0.382
I 0.685 0.195 0.704
I 0.826 0.906 0.043
I 0.825 0.833 0.710
I 0.049 0.082 0.721
I 0.583 0.655 0.031
I 0.891 0.184 0.378
I 0.689 0.282 0.025
I 0.951 0.541 0.049
Na has 4 I at 2.94–2.97 Å; Zn has 4 I at 2.59–2.65 Å; Cu has 4 I at 2.59–2.64 Å; Ag has 4 I at 2.80–2.85 Å.
By those neighbours, no two Na share an anion; no two Zn share an anion; the Cu polyhedra share corners with one another and form isolated groups; the Ag polyhedra share corners with one another and form isolated groups. All the bonds between cations and anions together form a three-dimensional network.

A calculation below may use another cell or other axes, or relax the structure again.

## Thermal expansion and heat capacity of polymorph F3

The phonons here are calculated in the learned interatomic potential that was used for the structure search.

A harmonic crystal doesn't expand. A real one does because its frequencies change with strain, so that straining it can lower the phonons' free energy at the cost of some elastic energy. Two routes are taken. The first expands to first order about the static structure, which gives every direction. The second finds the least of the free energy over several volumes, which also gives the bulk modulus against temperature, but it keeps the static shape of the cell at each volume. Neither includes the change of frequency that the phonons' own amplitudes bring.

Polymorph F3 is an ensemble of orderings. The values are for ordering F3-150 (P1, 42 atoms), ordering F3-1 (P1, 42 atoms) and ordering F3-516 (P1, 42 atoms), which stand for 55%, 38% and 7% of its weight at 300 K, each for itself and for any uncalculated orderings that are assigned to it. Its values are their averages with those weights, scaled to add up to one, at every temperature, and a spread is their weighted standard deviation. Each is a periodic ordering, so disorder within a crystal isn't included.

### Ordering F3-150

The ordering (P1, 42 atoms) was taken from DFT and relaxed again in the learned potential, since phonons need a structure at rest in the forces that are used. Its volume went from 32.842 to 32.561 Å³ per atom, a change of −0.9%, and the furthest that an atom moved within the cell was 0.074 Å. The conventional cell is then a = 11.356, b = 11.458 and c = 11.705 Å, with α = 82.3°, β = 65.4° and γ = 82.8°.

The force constants come from moving each of the 42 atoms of the primitive cell by ±0.02 Å along three axes, in a supercell of 252 atoms whose shortest repeat is 21.0 Å. On a mesh of 8×6×8 wave vectors, which avoids Γ, the frequencies reach 5.91 THz and average 2.89 THz. The lowest is 0.07 THz, so none is imaginary.

The mesh's modes are spread as follows, per atom of the crystal. Each mode is divided among the elements by their shares of its kinetic energy.

| Frequency (THz) | All | Cu | Na | Ag | Zn | I |
| --- | --- | --- | --- | --- | --- | --- |
| 0.00 to 0.20 | 0.0014 | 0.0001 | 0.0000 | 0.0002 | 0.0001 | 0.0009 |
| 0.20 to 0.39 | 0.0095 | 0.0008 | 0.0001 | 0.0013 | 0.0008 | 0.0065 |
| 0.39 to 0.59 | 0.0335 | 0.0027 | 0.0003 | 0.0056 | 0.0027 | 0.0221 |
| 0.59 to 0.79 | 0.0916 | 0.0059 | 0.0013 | 0.0223 | 0.0058 | 0.0563 |
| 0.79 to 0.98 | 0.2132 | 0.0137 | 0.0027 | 0.0642 | 0.0108 | 0.1217 |
| 0.98 to 1.18 | 0.1943 | 0.0233 | 0.0016 | 0.0442 | 0.0113 | 0.1139 |
| 1.18 to 1.38 | 0.1793 | 0.0341 | 0.0009 | 0.0197 | 0.0128 | 0.1117 |
| 1.38 to 1.58 | 0.1827 | 0.0321 | 0.0009 | 0.0144 | 0.0196 | 0.1156 |
| 1.58 to 1.77 | 0.1972 | 0.0235 | 0.0008 | 0.0127 | 0.0306 | 0.1295 |
| 1.77 to 1.97 | 0.1522 | 0.0177 | 0.0009 | 0.0078 | 0.0237 | 0.1021 |
| 1.97 to 2.17 | 0.0309 | 0.0039 | 0.0003 | 0.0013 | 0.0032 | 0.0222 |
| 2.17 to 2.36 | 0.0081 | 0.0002 | 0.0000 | 0.0002 | 0.0003 | 0.0074 |
| 2.36 to 2.56 | 0.0157 | 0.0006 | 0.0000 | 0.0005 | 0.0006 | 0.0141 |
| 2.56 to 2.76 | 0.0665 | 0.0026 | 0.0001 | 0.0032 | 0.0017 | 0.0589 |
| 2.76 to 2.95 | 0.0775 | 0.0038 | 0.0001 | 0.0066 | 0.0025 | 0.0645 |
| 2.95 to 3.15 | 0.0996 | 0.0075 | 0.0001 | 0.0141 | 0.0023 | 0.0756 |
| 3.15 to 3.35 | 0.1365 | 0.0104 | 0.0001 | 0.0383 | 0.0018 | 0.0858 |
| 3.35 to 3.55 | 0.1566 | 0.0189 | 0.0001 | 0.0392 | 0.0013 | 0.0971 |
| 3.55 to 3.74 | 0.1778 | 0.0428 | 0.0001 | 0.0317 | 0.0010 | 0.1022 |
| 3.74 to 3.94 | 0.1879 | 0.0520 | 0.0002 | 0.0224 | 0.0010 | 0.1123 |
| 3.94 to 4.14 | 0.1338 | 0.0497 | 0.0002 | 0.0050 | 0.0006 | 0.0783 |
| 4.14 to 4.33 | 0.1543 | 0.0793 | 0.0003 | 0.0012 | 0.0009 | 0.0725 |
| 4.73 to 4.92 | 0.0238 | 0.0001 | 0.0154 | 0.0000 | 0.0030 | 0.0052 |
| 4.92 to 5.12 | 0.0527 | 0.0004 | 0.0022 | 0.0001 | 0.0337 | 0.0163 |
| 5.12 to 5.32 | 0.1183 | 0.0008 | 0.0125 | 0.0002 | 0.0690 | 0.0359 |
| 5.32 to 5.52 | 0.1363 | 0.0008 | 0.0082 | 0.0002 | 0.0868 | 0.0403 |
| 5.52 to 5.71 | 0.1148 | 0.0006 | 0.0147 | 0.0002 | 0.0680 | 0.0313 |
| 5.71 to 5.91 | 0.0541 | 0.0004 | 0.0070 | 0.0001 | 0.0326 | 0.0140 |

#### Heat capacity and entropy

With x = hν/kT, a mode adds k·x²eˣ/(eˣ − 1)² to the heat capacity, k[x/(eˣ − 1) − ln(1 − e⁻ˣ)] to the entropy, and hν/2 + kT ln(1 − e⁻ˣ) to the free energy. These are averaged over the mesh, and given per atom. The mean square frequency is 10.82 THz², which corresponds to a Debye temperature of (h/k)·√(5⟨ν²⟩/3) = 204 K.

| T (K) | Free energy (meV) | Energy (meV) | Entropy (k) | Cv (k) | Cv (J/(g K)) |
| --- | --- | --- | --- | --- | --- |
| 0 | 17.91 | 17.91 | 0.0000 | 0.0000 | 0.0000 |
| 30 | 17.30 | 19.06 | 0.6819 | 1.0625 | 0.0847 |
| 40 | 16.56 | 20.13 | 1.0367 | 1.4122 | 0.1126 |
| 50 | 15.51 | 21.48 | 1.3846 | 1.7075 | 0.1361 |
| 75 | 11.65 | 25.76 | 2.1828 | 2.2146 | 0.1765 |
| 100 | 6.20 | 30.86 | 2.8620 | 2.4934 | 0.1987 |
| 125 | −0.61 | 36.42 | 3.4370 | 2.6522 | 0.2114 |
| 150 | −8.55 | 42.24 | 3.9298 | 2.7486 | 0.2191 |
| 200 | −27.30 | 54.34 | 4.7367 | 2.8525 | 0.2273 |
| 250 | −49.14 | 66.75 | 5.3793 | 2.9037 | 0.2314 |
| 300 | −73.50 | 79.33 | 5.9115 | 2.9324 | 0.2337 |
| 350 | −99.97 | 92.00 | 6.3649 | 2.9499 | 0.2351 |
| 400 | −128.26 | 104.74 | 6.7596 | 2.9615 | 0.2360 |
| 450 | −158.15 | 117.52 | 7.1089 | 2.9694 | 0.2367 |
| 500 | −189.47 | 130.33 | 7.4221 | 2.9752 | 0.2371 |
| 600 | −255.84 | 156.00 | 7.9653 | 2.9827 | 0.2377 |
| 700 | −326.51 | 181.72 | 8.4254 | 2.9872 | 0.2381 |
| 800 | −400.87 | 207.48 | 8.8245 | 2.9902 | 0.2383 |
| 900 | −478.46 | 233.25 | 9.1768 | 2.9922 | 0.2385 |
| 1000 | −558.93 | 259.05 | 9.4922 | 2.9937 | 0.2386 |

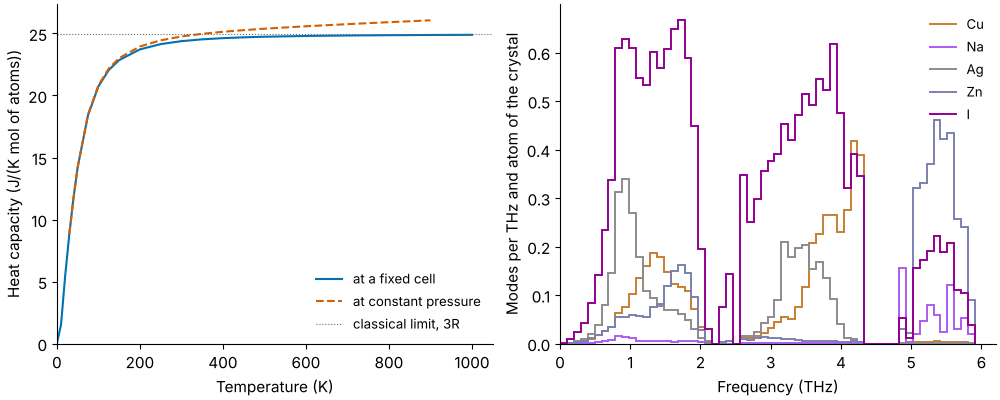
The lattice's heat capacity in ordering F3-150 (left), and the density of the phonons from which it comes, divided among the elements by their shares of each mode's kinetic energy (right). The curve at constant pressure ends before the strain from warming passes 1.7% in the mean or 3% in one direction.

#### Stiffness

The cell was strained by ±0.6% in each of the six Voigt directions, with shears as engineering strains, and its atoms were relaxed each time. x, y and z are the Cartesian axes in which the conventional cell's unit vectors are a = (1.000, −0.009, 0.002), b = (0.134, 0.991, 0.001), c = (0.416, 0.079, 0.906). Stresses are in GPa, and positive in tension.

| Strain | xx | yy | zz | yz | xz | xy | Energy (meV/atom) | Largest shift (Å) |
| --- | --- | --- | --- | --- | --- | --- | --- | --- |
| +xx | 0.206 | 0.107 | 0.080 | −0.008 | −0.003 | 0.013 | 0.128 | 0.017 |
| −xx | −0.215 | −0.113 | −0.083 | 0.008 | 0.003 | −0.012 | 0.132 | 0.016 |
| +yy | 0.107 | 0.194 | 0.082 | 0.004 | 0.005 | 0.016 | 0.121 | 0.019 |
| −yy | −0.113 | −0.203 | −0.086 | −0.004 | −0.005 | −0.016 | 0.125 | 0.018 |
| +zz | 0.079 | 0.081 | 0.230 | −0.006 | 0.007 | 0.002 | 0.143 | 0.033 |
| −zz | −0.085 | −0.087 | −0.239 | 0.005 | −0.007 | −0.002 | 0.147 | 0.036 |
| +yz | −0.008 | 0.004 | −0.006 | 0.044 | −0.001 | 0.004 | 0.028 | 0.012 |
| −yz | 0.008 | −0.004 | 0.005 | −0.044 | 0.001 | −0.004 | 0.029 | 0.011 |
| +xz | −0.003 | 0.005 | 0.006 | −0.001 | 0.045 | −0.003 | 0.029 | 0.010 |
| −xz | 0.003 | −0.005 | −0.007 | 0.001 | −0.045 | 0.003 | 0.029 | 0.011 |
| +xy | 0.012 | 0.016 | 0.002 | 0.004 | −0.003 | 0.055 | 0.035 | 0.014 |
| −xy | −0.013 | −0.016 | −0.002 | −0.004 | 0.003 | −0.056 | 0.036 | 0.014 |

Each column of the stiffness is the difference between two such stresses over 0.012. So C₁₁ = (0.206 − (−0.215))/0.012 = 35.1 GPa. Making the matrix symmetric and giving it the relaxed structure's symmetry changes no entry by more than 0.1 GPa.

| C (GPa) | xx | yy | zz | yz | xz | xy |
| --- | --- | --- | --- | --- | --- | --- |
| xx | 35.1 | 18.4 | 13.6 | −1.3 | −0.5 | 2.1 |
| yy | 18.4 | 33.1 | 14.0 | 0.7 | 0.8 | 2.7 |
| zz | 13.6 | 14.0 | 39.1 | −0.9 | 1.1 | 0.3 |
| yz | −1.3 | 0.7 | −0.9 | 7.3 | −0.1 | 0.7 |
| xz | −0.5 | 0.8 | 1.1 | −0.1 | 7.4 | −0.5 |
| xy | 2.1 | 2.7 | 0.3 | 0.7 | −0.5 | 9.3 |

Its least eigenvalue is 6.9 GPa, so it resists every strain. Its inverse is the compliance S, and one over the sum of S's upper left nine entries is the static bulk modulus under even pressure, 21.7 GPa.

#### Grüneisen parameters

The force constants were calculated again in each of the twelve strained cells. A mode with eigenvector e and angular frequency ω then has γᵢ = −⟨e|∂D/∂εᵢ|e⟩/(2ω²) = −∂ln ω/∂εᵢ, where D is the dynamical matrix, and its volume parameter is the mean of γ along x, y and z. The optical modes at Γ are these. Modes within 0.005 THz share their mean. No separate long-range electric term is added to the phonons, so the splitting of longitudinal from transverse optical modes is missing at Γ and rough near it.

| Mode | THz | Mostly | γ xx | γ yy | γ zz | γ volume |
| --- | --- | --- | --- | --- | --- | --- |
| 4 | 0.68 | I 59% | −1.38 | −0.99 | −1.78 | −1.38 |
| 5 | 0.73 | I 62% | −0.78 | −0.89 | −0.32 | −0.66 |
| 6 | 0.74 | I 58% | −0.74 | −0.61 | −0.60 | −0.65 |
| 7 | 0.78 | I 57% | 0.11 | −0.46 | −0.08 | −0.14 |
| 8 | 0.80 | I 59% | 0.08 | 0.00 | 0.54 | 0.21 |
| 9 | 0.82 | I 53% | −1.02 | 0.32 | −0.90 | −0.53 |
| 10 | 0.86 | I 58% | 0.36 | 0.85 | −0.01 | 0.40 |
| 11 | 0.88 | I 62% | −0.10 | −0.08 | −0.31 | −0.17 |
| 12 | 0.90 | I 58% | 0.27 | −0.22 | −0.19 | −0.05 |
| 13 | 0.92 | I 56% | −0.13 | 0.51 | 0.28 | 0.22 |
| 14 | 0.95 | I 57% | 0.39 | 0.14 | −0.37 | 0.05 |
| 15 | 0.96 | I 61% | −0.02 | 0.18 | −0.43 | −0.09 |
| 16 | 0.97 | I 57% | 0.96 | 0.78 | 0.42 | 0.72 |
| 17 | 1.01 | I 56% | 0.02 | 0.04 | 0.46 | 0.17 |
| 18 | 1.06 | I 60% | 0.81 | 0.90 | 0.45 | 0.72 |
| 19 | 1.06 | I 59% | 0.11 | 0.53 | 0.57 | 0.40 |
| 20 | 1.08 | I 57% | 0.47 | 0.10 | 0.34 | 0.30 |
| 21 | 1.10 | I 54% | 0.59 | 0.63 | 0.60 | 0.61 |
| 22 | 1.12 | I 70% | 0.92 | 1.10 | 0.33 | 0.78 |
| 23 | 1.17 | I 57% | 0.17 | 0.14 | 0.67 | 0.33 |
| 24 | 1.18 | I 59% | 0.00 | 0.30 | 0.30 | 0.20 |
| 25 | 1.21 | I 60% | 0.00 | 0.05 | 0.43 | 0.16 |
| 26 | 1.25 | I 67% | 0.33 | 0.78 | 0.91 | 0.67 |
| 27 | 1.26 | I 60% | 0.33 | 0.77 | 0.92 | 0.67 |
| 28 | 1.28 | I 63% | 0.68 | 0.74 | 0.67 | 0.70 |
| 29 | 1.33 | I 64% | 0.61 | 0.17 | 0.85 | 0.54 |
| 30 | 1.36 | I 58% | 0.47 | 0.41 | 0.58 | 0.49 |
| 31 | 1.41 | I 61% | 0.86 | 0.76 | 0.68 | 0.76 |
| 32 | 1.42 | I 67% | 1.14 | 0.74 | 1.27 | 1.05 |
| 33 | 1.44 | I 60% | 0.96 | 0.65 | 0.18 | 0.60 |
| 34 | 1.47 | I 56% | 0.42 | 0.42 | −0.06 | 0.26 |
| 35 | 1.48 | I 62% | 0.48 | 0.58 | 0.31 | 0.46 |
| 36 | 1.53 | I 61% | 0.45 | 0.59 | 0.18 | 0.41 |
| 37 | 1.56 | I 62% | 0.37 | 0.84 | 0.36 | 0.52 |
| 38 | 1.59 | I 59% | 0.75 | 0.57 | 0.69 | 0.67 |
| 39 | 1.62 | I 67% | 0.90 | 1.06 | 0.71 | 0.89 |
| 40 | 1.64 | I 67% | 0.55 | 0.95 | 0.60 | 0.70 |
| 41 | 1.66 | I 61% | 0.77 | 0.90 | 0.51 | 0.73 |
| 42 | 1.68 | I 64% | 0.77 | 0.68 | 0.50 | 0.65 |
| 43 | 1.71 | I 67% | 0.73 | 0.75 | 0.70 | 0.72 |
| 44 | 1.73 | I 69% | 1.10 | 1.47 | 0.46 | 1.01 |
| 45 | 1.74 | I 65% | 0.96 | 0.68 | 0.74 | 0.79 |
| 46 | 1.78 | I 64% | 0.44 | 0.73 | 0.95 | 0.70 |
| 47 | 1.80 | I 58% | 0.55 | 0.55 | 0.92 | 0.67 |
| 48 | 1.83 | I 67% | 0.69 | 0.66 | 0.97 | 0.77 |
| 49 | 1.86 | I 66% | 0.89 | 0.84 | 0.83 | 0.85 |
| 50 | 1.91 | I 67% | 1.02 | 0.80 | 0.93 | 0.91 |
| 51 | 1.91 | I 63% | 1.02 | 0.80 | 0.93 | 0.91 |
| 52 | 1.98 | I 73% | 1.27 | 1.42 | 1.54 | 1.41 |
| 53 | 2.00 | I 74% | 1.39 | 1.51 | 1.83 | 1.57 |
| 54 | 2.08 | I 72% | 1.35 | 1.39 | 1.46 | 1.40 |
| 55 | 2.33 | I 94% | 1.65 | 1.89 | 1.35 | 1.63 |
| 56 | 2.58 | I 92% | 1.84 | 1.63 | 1.85 | 1.77 |
| 57 | 2.67 | I 90% | 1.34 | 1.55 | 1.24 | 1.37 |
| 58 | 2.79 | I 87% | 1.34 | 1.47 | 1.44 | 1.42 |
| 59 | 2.86 | I 85% | 1.58 | 1.77 | 1.15 | 1.50 |
| 60 | 2.87 | I 80% | 1.46 | 1.65 | 0.93 | 1.35 |
| 61 | 2.93 | I 83% | 1.35 | 1.67 | 1.22 | 1.41 |
| 62 | 2.99 | I 84% | 1.35 | 1.18 | 1.31 | 1.28 |
| 63 | 3.01 | I 76% | 1.45 | 1.44 | 1.24 | 1.38 |
| 64 | 3.03 | I 80% | 1.14 | 1.18 | 1.45 | 1.26 |
| 65 | 3.11 | I 66% | 1.12 | 1.33 | 1.47 | 1.31 |
| 66 | 3.16 | I 65% | 1.03 | 1.55 | 1.44 | 1.34 |
| 67 | 3.19 | I 55% | 1.21 | 1.83 | 1.37 | 1.47 |
| 68 | 3.22 | I 63% | 1.38 | 1.46 | 0.96 | 1.27 |
| 69 | 3.25 | I 62% | 1.26 | 1.37 | 1.46 | 1.36 |
| 70 | 3.28 | I 62% | 1.32 | 1.61 | 1.21 | 1.38 |
| 71 | 3.30 | I 59% | 1.48 | 1.55 | 1.30 | 1.44 |
| 72 | 3.36 | I 81% | 1.23 | 1.31 | 1.25 | 1.26 |
| 73 | 3.39 | I 61% | 1.37 | 1.58 | 1.30 | 1.42 |
| 74 | 3.44 | I 61% | 1.54 | 1.61 | 1.22 | 1.46 |
| 75 | 3.45 | I 64% | 1.26 | 1.16 | 1.28 | 1.23 |
| 76 | 3.45 | I 53% | 1.57 | 1.53 | 1.60 | 1.57 |
| 77 | 3.50 | I 65% | 1.19 | 1.55 | 1.28 | 1.34 |
| 78 | 3.54 | I 61% | 1.64 | 1.45 | 1.24 | 1.44 |
| 79 | 3.55 | I 59% | 1.47 | 1.32 | 1.26 | 1.35 |
| 80 | 3.58 | I 57% | 1.80 | 1.98 | 1.03 | 1.60 |
| 81 | 3.65 | I 49% | 1.49 | 1.51 | 1.74 | 1.58 |
| 82 | 3.66 | I 62% | 1.53 | 1.43 | 1.21 | 1.39 |
| 83 | 3.67 | I 55% | 1.68 | 1.36 | 1.51 | 1.52 |
| 84 | 3.70 | I 58% | 1.61 | 1.51 | 1.26 | 1.46 |
| 85 | 3.72 | I 58% | 1.83 | 1.44 | 1.41 | 1.56 |
| 86 | 3.76 | I 58% | 1.70 | 1.36 | 1.35 | 1.47 |
| 87 | 3.77 | I 57% | 1.57 | 1.42 | 1.55 | 1.51 |
| 88 | 3.79 | I 53% | 1.64 | 1.42 | 1.89 | 1.65 |
| 89 | 3.82 | I 60% | 1.51 | 1.26 | 1.02 | 1.26 |
| 90 | 3.85 | I 56% | 1.59 | 1.19 | 1.37 | 1.38 |
| 91 | 3.88 | I 59% | 1.71 | 1.23 | 1.24 | 1.39 |
| 92 | 3.92 | I 81% | 1.42 | 1.17 | 1.31 | 1.30 |
| 93 | 3.92 | I 58% | 1.42 | 1.17 | 1.31 | 1.30 |
| 94 | 3.96 | I 71% | 1.19 | 1.20 | 1.12 | 1.17 |
| 95 | 3.98 | I 58% | 1.40 | 1.34 | 1.29 | 1.34 |
| 96 | 4.02 | I 62% | 1.75 | 0.80 | 1.23 | 1.26 |
| 97 | 4.09 | I 52% | 1.83 | 1.52 | 1.62 | 1.66 |
| 98 | 4.10 | I 55% | 1.72 | 1.15 | 1.50 | 1.45 |
| 99 | 4.11 | Cu 51% | 1.46 | 1.22 | 1.59 | 1.42 |
| 100 | 4.17 | Cu 55% | 1.69 | 1.41 | 1.84 | 1.65 |
| 101 | 4.21 | I 53% | 1.53 | 1.09 | 1.56 | 1.39 |
| 102 | 4.22 | Cu 53% | 1.27 | 1.30 | 1.30 | 1.29 |
| 103 | 4.24 | Cu 52% | 1.42 | 1.34 | 2.02 | 1.59 |
| 104 | 4.29 | Cu 50% | 1.20 | 1.19 | 1.41 | 1.27 |
| 105 | 4.31 | Cu 53% | 1.19 | 1.36 | 1.77 | 1.44 |
| 106 | 4.88 | Na 63% | 1.54 | 2.17 | −0.94 | 0.92 |
| 107 | 5.01 | Zn 61% | 0.91 | 1.15 | 0.47 | 0.84 |
| 108 | 5.09 | Zn 65% | 0.88 | 0.96 | 0.66 | 0.83 |
| 109 | 5.14 | Zn 64% | 0.96 | 0.58 | 0.95 | 0.83 |
| 110 | 5.16 | Zn 66% | 0.82 | 1.00 | 0.83 | 0.88 |
| 111 | 5.20 | Na 38% | 0.55 | 1.44 | 1.66 | 1.21 |
| 112 | 5.23 | Zn 61% | 0.59 | 1.15 | 0.73 | 0.82 |
| 113 | 5.24 | Zn 67% | 0.96 | 0.90 | 0.82 | 0.89 |
| 114 | 5.33 | Zn 63% | 0.88 | 0.72 | 0.85 | 0.82 |
| 115 | 5.37 | Zn 58% | 0.85 | 0.74 | 1.25 | 0.95 |
| 116 | 5.39 | Zn 63% | 0.96 | 0.84 | 0.83 | 0.88 |
| 117 | 5.43 | Zn 64% | 0.79 | 0.68 | 0.88 | 0.78 |
| 118 | 5.45 | Zn 68% | 0.85 | 0.74 | 0.91 | 0.83 |
| 119 | 5.49 | Zn 65% | 1.06 | 0.83 | 0.94 | 0.94 |
| 120 | 5.52 | Zn 65% | 0.72 | 0.90 | 0.78 | 0.80 |
| 121 | 5.55 | Zn 44% | 1.29 | 1.02 | 1.27 | 1.19 |
| 122 | 5.60 | Zn 64% | 0.63 | 0.97 | 0.87 | 0.82 |
| 123 | 5.62 | Zn 66% | 0.68 | 0.68 | 0.83 | 0.73 |
| 124 | 5.64 | Zn 61% | 0.95 | 0.93 | 0.88 | 0.92 |
| 125 | 5.70 | Zn 67% | 0.81 | 0.66 | 0.90 | 0.79 |
| 126 | 5.75 | Zn 51% | 1.09 | 0.86 | 1.10 | 1.02 |

Over the whole mesh, with the branches numbered by frequency at each wave vector:

| Branch | Range (THz) | Mean γ | Its standard deviation | Heat capacity at 300 K (k) | Mostly |
| --- | --- | --- | --- | --- | --- |
| 1 | 0.07 to 0.61 | 0.42 | 0.54 | 0.994 | I 66% |
| 2 | 0.12 to 0.66 | 0.37 | 0.31 | 0.999 | I 66% |
| 3 | 0.23 to 0.70 | 0.40 | 0.75 | 0.999 | I 64% |
| 4 | 0.56 to 0.77 | 0.01 | 0.42 | 0.999 | I 62% |
| 5 | 0.68 to 0.80 | −0.06 | 0.38 | 0.999 | I 60% |
| 6 | 0.72 to 0.82 | −0.04 | 0.34 | 0.999 | I 59% |
| 7 | 0.75 to 0.85 | −0.10 | 0.28 | 0.999 | I 59% |
| 8 | 0.79 to 0.86 | −0.12 | 0.30 | 0.999 | I 58% |
| 9 | 0.81 to 0.89 | −0.08 | 0.25 | 0.998 | I 57% |
| 10 | 0.83 to 0.90 | −0.04 | 0.22 | 0.998 | I 56% |
| 11 | 0.86 to 0.93 | 0.01 | 0.20 | 0.998 | I 57% |
| 12 | 0.88 to 0.94 | 0.12 | 0.22 | 0.998 | I 57% |
| 13 | 0.91 to 0.96 | 0.19 | 0.18 | 0.998 | I 55% |
| 14 | 0.93 to 0.99 | 0.31 | 0.21 | 0.998 | I 57% |
| 15 | 0.95 to 1.01 | 0.33 | 0.22 | 0.998 | I 57% |
| 16 | 0.98 to 1.03 | 0.45 | 0.19 | 0.998 | I 58% |
| 17 | 1.01 to 1.06 | 0.44 | 0.18 | 0.998 | I 58% |
| 18 | 1.02 to 1.08 | 0.56 | 0.16 | 0.998 | I 58% |
| 19 | 1.04 to 1.10 | 0.58 | 0.18 | 0.998 | I 59% |
| 20 | 1.07 to 1.12 | 0.56 | 0.22 | 0.997 | I 59% |
| 21 | 1.09 to 1.14 | 0.60 | 0.19 | 0.997 | I 58% |
| 22 | 1.13 to 1.18 | 0.65 | 0.20 | 0.997 | I 60% |
| 23 | 1.15 to 1.20 | 0.64 | 0.20 | 0.997 | I 61% |
| 24 | 1.17 to 1.22 | 0.59 | 0.22 | 0.997 | I 61% |
| 25 | 1.20 to 1.25 | 0.63 | 0.19 | 0.997 | I 61% |
| 26 | 1.22 to 1.28 | 0.71 | 0.20 | 0.997 | I 63% |
| 27 | 1.26 to 1.31 | 0.72 | 0.17 | 0.996 | I 63% |
| 28 | 1.28 to 1.33 | 0.65 | 0.15 | 0.996 | I 62% |
| 29 | 1.30 to 1.36 | 0.66 | 0.15 | 0.996 | I 62% |
| 30 | 1.34 to 1.38 | 0.70 | 0.16 | 0.996 | I 63% |
| 31 | 1.35 to 1.42 | 0.68 | 0.16 | 0.996 | I 63% |
| 32 | 1.38 to 1.44 | 0.63 | 0.17 | 0.996 | I 62% |
| 33 | 1.40 to 1.47 | 0.65 | 0.16 | 0.996 | I 62% |
| 34 | 1.42 to 1.50 | 0.63 | 0.20 | 0.995 | I 62% |
| 35 | 1.45 to 1.53 | 0.63 | 0.16 | 0.995 | I 63% |
| 36 | 1.47 to 1.55 | 0.65 | 0.14 | 0.995 | I 64% |
| 37 | 1.50 to 1.58 | 0.66 | 0.13 | 0.995 | I 64% |
| 38 | 1.53 to 1.60 | 0.69 | 0.13 | 0.995 | I 65% |
| 39 | 1.56 to 1.62 | 0.70 | 0.13 | 0.995 | I 65% |
| 40 | 1.58 to 1.64 | 0.74 | 0.13 | 0.994 | I 65% |
| 41 | 1.60 to 1.66 | 0.72 | 0.11 | 0.994 | I 65% |
| 42 | 1.62 to 1.68 | 0.71 | 0.11 | 0.994 | I 66% |
| 43 | 1.66 to 1.71 | 0.68 | 0.11 | 0.994 | I 66% |
| 44 | 1.68 to 1.73 | 0.67 | 0.12 | 0.994 | I 66% |
| 45 | 1.70 to 1.76 | 0.74 | 0.13 | 0.994 | I 66% |
| 46 | 1.73 to 1.79 | 0.74 | 0.10 | 0.993 | I 66% |
| 47 | 1.75 to 1.81 | 0.72 | 0.11 | 0.993 | I 65% |
| 48 | 1.78 to 1.84 | 0.73 | 0.10 | 0.993 | I 66% |
| 49 | 1.79 to 1.86 | 0.76 | 0.10 | 0.993 | I 66% |
| 50 | 1.81 to 1.90 | 0.84 | 0.13 | 0.993 | I 66% |
| 51 | 1.84 to 1.93 | 0.98 | 0.17 | 0.992 | I 68% |
| 52 | 1.87 to 1.98 | 1.10 | 0.18 | 0.992 | I 70% |
| 53 | 1.89 to 2.00 | 1.17 | 0.26 | 0.992 | I 70% |
| 54 | 1.96 to 2.10 | 1.13 | 0.12 | 0.991 | I 72% |
| 55 | 2.34 to 2.40 | 1.45 | 0.09 | 0.988 | I 90% |
| 56 | 2.57 to 2.64 | 1.75 | 0.08 | 0.986 | I 90% |
| 57 | 2.61 to 2.71 | 1.56 | 0.10 | 0.985 | I 89% |
| 58 | 2.66 to 2.82 | 1.45 | 0.07 | 0.984 | I 86% |
| 59 | 2.75 to 2.87 | 1.42 | 0.04 | 0.983 | I 86% |
| 60 | 2.81 to 2.90 | 1.36 | 0.04 | 0.983 | I 83% |
| 61 | 2.89 to 2.98 | 1.36 | 0.03 | 0.982 | I 81% |
| 62 | 2.93 to 3.03 | 1.33 | 0.04 | 0.981 | I 80% |
| 63 | 2.99 to 3.08 | 1.33 | 0.03 | 0.981 | I 79% |
| 64 | 3.02 to 3.10 | 1.32 | 0.05 | 0.980 | I 75% |
| 65 | 3.10 to 3.15 | 1.34 | 0.04 | 0.980 | I 70% |
| 66 | 3.12 to 3.19 | 1.37 | 0.04 | 0.979 | I 67% |
| 67 | 3.18 to 3.22 | 1.39 | 0.05 | 0.978 | I 61% |
| 68 | 3.21 to 3.25 | 1.38 | 0.05 | 0.978 | I 61% |
| 69 | 3.23 to 3.29 | 1.33 | 0.05 | 0.978 | I 64% |
| 70 | 3.27 to 3.32 | 1.39 | 0.06 | 0.977 | I 64% |
| 71 | 3.29 to 3.36 | 1.40 | 0.05 | 0.977 | I 64% |
| 72 | 3.35 to 3.39 | 1.35 | 0.05 | 0.976 | I 65% |
| 73 | 3.37 to 3.41 | 1.36 | 0.06 | 0.976 | I 63% |
| 74 | 3.41 to 3.44 | 1.38 | 0.04 | 0.975 | I 60% |
| 75 | 3.44 to 3.49 | 1.37 | 0.05 | 0.975 | I 62% |
| 76 | 3.45 to 3.51 | 1.37 | 0.08 | 0.974 | I 61% |
| 77 | 3.50 to 3.54 | 1.43 | 0.04 | 0.974 | I 62% |
| 78 | 3.52 to 3.57 | 1.47 | 0.08 | 0.974 | I 58% |
| 79 | 3.56 to 3.59 | 1.50 | 0.09 | 0.973 | I 57% |
| 80 | 3.58 to 3.62 | 1.46 | 0.06 | 0.973 | I 58% |
| 81 | 3.60 to 3.65 | 1.46 | 0.05 | 0.972 | I 56% |
| 82 | 3.62 to 3.68 | 1.43 | 0.09 | 0.972 | I 58% |
| 83 | 3.65 to 3.70 | 1.46 | 0.06 | 0.972 | I 57% |
| 84 | 3.69 to 3.73 | 1.50 | 0.05 | 0.971 | I 58% |
| 85 | 3.71 to 3.75 | 1.50 | 0.07 | 0.971 | I 58% |
| 86 | 3.74 to 3.77 | 1.58 | 0.06 | 0.970 | I 56% |
| 87 | 3.76 to 3.79 | 1.59 | 0.06 | 0.970 | I 55% |
| 88 | 3.78 to 3.82 | 1.48 | 0.06 | 0.970 | I 56% |
| 89 | 3.81 to 3.86 | 1.38 | 0.06 | 0.969 | I 58% |
| 90 | 3.84 to 3.87 | 1.36 | 0.04 | 0.969 | I 58% |
| 91 | 3.86 to 3.90 | 1.37 | 0.04 | 0.968 | I 61% |
| 92 | 3.89 to 3.93 | 1.24 | 0.06 | 0.968 | I 69% |
| 93 | 3.92 to 3.95 | 1.29 | 0.10 | 0.968 | I 67% |
| 94 | 3.95 to 3.97 | 1.22 | 0.06 | 0.967 | I 67% |
| 95 | 3.97 to 3.99 | 1.29 | 0.04 | 0.967 | I 63% |
| 96 | 4.01 to 4.03 | 1.34 | 0.06 | 0.966 | I 59% |
| 97 | 4.07 to 4.09 | 1.55 | 0.07 | 0.965 | I 53% |
| 98 | 4.10 to 4.13 | 1.49 | 0.04 | 0.965 | I 55% |
| 99 | 4.12 to 4.16 | 1.42 | 0.05 | 0.964 | Cu 49% |
| 100 | 4.17 to 4.20 | 1.58 | 0.06 | 0.963 | Cu 52% |
| 101 | 4.20 to 4.21 | 1.44 | 0.05 | 0.963 | I 50% |
| 102 | 4.21 to 4.24 | 1.29 | 0.05 | 0.963 | Cu 54% |
| 103 | 4.24 to 4.26 | 1.58 | 0.05 | 0.962 | Cu 51% |
| 104 | 4.27 to 4.30 | 1.26 | 0.06 | 0.962 | Cu 53% |
| 105 | 4.30 to 4.32 | 1.46 | 0.06 | 0.961 | Cu 53% |
| 106 | 4.87 to 4.92 | 0.93 | 0.01 | 0.950 | Na 65% |
| 107 | 5.01 to 5.07 | 0.84 | 0.01 | 0.948 | Zn 62% |
| 108 | 5.08 to 5.12 | 0.86 | 0.02 | 0.946 | Zn 65% |
| 109 | 5.11 to 5.14 | 0.85 | 0.02 | 0.946 | Zn 64% |
| 110 | 5.15 to 5.21 | 0.90 | 0.05 | 0.945 | Zn 61% |
| 111 | 5.20 to 5.24 | 0.98 | 0.10 | 0.944 | Zn 54% |
| 112 | 5.23 to 5.28 | 0.96 | 0.09 | 0.943 | Zn 55% |
| 113 | 5.24 to 5.33 | 0.90 | 0.08 | 0.943 | Zn 60% |
| 114 | 5.31 to 5.36 | 0.89 | 0.05 | 0.942 | Zn 59% |
| 115 | 5.34 to 5.38 | 0.88 | 0.07 | 0.941 | Zn 62% |
| 116 | 5.37 to 5.41 | 0.84 | 0.05 | 0.940 | Zn 63% |
| 117 | 5.40 to 5.44 | 0.82 | 0.04 | 0.940 | Zn 65% |
| 118 | 5.43 to 5.49 | 0.85 | 0.04 | 0.939 | Zn 67% |
| 119 | 5.46 to 5.55 | 0.88 | 0.05 | 0.938 | Zn 65% |
| 120 | 5.51 to 5.57 | 0.95 | 0.11 | 0.937 | Zn 58% |
| 121 | 5.54 to 5.58 | 0.96 | 0.11 | 0.937 | Zn 54% |
| 122 | 5.57 to 5.62 | 0.92 | 0.11 | 0.936 | Zn 57% |
| 123 | 5.59 to 5.68 | 0.83 | 0.04 | 0.935 | Zn 64% |
| 124 | 5.65 to 5.74 | 0.79 | 0.04 | 0.933 | Zn 65% |
| 125 | 5.70 to 5.81 | 0.87 | 0.07 | 0.932 | Zn 61% |
| 126 | 5.76 to 5.91 | 0.88 | 0.07 | 0.931 | Zn 59% |

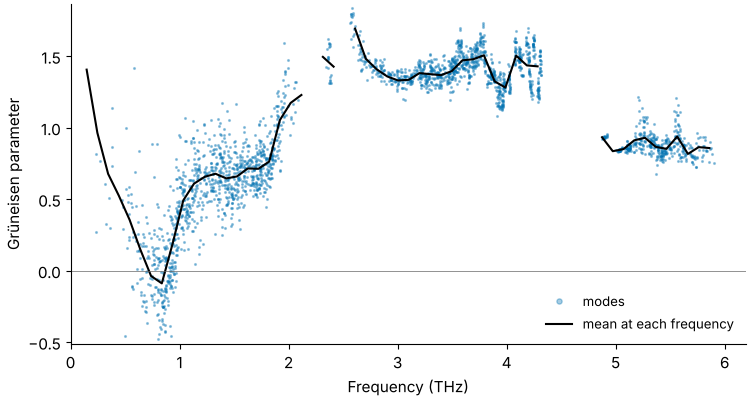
The volume Grüneisen parameters of 2,500 modes of ordering F3-150 picked at random from the mesh, of which 16 lie outside the plot. A positive one softens as the crystal swells. Modes with a negative one hold 4.7% of the heat capacity at 300 K.

#### Expansion to first order

Warming at a fixed cell builds up a thermal pressure, positive in compression, whose slope with temperature is Σ c·γᵢ/V over the modes, where c is a mode's heat capacity. Letting the cell yield turns that into α = S·Σ c·γ/V. At 300 K, Cv = 2.9324 k per atom and V = 32.561 Å³ per atom, so Cv/V = 1.2434 MPa/K.

| Direction | γ, weighted by heat capacity | Thermal pressure's slope (MPa/K) | α (10⁻⁶/K) |
| --- | --- | --- | --- |
| xx | 0.961 | 1.195 | 17.07 |
| yy | 0.982 | 1.221 | 21.77 |
| zz | 0.902 | 1.121 | 15.13 |
| yz | −0.030 | −0.037 | −1.50 |
| xz | −0.015 | −0.018 | −6.56 |
| xy | 0.031 | 0.038 | −6.90 |

The first three add up to a volume coefficient of 54.0×10⁻⁶/K, and the shears are engineering strains. The tensor's principal values are 11.9, 18.4, 23.7×10⁻⁶/K. Zero-point motion alone swells the static cell by 0.44% in volume. The heat capacity at constant pressure adds T·V·α·C·α, which is 0.0452 k per atom at 300 K.

| T (K) | γ = αBV/Cv | α along a (10⁻⁶/K) | along b | along c | α volume | Volume over the static one (%) | Cp (J/(K mol of atoms)) |
| --- | --- | --- | --- | --- | --- | --- | --- |
| 30 | 0.644 | 3.48 | 5.99 | 0.80 | 13.37 | 0.452 | 8.837 |
| 40 | 0.745 | 5.79 | 8.72 | 2.74 | 20.56 | 0.469 | 11.749 |
| 50 | 0.809 | 7.94 | 11.10 | 4.60 | 27.01 | 0.493 | 14.213 |
| 75 | 0.884 | 11.76 | 15.18 | 7.95 | 38.26 | 0.576 | 18.460 |
| 100 | 0.912 | 13.86 | 17.37 | 9.81 | 44.41 | 0.680 | 20.816 |
| 125 | 0.924 | 15.05 | 18.61 | 10.86 | 47.89 | 0.796 | 22.175 |
| 150 | 0.931 | 15.76 | 19.35 | 11.50 | 49.99 | 0.918 | 23.014 |
| 200 | 0.937 | 16.53 | 20.15 | 12.18 | 52.25 | 1.174 | 23.952 |
| 250 | 0.940 | 16.91 | 20.54 | 12.52 | 53.35 | 1.439 | 24.449 |
| 300 | 0.942 | 17.12 | 20.76 | 12.71 | 53.97 | 1.707 | 24.757 |
| 350 | 0.943 | 17.25 | 20.90 | 12.82 | 54.35 | 1.978 | 24.972 |
| 400 | 0.944 | 17.33 | 20.98 | 12.90 | 54.60 | 2.250 | 25.136 |
| 450 | 0.944 | 17.39 | 21.04 | 12.95 | 54.77 | 2.524 | 25.270 |
| 500 | 0.944 | 17.43 | 21.09 | 12.99 | 54.89 | 2.798 | 25.385 |
| 600 | 0.945 | 17.49 | 21.15 | 13.04 | 55.06 | 3.348 | 25.581 |
| 700 | 0.945 | 17.52 | 21.18 | 13.07 | 55.15 | 3.899 | 25.752 |
| 800 | 0.945 | 17.54 | 21.20 | 13.09 | 55.22 | 4.451 | 25.910 |
| 900 | 0.945 | 17.56 | 21.22 | 13.10 | 55.26 | 5.003 | 26.060 |

Under 30 K the mesh is too coarse for the few modes that count. By 1000 K the strain from warming has passed 1.7% in the mean or 3% in one direction, and a theory of first order gives no value.

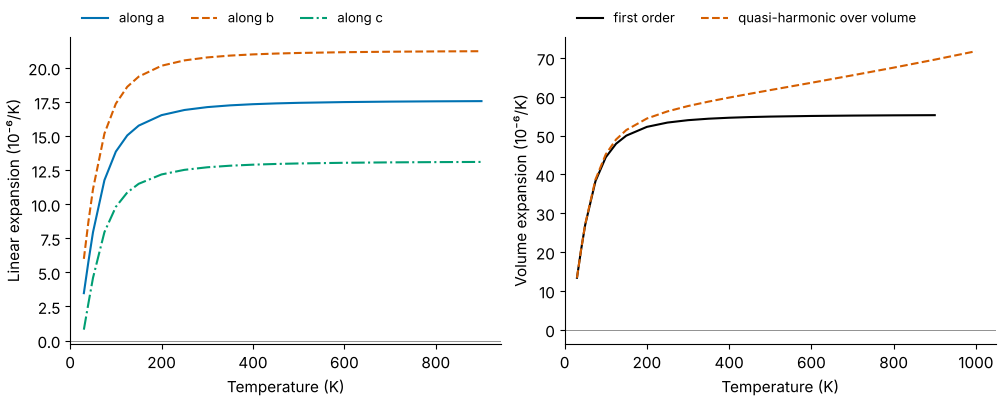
The coefficients of thermal expansion of ordering F3-150, along the conventional cell's axes to first order (left) and of its volume (right). The first-order curves end before the strain from warming passes 1.7% in the mean or 3% in one direction. The quasi-harmonic curve ends where its least free energy leaves the volumes in the fit, or at 1,000 K.

#### The quasi-harmonic approximation over volume

At each of these volumes the cell's shape and the atoms were relaxed in the static potential, and the phonons were calculated again. Energies are in meV per atom, the static one being measured from the static minimum.

| Change (%) | Volume (Å³/atom) | Static energy | Static pressure (GPa) | Lowest mode (THz) | Mean (THz) | Phonons' free energy at 0 K | 300 K | 600 K | 900 K | In the fit |
| --- | --- | --- | --- | --- | --- | --- | --- | --- | --- | --- |
| −3.5 | 31.421 | 2.96 | 0.871 | 0.07 | 3.002 | 18.63 | −70.86 | −250.67 | −470.75 | yes |
| −2.0 | 31.910 | 0.93 | 0.470 | 0.07 | 2.951 | 18.31 | −71.98 | −252.88 | −474.04 | yes |
| −1.0 | 32.235 | 0.23 | 0.226 | 0.06 | 2.919 | 18.11 | −72.73 | −254.34 | −476.22 | yes |
| 0.0 | 32.561 | 0.00 | 0.000 | 0.06 | 2.887 | 17.91 | −73.50 | −255.84 | −478.47 | yes |
| 1.0 | 32.887 | 0.21 | −0.209 | 0.06 | 2.856 | 17.72 | −74.24 | −257.31 | −480.66 | yes |
| 2.0 | 33.212 | 0.84 | −0.401 | 0.06 | 2.827 | 17.54 | −74.97 | −258.74 | −482.80 | yes |
| 3.5 | 33.701 | 2.47 | −0.663 | 0.06 | 2.785 | 17.28 | −76.06 | −260.87 | −485.98 | yes |
| 5.0 | 34.189 | 4.85 | −0.895 | 0.06 | 2.745 | 17.03 | −77.11 | −262.93 | −489.06 | yes |
| 7.0 | 34.840 | 9.04 | −1.161 | 0.06 | 2.695 | 16.72 | −78.49 | −265.65 | −493.13 | yes |
| 9.5 | 35.654 | 15.66 | −1.436 | 0.05 | 2.637 | 16.36 | −80.12 | −268.87 | −497.94 | yes |

The static energy is fitted by a third-order Birch–Murnaghan curve, which gives the calculated pressures within 0.01 GPa, and the phonons' free energy by a parabola, which misses it at 300 K by at most 0.023 meV per atom. Their sum F is least at the equilibrium volume. There B = V·∂²F/∂V², α = (∂s/∂V)/B with s the entropy, and Cp = Cv + T·V·B·α².

| T (K) | Volume (Å³/atom) | B (GPa) | α volume (10⁻⁶/K) | The same to first order | Cp (J/(K mol of atoms)) |
| --- | --- | --- | --- | --- | --- |
| 0 | 32.7039 | 21.4 | 0.0 | 0.0 | 0.000 |
| 50 | 32.7208 | 21.2 | 27.2 | 27.0 | 14.274 |
| 75 | 32.7483 | 21.1 | 38.7 | 38.3 | 18.518 |
| 100 | 32.7833 | 21.0 | 45.2 | 44.4 | 20.866 |
| 125 | 32.8224 | 20.8 | 49.0 | 47.9 | 22.218 |
| 150 | 32.8637 | 20.7 | 51.4 | 50.0 | 23.053 |
| 200 | 32.9505 | 20.3 | 54.4 | 52.2 | 23.985 |
| 250 | 33.0415 | 20.0 | 56.2 | 53.4 | 24.481 |
| 300 | 33.1367 | 19.7 | 57.6 | 54.0 | 24.792 |
| 350 | 33.2330 | 19.4 | 58.8 | 54.4 | 25.013 |
| 400 | 33.3314 | 19.0 | 59.8 | 54.6 | 25.185 |
| 450 | 33.4320 | 18.7 | 60.8 | 54.8 | 25.329 |
| 500 | 33.5346 | 18.4 | 61.7 | 54.9 | 25.456 |
| 600 | 33.7452 | 17.7 | 63.6 | 55.1 | 25.684 |
| 700 | 33.9642 | 17.1 | 65.5 | 55.2 | 25.897 |
| 800 | 34.1907 | 16.5 | 67.5 | 55.2 | 26.104 |
| 900 | 34.4256 | 15.8 | 69.6 | 55.3 | 26.314 |
| 1000 | 34.6701 | 15.2 | 71.7 | none | 26.530 |

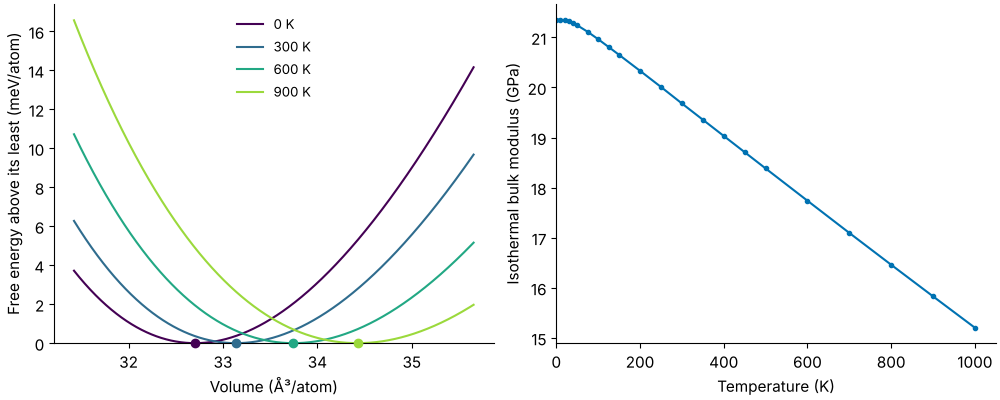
The fitted quasi-harmonic free energy of ordering F3-150 against volume, each curve measured from its own lowest value, with a dot on each minimum that lies inside the range (left). The bulk modulus is the curvature at the minimum (right).

#### Error bars

The first-order calculation was repeated with a supercell of 126 atoms, a mesh of 6×6×6 and strains of ±1.0%. Its lowest mode is 0.11 THz. At 300 K the two runs give the following.

| Run | α along a (10⁻⁶/K) | along b | along c | α volume | γ = αBV/Cv | Static B (GPa) | Cp (J/(K mol of atoms)) | Entropy (J/(K mol of atoms)) |
| --- | --- | --- | --- | --- | --- | --- | --- | --- |
| Main | 17.12 | 20.76 | 12.71 | 53.97 | 0.94 | 21.70 | 24.76 | 49.15 |
| Repeated | 17.84 | 19.59 | 13.28 | 53.92 | 0.94 | 21.72 | 24.76 | 49.18 |

The fit over volume was repeated without an outer volume.

| Fit | B (GPa) | α volume (10⁻⁶/K) |
| --- | --- | --- |
| All volumes | 19.68 | 57.61 |
| Without the smallest | 19.74 | 57.73 |
| Without the largest | 19.62 | 57.88 |

The potential was tested against r²SCAN+rVV10 in a cell of 42 atoms of ordering F3-150, at rest and with every atom moved at random by about 0.06 Å along each axis, one way and then the opposite way. The part of the forces that changes sign is harmonic, and the part that keeps its sign is anharmonic.

| Part | DFT's rms force (eV/Å) | The potential's over DFT's, by least squares | Rms miss |
| --- | --- | --- | --- |
| Harmonic | 0.3031 | 1.03 | 5% |
| Anharmonic | 0.0846 | 1.04 | 5% |

Scaling each set of constants to match DFT gives a further row. The expansion goes as the cubic constants over the square of the harmonic ones, γ as their plain ratio, B as the harmonic ones, and the entropy as −1.5R times their logarithm.

| Value | Source | Arithmetic | Change |
| --- | --- | --- | --- |
| Volume expansion, first order (10⁻⁶/K) | supercell, mesh and strain | 53.92 − 53.97 | −0.05 |
| Volume expansion, first order (10⁻⁶/K) | the two theories | 57.61 − 53.97 | 3.64 |
| Volume expansion, first order (10⁻⁶/K) | the potential against DFT | 53.97 × (1.03²/1.04 − 1) | 1.08 |
| Volume expansion, quasi-harmonic over volume (10⁻⁶/K) | the two theories | 53.97 − 57.61 | −3.64 |
| Volume expansion, quasi-harmonic over volume (10⁻⁶/K) | the fit's range | 57.88 − 57.61 | 0.27 |
| Volume expansion, quasi-harmonic over volume (10⁻⁶/K) | the potential against DFT | 57.61 × (1.03²/1.04 − 1) | 1.16 |
| Grüneisen parameter, αBV/Cv | supercell, mesh and strain | 0.94 − 0.94 | 0.00 |
| Grüneisen parameter, αBV/Cv | the two theories | 3.64 × 0.0175, which is BV/Cv in 10⁶ K | 0.06 |
| Grüneisen parameter, αBV/Cv | the potential against DFT | 0.94 × (1.03/1.04 − 1) | −0.01 |
| Cp (J/(K mol of atoms)) | supercell, mesh and strain | 24.76 − 24.76 | 0.00 |
| Cp (J/(K mol of atoms)) | the expansion's bar | 2 × 3.80/53.97 × 0.38, which is Cp − Cv | 0.05 |
| Vibrational entropy (J/(K mol of atoms)) | supercell, mesh and strain | 49.18 − 49.15 | 0.03 |
| Vibrational entropy (J/(K mol of atoms)) | the potential against DFT | 1.5R × ln 1.03 | 0.37 |
| Static bulk modulus (GPa) | supercell, mesh and strain | 21.72 − 21.70 | 0.02 |
| Static bulk modulus (GPa) | the potential against DFT | 21.70 × (1/1.03 − 1) | −0.63 |
| Bulk modulus, quasi-harmonic over volume (GPa) | the fit's range | 19.74 − 19.68 | 0.06 |
| Bulk modulus, quasi-harmonic over volume (GPa) | the potential against DFT | 19.68 × (1/1.03 − 1) | −0.57 |

A value's bar is the root of the sum of the squares of its changes, and at least one in the last place that is printed.

### Ordering F3-1

The ordering (P1, 42 atoms) was taken from DFT and relaxed again in the learned potential, since phonons need a structure at rest in the forces that are used. Its volume went from 32.889 to 32.681 Å³ per atom, a change of −0.6%, and the furthest that an atom moved within the cell was 0.052 Å. The conventional cell is then a = 11.428, b = 11.483 and c = 11.740 Å, with α = 81.9°, β = 64.8° and γ = 81.0°.

The force constants come from moving each of the 42 atoms of the primitive cell by ±0.02 Å along three axes, in a supercell of 252 atoms whose shortest repeat is 20.9 Å. On a mesh of 8×6×8 wave vectors, which avoids Γ, the frequencies reach 6.00 THz and average 2.88 THz. The lowest is 0.08 THz, so none is imaginary.

The mesh's modes are spread as follows, per atom of the crystal. Each mode is divided among the elements by their shares of its kinetic energy.

| Frequency (THz) | All | Na | Cu | Zn | Ag | I |
| --- | --- | --- | --- | --- | --- | --- |
| 0.00 to 0.20 | 0.0014 | 0.0000 | 0.0001 | 0.0001 | 0.0002 | 0.0009 |
| 0.20 to 0.40 | 0.0098 | 0.0001 | 0.0009 | 0.0009 | 0.0013 | 0.0067 |
| 0.40 to 0.60 | 0.0340 | 0.0003 | 0.0028 | 0.0027 | 0.0056 | 0.0225 |
| 0.60 to 0.80 | 0.1081 | 0.0014 | 0.0080 | 0.0069 | 0.0254 | 0.0665 |
| 0.80 to 1.00 | 0.2113 | 0.0018 | 0.0164 | 0.0103 | 0.0600 | 0.1228 |
| 1.00 to 1.20 | 0.2316 | 0.0021 | 0.0326 | 0.0099 | 0.0465 | 0.1406 |
| 1.20 to 1.40 | 0.1951 | 0.0016 | 0.0364 | 0.0122 | 0.0273 | 0.1176 |
| 1.40 to 1.60 | 0.1484 | 0.0010 | 0.0194 | 0.0205 | 0.0104 | 0.0971 |
| 1.60 to 1.80 | 0.1987 | 0.0010 | 0.0211 | 0.0350 | 0.0107 | 0.1308 |
| 1.80 to 2.00 | 0.1457 | 0.0008 | 0.0195 | 0.0222 | 0.0046 | 0.0987 |
| 2.00 to 2.20 | 0.0016 | 0.0000 | 0.0002 | 0.0002 | 0.0001 | 0.0012 |
| 2.20 to 2.40 | 0.0238 | 0.0000 | 0.0008 | 0.0008 | 0.0006 | 0.0216 |
| 2.40 to 2.60 | 0.0334 | 0.0000 | 0.0012 | 0.0008 | 0.0010 | 0.0303 |
| 2.60 to 2.80 | 0.0651 | 0.0001 | 0.0031 | 0.0023 | 0.0040 | 0.0556 |
| 2.80 to 3.00 | 0.0711 | 0.0001 | 0.0039 | 0.0024 | 0.0083 | 0.0563 |
| 3.00 to 3.20 | 0.1161 | 0.0001 | 0.0072 | 0.0029 | 0.0242 | 0.0816 |
| 3.20 to 3.40 | 0.1500 | 0.0001 | 0.0104 | 0.0022 | 0.0458 | 0.0915 |
| 3.40 to 3.60 | 0.1763 | 0.0002 | 0.0269 | 0.0020 | 0.0441 | 0.1032 |
| 3.60 to 3.80 | 0.1740 | 0.0002 | 0.0468 | 0.0012 | 0.0244 | 0.1014 |
| 3.80 to 4.00 | 0.1188 | 0.0003 | 0.0322 | 0.0006 | 0.0085 | 0.0771 |
| 4.00 to 4.20 | 0.1694 | 0.0005 | 0.0741 | 0.0008 | 0.0025 | 0.0915 |
| 4.20 to 4.40 | 0.0925 | 0.0002 | 0.0484 | 0.0004 | 0.0005 | 0.0430 |
| 4.40 to 4.60 | 0.0238 | 0.0000 | 0.0137 | 0.0001 | 0.0001 | 0.0099 |
| 4.80 to 5.00 | 0.0238 | 0.0179 | 0.0002 | 0.0008 | 0.0001 | 0.0049 |
| 5.00 to 5.20 | 0.0630 | 0.0152 | 0.0003 | 0.0293 | 0.0001 | 0.0181 |
| 5.20 to 5.40 | 0.1627 | 0.0064 | 0.0009 | 0.1039 | 0.0002 | 0.0513 |
| 5.40 to 5.60 | 0.1137 | 0.0116 | 0.0005 | 0.0686 | 0.0002 | 0.0328 |
| 5.60 to 5.80 | 0.0972 | 0.0066 | 0.0004 | 0.0623 | 0.0002 | 0.0277 |
| 5.80 to 6.00 | 0.0396 | 0.0020 | 0.0002 | 0.0263 | 0.0001 | 0.0110 |

#### Heat capacity and entropy

With x = hν/kT, a mode adds k·x²eˣ/(eˣ − 1)² to the heat capacity, k[x/(eˣ − 1) − ln(1 − e⁻ˣ)] to the entropy, and hν/2 + kT ln(1 − e⁻ˣ) to the free energy. These are averaged over the mesh, and given per atom. The mean square frequency is 10.85 THz², which corresponds to a Debye temperature of (h/k)·√(5⟨ν²⟩/3) = 204 K.

| T (K) | Free energy (meV) | Energy (meV) | Entropy (k) | Cv (k) | Cv (J/(g K)) |
| --- | --- | --- | --- | --- | --- |
| 0 | 17.88 | 17.88 | 0.0000 | 0.0000 | 0.0000 |
| 30 | 17.25 | 19.05 | 0.6937 | 1.0731 | 0.0855 |
| 40 | 16.50 | 20.13 | 1.0512 | 1.4199 | 0.1132 |
| 50 | 15.45 | 21.48 | 1.4005 | 1.7125 | 0.1365 |
| 75 | 11.55 | 25.76 | 2.1999 | 2.2159 | 0.1766 |
| 100 | 6.05 | 30.87 | 2.8793 | 2.4935 | 0.1987 |
| 125 | −0.79 | 36.42 | 3.4543 | 2.6520 | 0.2114 |
| 150 | −8.77 | 42.25 | 3.9470 | 2.7483 | 0.2190 |
| 200 | −27.59 | 54.34 | 4.7538 | 2.8523 | 0.2273 |
| 250 | −49.50 | 66.75 | 5.3964 | 2.9035 | 0.2314 |
| 300 | −73.93 | 79.33 | 5.9285 | 2.9322 | 0.2337 |
| 350 | −100.48 | 92.01 | 6.3820 | 2.9498 | 0.2351 |
| 400 | −128.84 | 104.74 | 6.7767 | 2.9614 | 0.2360 |
| 450 | −158.81 | 117.52 | 7.1260 | 2.9694 | 0.2367 |
| 500 | −190.20 | 130.33 | 7.4391 | 2.9751 | 0.2371 |
| 600 | −256.71 | 156.00 | 7.9823 | 2.9826 | 0.2377 |
| 700 | −327.53 | 181.72 | 8.4424 | 2.9872 | 0.2381 |
| 800 | −402.04 | 207.48 | 8.8415 | 2.9902 | 0.2383 |
| 900 | −479.78 | 233.26 | 9.1938 | 2.9922 | 0.2385 |
| 1000 | −560.39 | 259.05 | 9.5092 | 2.9936 | 0.2386 |

#### Stiffness

The cell was strained by ±0.6% in each of the six Voigt directions, with shears as engineering strains, and its atoms were relaxed each time. x, y and z are the Cartesian axes in which the conventional cell's unit vectors are a = (1.000, 0.000, 0.000), b = (0.157, 0.988, 0.000), c = (0.425, 0.074, 0.902). Stresses are in GPa, and positive in tension.

| Strain | xx | yy | zz | yz | xz | xy | Energy (meV/atom) | Largest shift (Å) |
| --- | --- | --- | --- | --- | --- | --- | --- | --- |
| +xx | 0.202 | 0.098 | 0.078 | −0.004 | −0.006 | −0.001 | 0.126 | 0.018 |
| −xx | −0.210 | −0.103 | −0.082 | 0.004 | 0.007 | 0.002 | 0.129 | 0.018 |
| +yy | 0.098 | 0.195 | 0.078 | 0.003 | 0.004 | 0.003 | 0.122 | 0.018 |
| −yy | −0.103 | −0.204 | −0.083 | −0.003 | −0.004 | −0.002 | 0.126 | 0.019 |
| +zz | 0.077 | 0.078 | 0.228 | 0.001 | 0.000 | −0.001 | 0.142 | 0.033 |
| −zz | −0.083 | −0.084 | −0.238 | −0.001 | 0.000 | 0.001 | 0.146 | 0.035 |
| +yz | −0.004 | 0.003 | 0.001 | 0.043 | 0.001 | 0.006 | 0.028 | 0.013 |
| −yz | 0.004 | −0.003 | −0.002 | −0.043 | −0.001 | −0.006 | 0.028 | 0.013 |
| +xz | −0.006 | 0.004 | 0.000 | 0.001 | 0.045 | −0.005 | 0.029 | 0.011 |
| −xz | 0.007 | −0.005 | −0.001 | −0.001 | −0.046 | 0.005 | 0.030 | 0.010 |
| +xy | −0.001 | 0.002 | −0.001 | 0.006 | −0.005 | 0.052 | 0.033 | 0.011 |
| −xy | 0.001 | −0.003 | 0.001 | −0.006 | 0.005 | −0.052 | 0.034 | 0.011 |

Each column of the stiffness is the difference between two such stresses over 0.012. So C₁₁ = (0.202 − (−0.210))/0.012 = 34.4 GPa. Making the matrix symmetric and giving it the relaxed structure's symmetry changes no entry by more than 0.1 GPa.

| C (GPa) | xx | yy | zz | yz | xz | xy |
| --- | --- | --- | --- | --- | --- | --- |
| xx | 34.4 | 16.7 | 13.3 | −0.6 | −1.1 | −0.2 |
| yy | 16.7 | 33.3 | 13.5 | 0.6 | 0.7 | 0.4 |
| zz | 13.3 | 13.5 | 38.8 | 0.2 | 0.0 | −0.1 |
| yz | −0.6 | 0.6 | 0.2 | 7.1 | 0.2 | 1.1 |
| xz | −1.1 | 0.7 | 0.0 | 0.2 | 7.6 | −0.8 |
| xy | −0.2 | 0.4 | −0.1 | 1.1 | −0.8 | 8.7 |

Its least eigenvalue is 6.3 GPa, so it resists every strain. Its inverse is the compliance S, and one over the sum of S's upper left nine entries is the static bulk modulus under even pressure, 21.5 GPa.

#### Grüneisen parameters

The force constants were calculated again in each of the twelve strained cells. A mode with eigenvector e and angular frequency ω then has γᵢ = −⟨e|∂D/∂εᵢ|e⟩/(2ω²) = −∂ln ω/∂εᵢ, where D is the dynamical matrix, and its volume parameter is the mean of γ along x, y and z. The optical modes at Γ are these. Modes within 0.005 THz share their mean. No separate long-range electric term is added to the phonons, so the splitting of longitudinal from transverse optical modes is missing at Γ and rough near it.

| Mode | THz | Mostly | γ xx | γ yy | γ zz | γ volume |
| --- | --- | --- | --- | --- | --- | --- |
| 4 | 0.69 | I 67% | 0.37 | −1.38 | 0.36 | −0.21 |
| 5 | 0.72 | I 57% | −0.91 | −1.12 | −0.51 | −0.85 |
| 6 | 0.76 | I 55% | −0.08 | 0.16 | −0.87 | −0.26 |
| 7 | 0.77 | I 57% | −0.90 | −0.26 | −0.90 | −0.68 |
| 8 | 0.81 | I 55% | −0.10 | −0.58 | −0.65 | −0.44 |
| 9 | 0.82 | I 61% | 0.16 | −0.51 | −0.36 | −0.24 |
| 10 | 0.85 | I 62% | 0.38 | −0.15 | −0.28 | −0.02 |
| 11 | 0.86 | I 56% | −0.05 | −0.02 | 0.27 | 0.06 |
| 12 | 0.91 | I 55% | 0.46 | 0.70 | 0.09 | 0.41 |
| 13 | 0.93 | I 61% | 0.40 | 0.20 | 0.47 | 0.36 |
| 14 | 0.95 | I 59% | 0.71 | −0.15 | 0.12 | 0.23 |
| 15 | 0.97 | I 54% | 0.44 | 0.26 | 0.06 | 0.25 |
| 16 | 0.99 | I 64% | −0.01 | 1.24 | 0.54 | 0.59 |
| 17 | 1.00 | I 63% | 0.05 | 0.33 | 0.15 | 0.18 |
| 18 | 1.04 | I 64% | 0.18 | 0.82 | 0.51 | 0.50 |
| 19 | 1.06 | I 63% | 0.78 | 0.84 | 0.98 | 0.87 |
| 20 | 1.08 | I 60% | 0.70 | 0.79 | −0.10 | 0.46 |
| 21 | 1.13 | I 60% | 0.60 | 0.73 | −0.04 | 0.43 |
| 22 | 1.14 | I 68% | 0.62 | 0.49 | 1.93 | 1.01 |
| 23 | 1.15 | I 58% | 0.63 | 0.34 | 0.67 | 0.55 |
| 24 | 1.18 | I 58% | 0.15 | 0.36 | 0.64 | 0.39 |
| 25 | 1.20 | I 57% | 0.81 | 0.58 | 0.25 | 0.55 |
| 26 | 1.22 | I 53% | 0.56 | 0.44 | 0.74 | 0.58 |
| 27 | 1.22 | I 61% | 0.56 | 0.44 | 0.74 | 0.58 |
| 28 | 1.26 | I 53% | 0.51 | 0.82 | 0.10 | 0.48 |
| 29 | 1.28 | I 58% | 0.84 | 0.92 | 0.54 | 0.77 |
| 30 | 1.30 | I 63% | 1.10 | 0.52 | 0.48 | 0.70 |
| 31 | 1.32 | I 67% | 1.12 | 1.45 | 0.81 | 1.13 |
| 32 | 1.33 | I 63% | 0.71 | 0.53 | 0.76 | 0.67 |
| 33 | 1.37 | I 60% | 0.70 | 0.45 | 0.40 | 0.51 |
| 34 | 1.39 | I 63% | 0.50 | 0.31 | 0.75 | 0.52 |
| 35 | 1.46 | I 58% | 0.67 | 0.70 | −0.01 | 0.45 |
| 36 | 1.52 | I 67% | 0.80 | 1.13 | 0.36 | 0.77 |
| 37 | 1.55 | I 67% | 0.33 | 0.61 | 0.35 | 0.43 |
| 38 | 1.56 | I 67% | 1.02 | 0.75 | 0.74 | 0.83 |
| 39 | 1.59 | I 61% | 0.46 | 0.85 | 0.38 | 0.56 |
| 40 | 1.62 | I 69% | 0.61 | 0.82 | 0.46 | 0.63 |
| 41 | 1.63 | I 68% | 0.61 | 0.82 | 0.46 | 0.63 |
| 42 | 1.64 | I 66% | 1.04 | 0.70 | 0.44 | 0.73 |
| 43 | 1.70 | I 65% | 0.47 | 0.45 | 0.33 | 0.42 |
| 44 | 1.72 | I 63% | 0.53 | 0.65 | 0.61 | 0.60 |
| 45 | 1.74 | I 63% | 1.19 | 0.46 | 0.32 | 0.66 |
| 46 | 1.77 | I 64% | 0.72 | 0.69 | 0.90 | 0.77 |
| 47 | 1.81 | I 64% | 0.83 | 0.80 | 0.94 | 0.86 |
| 48 | 1.83 | I 61% | 0.63 | 0.49 | 0.50 | 0.54 |
| 49 | 1.84 | I 70% | 1.39 | 1.36 | 1.69 | 1.48 |
| 50 | 1.86 | I 63% | 0.59 | 0.80 | 0.75 | 0.71 |
| 51 | 1.88 | I 60% | 0.65 | 0.45 | 0.94 | 0.68 |
| 52 | 1.94 | I 73% | 1.34 | 1.61 | 1.57 | 1.51 |
| 53 | 1.96 | I 71% | 1.22 | 1.32 | 1.73 | 1.42 |
| 54 | 2.01 | I 77% | 1.64 | 1.66 | 2.08 | 1.79 |
| 55 | 2.33 | I 92% | 1.98 | 1.85 | 1.37 | 1.73 |
| 56 | 2.48 | I 96% | 2.11 | 2.06 | 2.16 | 2.11 |
| 57 | 2.65 | I 87% | 1.32 | 1.33 | 1.41 | 1.36 |
| 58 | 2.77 | I 86% | 1.21 | 1.39 | 1.43 | 1.35 |
| 59 | 2.83 | I 80% | 1.23 | 1.47 | 0.87 | 1.19 |
| 60 | 2.89 | I 81% | 1.30 | 1.40 | 1.04 | 1.25 |
| 61 | 2.90 | I 81% | 1.32 | 1.36 | 1.03 | 1.23 |
| 62 | 2.95 | I 78% | 1.08 | 1.30 | 1.18 | 1.18 |
| 63 | 2.99 | I 80% | 1.39 | 1.36 | 1.24 | 1.33 |
| 64 | 3.03 | I 82% | 1.27 | 1.14 | 1.26 | 1.22 |
| 65 | 3.09 | I 74% | 1.35 | 1.55 | 1.13 | 1.34 |
| 66 | 3.13 | I 55% | 1.69 | 1.56 | 1.31 | 1.52 |
| 67 | 3.18 | I 54% | 1.63 | 1.25 | 1.47 | 1.45 |
| 68 | 3.18 | I 57% | 1.63 | 1.17 | 1.61 | 1.47 |
| 69 | 3.25 | I 63% | 0.90 | 1.48 | 1.23 | 1.20 |
| 70 | 3.28 | I 60% | 1.29 | 1.09 | 1.36 | 1.25 |
| 71 | 3.30 | I 63% | 1.02 | 1.43 | 1.26 | 1.24 |
| 72 | 3.32 | I 62% | 1.28 | 1.44 | 1.13 | 1.28 |
| 73 | 3.34 | I 72% | 0.98 | 1.25 | 1.21 | 1.15 |
| 74 | 3.40 | I 63% | 1.67 | 1.50 | 0.91 | 1.36 |
| 75 | 3.42 | I 61% | 1.32 | 1.31 | 1.17 | 1.27 |
| 76 | 3.46 | I 62% | 1.49 | 1.34 | 1.30 | 1.38 |
| 77 | 3.51 | I 56% | 1.39 | 1.44 | 1.30 | 1.38 |
| 78 | 3.52 | I 57% | 1.38 | 1.37 | 1.52 | 1.42 |
| 79 | 3.55 | I 56% | 1.59 | 1.27 | 1.31 | 1.39 |
| 80 | 3.57 | I 58% | 1.38 | 1.38 | 0.96 | 1.24 |
| 81 | 3.60 | I 55% | 1.33 | 1.14 | 1.23 | 1.23 |
| 82 | 3.61 | I 57% | 1.61 | 1.08 | 1.26 | 1.32 |
| 83 | 3.63 | I 57% | 1.45 | 1.23 | 1.18 | 1.29 |
| 84 | 3.65 | I 61% | 1.38 | 1.18 | 1.32 | 1.29 |
| 85 | 3.67 | I 58% | 1.24 | 1.13 | 1.15 | 1.17 |
| 86 | 3.71 | I 59% | 1.18 | 1.01 | 1.10 | 1.10 |
| 87 | 3.76 | I 57% | 1.37 | 0.89 | 1.24 | 1.16 |
| 88 | 3.78 | I 51% | 1.50 | 1.10 | 1.44 | 1.35 |
| 89 | 3.83 | I 62% | 1.28 | 1.14 | 1.28 | 1.23 |
| 90 | 3.85 | I 53% | 1.34 | 1.13 | 1.40 | 1.29 |
| 91 | 3.91 | I 72% | 1.07 | 1.01 | 1.13 | 1.07 |
| 92 | 3.92 | I 72% | 1.02 | 0.99 | 1.11 | 1.04 |
| 93 | 3.94 | I 81% | 0.98 | 0.97 | 0.92 | 0.96 |
| 94 | 4.00 | Cu 54% | 1.21 | 1.43 | 1.71 | 1.45 |
| 95 | 4.03 | I 54% | 1.32 | 1.06 | 1.39 | 1.26 |
| 96 | 4.03 | I 55% | 1.32 | 1.06 | 1.39 | 1.26 |
| 97 | 4.07 | I 57% | 1.31 | 0.94 | 1.46 | 1.23 |
| 98 | 4.10 | Cu 50% | 1.38 | 1.39 | 1.35 | 1.38 |
| 99 | 4.16 | I 52% | 1.32 | 1.22 | 1.62 | 1.39 |
| 100 | 4.19 | I 59% | 1.25 | 1.13 | 1.35 | 1.24 |
| 101 | 4.20 | I 53% | 1.09 | 1.54 | 1.00 | 1.21 |
| 102 | 4.25 | Cu 55% | 1.47 | 1.28 | 1.81 | 1.52 |
| 103 | 4.33 | Cu 53% | 1.21 | 1.40 | 1.27 | 1.29 |
| 104 | 4.38 | Cu 56% | 1.12 | 1.45 | 1.44 | 1.34 |
| 105 | 4.43 | Cu 57% | 1.41 | 1.17 | 1.35 | 1.31 |
| 106 | 4.86 | Na 75% | 2.56 | 3.06 | −0.78 | 1.61 |
| 107 | 5.08 | Na 58% | 1.26 | 1.79 | 1.73 | 1.59 |
| 108 | 5.13 | Zn 63% | 0.86 | 0.92 | 0.82 | 0.87 |
| 109 | 5.18 | Zn 63% | 0.81 | 0.94 | 0.99 | 0.91 |
| 110 | 5.20 | Zn 68% | 0.93 | 0.72 | 0.73 | 0.79 |
| 111 | 5.22 | Zn 63% | 0.82 | 0.90 | 0.81 | 0.84 |
| 112 | 5.26 | Zn 63% | 0.63 | 0.98 | 0.91 | 0.84 |
| 113 | 5.31 | Zn 61% | 0.89 | 0.92 | 1.04 | 0.95 |
| 114 | 5.35 | Zn 65% | 0.92 | 0.69 | 0.76 | 0.79 |
| 115 | 5.36 | Zn 65% | 0.64 | 0.91 | 1.01 | 0.85 |
| 116 | 5.38 | Zn 67% | 0.95 | 0.54 | 0.63 | 0.71 |
| 117 | 5.45 | Zn 62% | 0.72 | 0.78 | 0.92 | 0.81 |
| 118 | 5.48 | Zn 62% | 0.85 | 0.83 | 0.93 | 0.87 |
| 119 | 5.52 | Zn 42% | 1.36 | 1.01 | 1.48 | 1.28 |
| 120 | 5.53 | Zn 67% | 0.85 | 0.95 | 0.98 | 0.93 |
| 121 | 5.58 | Zn 56% | 0.99 | 0.67 | 1.21 | 0.96 |
| 122 | 5.64 | Zn 65% | 0.87 | 0.93 | 1.00 | 0.93 |
| 123 | 5.66 | Zn 68% | 0.90 | 0.98 | 0.86 | 0.91 |
| 124 | 5.72 | Zn 69% | 0.93 | 0.78 | 0.95 | 0.89 |
| 125 | 5.78 | Zn 63% | 0.83 | 0.76 | 1.01 | 0.87 |
| 126 | 5.81 | Zn 68% | 0.93 | 0.93 | 0.63 | 0.83 |

Over the whole mesh, with the branches numbered by frequency at each wave vector:

| Branch | Range (THz) | Mean γ | Its standard deviation | Heat capacity at 300 K (k) | Mostly |
| --- | --- | --- | --- | --- | --- |
| 1 | 0.08 to 0.63 | 0.29 | 0.40 | 0.994 | I 67% |
| 2 | 0.11 to 0.66 | 0.18 | 0.30 | 0.999 | I 66% |
| 3 | 0.22 to 0.71 | 0.33 | 0.76 | 0.999 | I 64% |
| 4 | 0.57 to 0.74 | 0.10 | 0.39 | 0.999 | I 63% |
| 5 | 0.69 to 0.77 | −0.02 | 0.41 | 0.999 | I 61% |
| 6 | 0.73 to 0.82 | 0.08 | 0.27 | 0.999 | I 60% |
| 7 | 0.75 to 0.84 | 0.09 | 0.26 | 0.999 | I 58% |
| 8 | 0.78 to 0.86 | 0.13 | 0.22 | 0.999 | I 58% |
| 9 | 0.81 to 0.89 | 0.16 | 0.22 | 0.998 | I 57% |
| 10 | 0.85 to 0.92 | 0.18 | 0.25 | 0.998 | I 58% |
| 11 | 0.86 to 0.92 | 0.21 | 0.19 | 0.998 | I 58% |
| 12 | 0.89 to 0.95 | 0.31 | 0.20 | 0.998 | I 58% |
| 13 | 0.91 to 0.97 | 0.31 | 0.19 | 0.998 | I 58% |
| 14 | 0.93 to 0.99 | 0.34 | 0.22 | 0.998 | I 58% |
| 15 | 0.96 to 1.02 | 0.43 | 0.22 | 0.998 | I 59% |
| 16 | 0.98 to 1.03 | 0.51 | 0.22 | 0.998 | I 60% |
| 17 | 1.00 to 1.05 | 0.53 | 0.21 | 0.998 | I 60% |
| 18 | 1.02 to 1.07 | 0.55 | 0.22 | 0.998 | I 60% |
| 19 | 1.04 to 1.09 | 0.62 | 0.23 | 0.998 | I 61% |
| 20 | 1.06 to 1.11 | 0.64 | 0.22 | 0.997 | I 61% |
| 21 | 1.08 to 1.14 | 0.64 | 0.16 | 0.997 | I 61% |
| 22 | 1.11 to 1.15 | 0.65 | 0.16 | 0.997 | I 61% |
| 23 | 1.13 to 1.18 | 0.70 | 0.15 | 0.997 | I 61% |
| 24 | 1.15 to 1.19 | 0.71 | 0.17 | 0.997 | I 61% |
| 25 | 1.17 to 1.21 | 0.77 | 0.19 | 0.997 | I 62% |
| 26 | 1.19 to 1.24 | 0.80 | 0.25 | 0.997 | I 62% |
| 27 | 1.21 to 1.26 | 0.70 | 0.22 | 0.997 | I 60% |
| 28 | 1.23 to 1.28 | 0.64 | 0.20 | 0.997 | I 59% |
| 29 | 1.25 to 1.31 | 0.61 | 0.18 | 0.997 | I 60% |
| 30 | 1.26 to 1.33 | 0.64 | 0.15 | 0.996 | I 60% |
| 31 | 1.29 to 1.35 | 0.65 | 0.16 | 0.996 | I 60% |
| 32 | 1.33 to 1.37 | 0.62 | 0.13 | 0.996 | I 61% |
| 33 | 1.36 to 1.41 | 0.59 | 0.14 | 0.996 | I 61% |
| 34 | 1.38 to 1.44 | 0.60 | 0.12 | 0.996 | I 62% |
| 35 | 1.41 to 1.49 | 0.62 | 0.12 | 0.996 | I 63% |
| 36 | 1.46 to 1.52 | 0.65 | 0.12 | 0.995 | I 65% |
| 37 | 1.49 to 1.55 | 0.70 | 0.14 | 0.995 | I 67% |
| 38 | 1.50 to 1.58 | 0.74 | 0.12 | 0.995 | I 67% |
| 39 | 1.55 to 1.60 | 0.64 | 0.13 | 0.995 | I 67% |
| 40 | 1.57 to 1.62 | 0.63 | 0.10 | 0.995 | I 67% |
| 41 | 1.60 to 1.64 | 0.65 | 0.11 | 0.994 | I 67% |
| 42 | 1.62 to 1.67 | 0.63 | 0.10 | 0.994 | I 66% |
| 43 | 1.65 to 1.71 | 0.68 | 0.13 | 0.994 | I 66% |
| 44 | 1.67 to 1.73 | 0.69 | 0.12 | 0.994 | I 65% |
| 45 | 1.70 to 1.75 | 0.67 | 0.11 | 0.994 | I 65% |
| 46 | 1.72 to 1.77 | 0.72 | 0.12 | 0.994 | I 65% |
| 47 | 1.74 to 1.81 | 0.78 | 0.17 | 0.993 | I 66% |
| 48 | 1.76 to 1.83 | 0.78 | 0.15 | 0.993 | I 66% |
| 49 | 1.78 to 1.86 | 0.86 | 0.16 | 0.993 | I 66% |
| 50 | 1.81 to 1.89 | 0.86 | 0.13 | 0.993 | I 66% |
| 51 | 1.82 to 1.90 | 0.94 | 0.15 | 0.993 | I 67% |
| 52 | 1.85 to 1.94 | 1.05 | 0.23 | 0.992 | I 69% |
| 53 | 1.88 to 1.96 | 1.15 | 0.18 | 0.992 | I 69% |
| 54 | 1.92 to 2.02 | 1.34 | 0.18 | 0.992 | I 71% |
| 55 | 2.28 to 2.35 | 1.77 | 0.04 | 0.989 | I 91% |
| 56 | 2.48 to 2.60 | 1.80 | 0.13 | 0.986 | I 91% |
| 57 | 2.57 to 2.66 | 1.51 | 0.08 | 0.986 | I 89% |
| 58 | 2.61 to 2.81 | 1.39 | 0.07 | 0.985 | I 86% |
| 59 | 2.66 to 2.83 | 1.30 | 0.05 | 0.984 | I 84% |
| 60 | 2.76 to 2.91 | 1.27 | 0.03 | 0.983 | I 82% |
| 61 | 2.88 to 2.96 | 1.27 | 0.04 | 0.982 | I 80% |
| 62 | 2.94 to 3.02 | 1.27 | 0.06 | 0.981 | I 77% |
| 63 | 2.99 to 3.05 | 1.25 | 0.05 | 0.981 | I 77% |
| 64 | 3.01 to 3.08 | 1.25 | 0.06 | 0.980 | I 75% |
| 65 | 3.05 to 3.12 | 1.29 | 0.06 | 0.980 | I 71% |
| 66 | 3.11 to 3.18 | 1.36 | 0.10 | 0.979 | I 66% |
| 67 | 3.16 to 3.21 | 1.35 | 0.08 | 0.979 | I 64% |
| 68 | 3.18 to 3.25 | 1.38 | 0.08 | 0.978 | I 61% |
| 69 | 3.23 to 3.28 | 1.36 | 0.07 | 0.978 | I 60% |
| 70 | 3.26 to 3.30 | 1.35 | 0.08 | 0.977 | I 61% |
| 71 | 3.29 to 3.34 | 1.33 | 0.07 | 0.977 | I 61% |
| 72 | 3.32 to 3.38 | 1.32 | 0.07 | 0.976 | I 62% |
| 73 | 3.34 to 3.42 | 1.30 | 0.06 | 0.976 | I 62% |
| 74 | 3.38 to 3.44 | 1.32 | 0.06 | 0.976 | I 61% |
| 75 | 3.41 to 3.47 | 1.32 | 0.07 | 0.975 | I 60% |
| 76 | 3.44 to 3.49 | 1.28 | 0.07 | 0.975 | I 62% |
| 77 | 3.48 to 3.53 | 1.32 | 0.05 | 0.974 | I 57% |
| 78 | 3.50 to 3.54 | 1.32 | 0.05 | 0.974 | I 58% |
| 79 | 3.54 to 3.57 | 1.32 | 0.05 | 0.973 | I 58% |
| 80 | 3.56 to 3.59 | 1.29 | 0.06 | 0.973 | I 56% |
| 81 | 3.58 to 3.61 | 1.29 | 0.05 | 0.973 | I 56% |
| 82 | 3.60 to 3.64 | 1.28 | 0.07 | 0.973 | I 57% |
| 83 | 3.62 to 3.66 | 1.28 | 0.06 | 0.972 | I 58% |
| 84 | 3.65 to 3.67 | 1.30 | 0.06 | 0.972 | I 59% |
| 85 | 3.67 to 3.72 | 1.16 | 0.05 | 0.971 | I 60% |
| 86 | 3.70 to 3.75 | 1.12 | 0.06 | 0.971 | I 59% |
| 87 | 3.73 to 3.77 | 1.17 | 0.05 | 0.971 | I 59% |
| 88 | 3.76 to 3.79 | 1.24 | 0.05 | 0.970 | I 58% |
| 89 | 3.80 to 3.83 | 1.22 | 0.03 | 0.970 | I 59% |
| 90 | 3.83 to 3.85 | 1.23 | 0.03 | 0.969 | I 60% |
| 91 | 3.88 to 3.92 | 1.10 | 0.05 | 0.968 | I 68% |
| 92 | 3.91 to 3.95 | 1.10 | 0.04 | 0.968 | I 68% |
| 93 | 3.94 to 3.99 | 1.07 | 0.06 | 0.967 | I 69% |
| 94 | 4.00 to 4.03 | 1.34 | 0.04 | 0.966 | I 52% |
| 95 | 4.02 to 4.06 | 1.28 | 0.06 | 0.966 | I 56% |
| 96 | 4.03 to 4.09 | 1.25 | 0.07 | 0.966 | I 56% |
| 97 | 4.07 to 4.12 | 1.27 | 0.05 | 0.965 | I 56% |
| 98 | 4.11 to 4.13 | 1.36 | 0.05 | 0.965 | I 50% |
| 99 | 4.13 to 4.17 | 1.32 | 0.05 | 0.964 | I 54% |
| 100 | 4.16 to 4.19 | 1.27 | 0.04 | 0.964 | I 55% |
| 101 | 4.19 to 4.22 | 1.24 | 0.03 | 0.963 | I 53% |
| 102 | 4.25 to 4.29 | 1.48 | 0.03 | 0.962 | Cu 52% |
| 103 | 4.32 to 4.36 | 1.30 | 0.01 | 0.961 | Cu 55% |
| 104 | 4.36 to 4.39 | 1.33 | 0.01 | 0.960 | Cu 57% |
| 105 | 4.43 to 4.44 | 1.31 | 0.00 | 0.959 | Cu 58% |
| 106 | 4.85 to 4.87 | 1.60 | 0.01 | 0.951 | Na 75% |
| 107 | 5.08 to 5.10 | 1.59 | 0.03 | 0.947 | Na 58% |
| 108 | 5.14 to 5.19 | 0.87 | 0.03 | 0.945 | Zn 64% |
| 109 | 5.17 to 5.22 | 0.87 | 0.04 | 0.944 | Zn 64% |
| 110 | 5.20 to 5.25 | 0.87 | 0.04 | 0.944 | Zn 64% |
| 111 | 5.22 to 5.26 | 0.86 | 0.03 | 0.943 | Zn 63% |
| 112 | 5.26 to 5.29 | 0.85 | 0.03 | 0.943 | Zn 63% |
| 113 | 5.28 to 5.33 | 0.84 | 0.04 | 0.942 | Zn 63% |
| 114 | 5.30 to 5.37 | 0.82 | 0.03 | 0.942 | Zn 65% |
| 115 | 5.34 to 5.40 | 0.84 | 0.04 | 0.941 | Zn 65% |
| 116 | 5.37 to 5.43 | 0.81 | 0.04 | 0.940 | Zn 65% |
| 117 | 5.41 to 5.46 | 0.83 | 0.06 | 0.939 | Zn 63% |
| 118 | 5.45 to 5.50 | 0.88 | 0.06 | 0.939 | Zn 63% |
| 119 | 5.49 to 5.54 | 1.06 | 0.11 | 0.938 | Zn 54% |
| 120 | 5.53 to 5.61 | 1.00 | 0.09 | 0.937 | Zn 60% |
| 121 | 5.58 to 5.64 | 0.90 | 0.06 | 0.935 | Zn 63% |
| 122 | 5.62 to 5.69 | 0.91 | 0.06 | 0.935 | Zn 64% |
| 123 | 5.65 to 5.75 | 0.92 | 0.05 | 0.934 | Zn 63% |
| 124 | 5.69 to 5.77 | 0.89 | 0.04 | 0.933 | Zn 65% |
| 125 | 5.77 to 5.90 | 0.85 | 0.03 | 0.931 | Zn 65% |
| 126 | 5.81 to 6.00 | 0.81 | 0.02 | 0.929 | Zn 67% |

#### Expansion to first order

Warming at a fixed cell builds up a thermal pressure, positive in compression, whose slope with temperature is Σ c·γᵢ/V over the modes, where c is a mode's heat capacity. Letting the cell yield turns that into α = S·Σ c·γ/V. At 300 K, Cv = 2.9322 k per atom and V = 32.681 Å³ per atom, so Cv/V = 1.2387 MPa/K.

| Direction | γ, weighted by heat capacity | Thermal pressure's slope (MPa/K) | α (10⁻⁶/K) |
| --- | --- | --- | --- |
| xx | 0.961 | 1.190 | 19.71 |
| yy | 0.937 | 1.161 | 18.75 |
| zz | 0.889 | 1.102 | 15.14 |
| yz | −0.009 | −0.011 | −2.70 |
| xz | 0.010 | 0.012 | 3.32 |
| xy | 0.035 | 0.043 | 5.46 |

The first three add up to a volume coefficient of 53.6×10⁻⁶/K, and the shears are engineering strains. The tensor's principal values are 13.6, 18.0, 22.0×10⁻⁶/K. Zero-point motion alone swells the static cell by 0.43% in volume. The heat capacity at constant pressure adds T·V·α·C·α, which is 0.0442 k per atom at 300 K.

| T (K) | γ = αBV/Cv | α along a (10⁻⁶/K) | along b | along c | α volume | Volume over the static one (%) | Cp (J/(K mol of atoms)) |
| --- | --- | --- | --- | --- | --- | --- | --- |
| 30 | 0.652 | 5.44 | 5.57 | 4.50 | 13.76 | 0.448 | 8.924 |
| 40 | 0.745 | 8.00 | 8.11 | 6.82 | 20.80 | 0.465 | 11.813 |
| 50 | 0.804 | 10.27 | 10.34 | 8.87 | 27.08 | 0.489 | 14.254 |
| 75 | 0.874 | 14.21 | 14.21 | 12.40 | 38.08 | 0.572 | 18.470 |
| 100 | 0.900 | 16.36 | 16.32 | 14.30 | 44.13 | 0.675 | 20.815 |
| 125 | 0.912 | 17.58 | 17.52 | 15.38 | 47.57 | 0.790 | 22.171 |
| 150 | 0.919 | 18.32 | 18.24 | 16.03 | 49.65 | 0.912 | 23.008 |
| 200 | 0.925 | 19.11 | 19.02 | 16.72 | 51.89 | 1.167 | 23.945 |
| 250 | 0.928 | 19.50 | 19.41 | 17.06 | 52.99 | 1.429 | 24.440 |
| 300 | 0.930 | 19.71 | 19.62 | 17.25 | 53.61 | 1.696 | 24.747 |
| 350 | 0.931 | 19.85 | 19.75 | 17.37 | 53.98 | 1.965 | 24.961 |
| 400 | 0.932 | 19.93 | 19.84 | 17.45 | 54.23 | 2.235 | 25.124 |
| 450 | 0.932 | 19.99 | 19.90 | 17.50 | 54.40 | 2.507 | 25.256 |
| 500 | 0.932 | 20.04 | 19.94 | 17.54 | 54.53 | 2.779 | 25.370 |
| 600 | 0.933 | 20.09 | 19.99 | 17.59 | 54.69 | 3.326 | 25.563 |
| 700 | 0.933 | 20.13 | 20.03 | 17.62 | 54.78 | 3.873 | 25.732 |
| 800 | 0.933 | 20.15 | 20.05 | 17.64 | 54.85 | 4.421 | 25.887 |
| 900 | 0.933 | 20.17 | 20.07 | 17.65 | 54.89 | 4.970 | 26.034 |
| 1000 | 0.933 | 20.18 | 20.08 | 17.66 | 54.92 | 5.519 | 26.176 |

Under 30 K the mesh is too coarse for the few modes that count.

#### The quasi-harmonic approximation over volume

At each of these volumes the cell's shape and the atoms were relaxed in the static potential, and the phonons were calculated again. Energies are in meV per atom, the static one being measured from the static minimum.

| Change (%) | Volume (Å³/atom) | Static energy | Static pressure (GPa) | Lowest mode (THz) | Mean (THz) | Phonons' free energy at 0 K | 300 K | 600 K | 900 K | In the fit |
| --- | --- | --- | --- | --- | --- | --- | --- | --- | --- | --- |
| −3.5 | 31.538 | 2.95 | 0.866 | 0.08 | 2.997 | 18.59 | −71.25 | −251.47 | −471.94 | yes |
| −2.0 | 32.028 | 0.93 | 0.466 | 0.08 | 2.946 | 18.27 | −72.42 | −253.75 | −475.35 | yes |
| −1.0 | 32.355 | 0.23 | 0.224 | 0.08 | 2.913 | 18.07 | −73.18 | −255.25 | −477.58 | yes |
| 0.0 | 32.681 | 0.00 | 0.000 | 0.08 | 2.882 | 17.88 | −73.93 | −256.71 | −479.78 | yes |
| 1.0 | 33.008 | 0.21 | −0.207 | 0.08 | 2.852 | 17.69 | −74.69 | −258.20 | −482.00 | yes |
| 2.0 | 33.335 | 0.83 | −0.397 | 0.08 | 2.823 | 17.51 | −75.42 | −259.64 | −484.16 | yes |
| 3.5 | 33.825 | 2.45 | −0.655 | 0.07 | 2.781 | 17.25 | −76.51 | −261.78 | −487.36 | yes |
| 5.0 | 34.315 | 4.81 | −0.882 | 0.07 | 2.742 | 17.01 | −77.58 | −263.88 | −490.49 | yes |
| 7.0 | 34.969 | 8.95 | −1.143 | 0.07 | 2.693 | 16.71 | −78.90 | −266.47 | −494.36 | yes |
| 9.5 | 35.786 | 15.50 | −1.415 | 0.07 | 2.637 | 16.36 | −80.49 | −269.61 | −499.06 | yes |

The static energy is fitted by a third-order Birch–Murnaghan curve, which gives the calculated pressures within 0.01 GPa, and the phonons' free energy by a parabola, which misses it at 300 K by at most 0.028 meV per atom. Their sum F is least at the equilibrium volume. There B = V·∂²F/∂V², α = (∂s/∂V)/B with s the entropy, and Cp = Cv + T·V·B·α².

| T (K) | Volume (Å³/atom) | B (GPa) | α volume (10⁻⁶/K) | The same to first order | Cp (J/(K mol of atoms)) |
| --- | --- | --- | --- | --- | --- |
| 0 | 32.8238 | 21.2 | 0.0 | 0.0 | 0.000 |
| 50 | 32.8440 | 21.0 | 28.3 | 27.1 | 14.316 |
| 75 | 32.8716 | 20.9 | 39.6 | 38.1 | 18.531 |
| 100 | 32.9077 | 20.8 | 46.0 | 44.1 | 20.870 |
| 125 | 32.9470 | 20.6 | 49.7 | 47.6 | 22.220 |
| 150 | 32.9895 | 20.5 | 52.1 | 49.6 | 23.054 |
| 200 | 33.0777 | 20.2 | 54.9 | 51.9 | 23.988 |
| 250 | 33.1701 | 19.9 | 56.6 | 53.0 | 24.484 |
| 300 | 33.2657 | 19.6 | 57.8 | 53.6 | 24.794 |
| 350 | 33.3623 | 19.3 | 58.8 | 54.0 | 25.013 |
| 400 | 33.4611 | 19.0 | 59.7 | 54.2 | 25.183 |
| 450 | 33.5620 | 18.7 | 60.5 | 54.4 | 25.324 |
| 500 | 33.6640 | 18.4 | 61.2 | 54.5 | 25.448 |
| 600 | 33.8732 | 17.8 | 62.6 | 54.7 | 25.665 |
| 700 | 34.0889 | 17.3 | 64.0 | 54.8 | 25.862 |
| 800 | 34.3098 | 16.7 | 65.4 | 54.8 | 26.049 |
| 900 | 34.5371 | 16.2 | 66.7 | 54.9 | 26.232 |
| 1000 | 34.7708 | 15.6 | 68.1 | 54.9 | 26.413 |

#### Error bars

The first-order calculation was repeated with a supercell of 126 atoms, a mesh of 6×6×6 and strains of ±1.0%. Its lowest mode is 0.08 THz. At 300 K the two runs give the following.

| Run | α along a (10⁻⁶/K) | along b | along c | α volume | γ = αBV/Cv | Static B (GPa) | Cp (J/(K mol of atoms)) | Entropy (J/(K mol of atoms)) |
| --- | --- | --- | --- | --- | --- | --- | --- | --- |
| Main | 19.71 | 19.62 | 17.25 | 53.61 | 0.93 | 21.49 | 24.75 | 49.29 |
| Repeated | 19.56 | 19.73 | 17.61 | 53.89 | 0.94 | 21.50 | 24.75 | 49.31 |

The fit over volume was repeated without an outer volume.

| Fit | B (GPa) | α volume (10⁻⁶/K) |
| --- | --- | --- |
| All volumes | 19.59 | 57.84 |
| Without the smallest | 19.63 | 57.97 |
| Without the largest | 19.53 | 58.13 |

The potential was tested against r²SCAN+rVV10 in a cell of 42 atoms of ordering F3-1, at rest and with every atom moved at random by about 0.06 Å along each axis, one way and then the opposite way. The part of the forces that changes sign is harmonic, and the part that keeps its sign is anharmonic.

| Part | DFT's rms force (eV/Å) | The potential's over DFT's, by least squares | Rms miss |
| --- | --- | --- | --- |
| Harmonic | 0.3133 | 1.02 | 5% |
| Anharmonic | 0.0848 | 1.04 | 5% |

Scaling each set of constants to match DFT gives a further row. The expansion goes as the cubic constants over the square of the harmonic ones, γ as their plain ratio, B as the harmonic ones, and the entropy as −1.5R times their logarithm.

| Value | Source | Arithmetic | Change |
| --- | --- | --- | --- |
| Volume expansion, first order (10⁻⁶/K) | supercell, mesh and strain | 53.89 − 53.61 | 0.28 |
| Volume expansion, first order (10⁻⁶/K) | the two theories | 57.84 − 53.61 | 4.23 |
| Volume expansion, first order (10⁻⁶/K) | the potential against DFT | 53.61 × (1.02²/1.04 − 1) | 0.02 |
| Volume expansion, quasi-harmonic over volume (10⁻⁶/K) | the two theories | 53.61 − 57.84 | −4.23 |
| Volume expansion, quasi-harmonic over volume (10⁻⁶/K) | the fit's range | 58.13 − 57.84 | 0.29 |
| Volume expansion, quasi-harmonic over volume (10⁻⁶/K) | the potential against DFT | 57.84 × (1.02²/1.04 − 1) | 0.02 |
| Grüneisen parameter, αBV/Cv | supercell, mesh and strain | 0.94 − 0.93 | 0.01 |
| Grüneisen parameter, αBV/Cv | the two theories | 4.23 × 0.0173, which is BV/Cv in 10⁶ K | 0.07 |
| Grüneisen parameter, αBV/Cv | the potential against DFT | 0.93 × (1.02/1.04 − 1) | −0.02 |
| Cp (J/(K mol of atoms)) | supercell, mesh and strain | 24.75 − 24.75 | 0.00 |
| Cp (J/(K mol of atoms)) | the expansion's bar | 2 × 4.24/53.61 × 0.37, which is Cp − Cv | 0.06 |
| Vibrational entropy (J/(K mol of atoms)) | supercell, mesh and strain | 49.31 − 49.29 | 0.02 |
| Vibrational entropy (J/(K mol of atoms)) | the potential against DFT | 1.5R × ln 1.02 | 0.25 |
| Static bulk modulus (GPa) | supercell, mesh and strain | 21.50 − 21.49 | 0.01 |
| Static bulk modulus (GPa) | the potential against DFT | 21.49 × (1/1.02 − 1) | −0.42 |
| Bulk modulus, quasi-harmonic over volume (GPa) | the fit's range | 19.53 − 19.59 | −0.06 |
| Bulk modulus, quasi-harmonic over volume (GPa) | the potential against DFT | 19.59 × (1/1.02 − 1) | −0.38 |

A value's bar is the root of the sum of the squares of its changes, and at least one in the last place that is printed.

### Ordering F3-516

The ordering (P1, 42 atoms) was taken from DFT and relaxed again in the learned potential, since phonons need a structure at rest in the forces that are used. Its volume went from 32.877 to 32.638 Å³ per atom, a change of −0.7%, and the furthest that an atom moved within the cell was 0.098 Å. The conventional cell is then a = 11.407, b = 11.420 and c = 11.709 Å, with α = 65.7°, β = 82.1° and γ = 82.0°.

The force constants come from moving each of the 42 atoms of the primitive cell by ±0.02 Å along three axes, in a supercell of 252 atoms whose shortest repeat is 20.9 Å. On a mesh of 8×8×8 wave vectors, which avoids Γ, the frequencies reach 6.04 THz and average 2.88 THz. The lowest is 0.04 THz, so none is imaginary.

The mesh's modes are spread as follows, per atom of the crystal. Each mode is divided among the elements by their shares of its kinetic energy.

| Frequency (THz) | All | Zn | Ag | Cu | Na | I |
| --- | --- | --- | --- | --- | --- | --- |
| 0.00 to 0.20 | 0.0017 | 0.0001 | 0.0002 | 0.0001 | 0.0000 | 0.0012 |
| 0.20 to 0.40 | 0.0100 | 0.0009 | 0.0014 | 0.0009 | 0.0001 | 0.0068 |
| 0.40 to 0.60 | 0.0381 | 0.0030 | 0.0066 | 0.0029 | 0.0005 | 0.0252 |
| 0.60 to 0.80 | 0.1181 | 0.0072 | 0.0297 | 0.0075 | 0.0017 | 0.0721 |
| 0.80 to 1.01 | 0.2029 | 0.0102 | 0.0602 | 0.0146 | 0.0020 | 0.1160 |
| 1.01 to 1.21 | 0.2035 | 0.0116 | 0.0404 | 0.0281 | 0.0023 | 0.1211 |
| 1.21 to 1.41 | 0.1813 | 0.0128 | 0.0205 | 0.0341 | 0.0011 | 0.1128 |
| 1.41 to 1.61 | 0.1971 | 0.0228 | 0.0161 | 0.0313 | 0.0008 | 0.1260 |
| 1.61 to 1.81 | 0.2013 | 0.0328 | 0.0128 | 0.0233 | 0.0006 | 0.1317 |
| 1.81 to 2.01 | 0.1265 | 0.0192 | 0.0060 | 0.0136 | 0.0008 | 0.0869 |
| 2.01 to 2.21 | 0.0053 | 0.0007 | 0.0003 | 0.0004 | 0.0001 | 0.0039 |
| 2.21 to 2.41 | 0.0212 | 0.0005 | 0.0004 | 0.0006 | 0.0000 | 0.0196 |
| 2.41 to 2.62 | 0.0328 | 0.0008 | 0.0011 | 0.0013 | 0.0000 | 0.0295 |
| 2.62 to 2.82 | 0.0645 | 0.0022 | 0.0037 | 0.0032 | 0.0001 | 0.0553 |
| 2.82 to 3.02 | 0.0804 | 0.0025 | 0.0074 | 0.0063 | 0.0001 | 0.0641 |
| 3.02 to 3.22 | 0.0964 | 0.0021 | 0.0155 | 0.0085 | 0.0001 | 0.0702 |
| 3.22 to 3.42 | 0.1609 | 0.0020 | 0.0421 | 0.0176 | 0.0001 | 0.0991 |
| 3.42 to 3.62 | 0.1949 | 0.0015 | 0.0383 | 0.0430 | 0.0001 | 0.1120 |
| 3.62 to 3.82 | 0.1779 | 0.0011 | 0.0305 | 0.0454 | 0.0001 | 0.1009 |
| 3.82 to 4.02 | 0.1685 | 0.0009 | 0.0200 | 0.0399 | 0.0002 | 0.1076 |
| 4.02 to 4.23 | 0.1656 | 0.0009 | 0.0027 | 0.0783 | 0.0002 | 0.0836 |
| 4.23 to 4.43 | 0.0511 | 0.0003 | 0.0004 | 0.0250 | 0.0001 | 0.0253 |
| 5.03 to 5.23 | 0.1247 | 0.0706 | 0.0002 | 0.0008 | 0.0168 | 0.0363 |
| 5.23 to 5.43 | 0.1576 | 0.0988 | 0.0003 | 0.0009 | 0.0083 | 0.0492 |
| 5.43 to 5.63 | 0.1183 | 0.0694 | 0.0002 | 0.0006 | 0.0147 | 0.0333 |
| 5.63 to 5.84 | 0.0677 | 0.0368 | 0.0001 | 0.0003 | 0.0132 | 0.0173 |
| 5.84 to 6.04 | 0.0317 | 0.0168 | 0.0001 | 0.0002 | 0.0074 | 0.0073 |

#### Heat capacity and entropy

With x = hν/kT, a mode adds k·x²eˣ/(eˣ − 1)² to the heat capacity, k[x/(eˣ − 1) − ln(1 − e⁻ˣ)] to the entropy, and hν/2 + kT ln(1 − e⁻ˣ) to the free energy. These are averaged over the mesh, and given per atom. The mean square frequency is 10.84 THz², which corresponds to a Debye temperature of (h/k)·√(5⟨ν²⟩/3) = 204 K.

| T (K) | Free energy (meV) | Energy (meV) | Entropy (k) | Cv (k) | Cv (J/(g K)) |
| --- | --- | --- | --- | --- | --- |
| 0 | 17.89 | 17.89 | 0.0000 | 0.0000 | 0.0000 |
| 30 | 17.28 | 19.06 | 0.6886 | 1.0672 | 0.0851 |
| 40 | 16.53 | 20.13 | 1.0446 | 1.4158 | 0.1128 |
| 50 | 15.48 | 21.48 | 1.3932 | 1.7100 | 0.1363 |
| 75 | 11.59 | 25.76 | 2.1920 | 2.2152 | 0.1766 |
| 100 | 6.12 | 30.86 | 2.8713 | 2.4934 | 0.1987 |
| 125 | −0.70 | 36.42 | 3.4463 | 2.6520 | 0.2114 |
| 150 | −8.67 | 42.25 | 3.9390 | 2.7483 | 0.2190 |
| 200 | −27.45 | 54.34 | 4.7458 | 2.8523 | 0.2273 |
| 250 | −49.33 | 66.75 | 5.3884 | 2.9035 | 0.2314 |
| 300 | −73.73 | 79.33 | 5.9205 | 2.9322 | 0.2337 |
| 350 | −100.24 | 92.00 | 6.3740 | 2.9498 | 0.2351 |
| 400 | −128.57 | 104.74 | 6.7687 | 2.9614 | 0.2360 |
| 450 | −158.50 | 117.52 | 7.1179 | 2.9693 | 0.2367 |
| 500 | −189.86 | 130.32 | 7.4311 | 2.9751 | 0.2371 |
| 600 | −256.30 | 156.00 | 7.9742 | 2.9826 | 0.2377 |
| 700 | −327.05 | 181.72 | 8.4344 | 2.9871 | 0.2381 |
| 800 | −401.49 | 207.47 | 8.8335 | 2.9901 | 0.2383 |
| 900 | −479.16 | 233.25 | 9.1858 | 2.9921 | 0.2385 |
| 1000 | −559.70 | 259.04 | 9.5011 | 2.9936 | 0.2386 |

#### Stiffness

The cell was strained by ±0.6% in each of the six Voigt directions, with shears as engineering strains, and its atoms were relaxed each time. x, y and z are the Cartesian axes in which the conventional cell's unit vectors are a = (−0.142, −0.990, 0.001), b = (−1.000, 0.003, 0.003), c = (−0.415, −0.080, −0.906). Stresses are in GPa, and positive in tension.

| Strain | xx | yy | zz | yz | xz | xy | Energy (meV/atom) | Largest shift (Å) |
| --- | --- | --- | --- | --- | --- | --- | --- | --- |
| +xx | 0.199 | 0.101 | 0.086 | −0.004 | −0.005 | 0.013 | 0.124 | 0.023 |
| −xx | −0.208 | −0.107 | −0.090 | 0.004 | 0.006 | −0.012 | 0.128 | 0.023 |
| +yy | 0.102 | 0.187 | 0.078 | 0.001 | 0.006 | 0.009 | 0.117 | 0.018 |
| −yy | −0.106 | −0.195 | −0.082 | −0.001 | −0.006 | −0.008 | 0.120 | 0.018 |
| +zz | 0.085 | 0.077 | 0.222 | −0.004 | 0.000 | 0.001 | 0.139 | 0.032 |
| −zz | −0.091 | −0.083 | −0.232 | 0.004 | −0.001 | −0.001 | 0.142 | 0.035 |
| +yz | −0.004 | 0.001 | −0.005 | 0.043 | −0.004 | 0.005 | 0.028 | 0.013 |
| −yz | 0.004 | −0.001 | 0.003 | −0.043 | 0.003 | −0.005 | 0.028 | 0.013 |
| +xz | −0.005 | 0.006 | 0.000 | −0.004 | 0.044 | −0.002 | 0.028 | 0.014 |
| −xz | 0.006 | −0.006 | −0.001 | 0.004 | −0.043 | 0.002 | 0.028 | 0.014 |
| +xy | 0.012 | 0.008 | 0.002 | 0.005 | −0.002 | 0.055 | 0.035 | 0.014 |
| −xy | −0.013 | −0.008 | −0.001 | −0.005 | 0.002 | −0.055 | 0.035 | 0.014 |

Each column of the stiffness is the difference between two such stresses over 0.012. So C₁₁ = (0.199 − (−0.208))/0.012 = 34.0 GPa. Making the matrix symmetric and giving it the relaxed structure's symmetry changes no entry by more than 0.1 GPa.

| C (GPa) | xx | yy | zz | yz | xz | xy |
| --- | --- | --- | --- | --- | --- | --- |
| xx | 34.0 | 17.3 | 14.7 | −0.7 | −0.9 | 2.0 |
| yy | 17.3 | 31.8 | 13.3 | 0.2 | 1.0 | 1.3 |
| zz | 14.7 | 13.3 | 37.8 | −0.7 | 0.1 | 0.2 |
| yz | −0.7 | 0.2 | −0.7 | 7.2 | −0.6 | 0.9 |
| xz | −0.9 | 1.0 | 0.1 | −0.6 | 7.2 | −0.3 |
| xy | 2.0 | 1.3 | 0.2 | 0.9 | −0.3 | 9.1 |

Its least eigenvalue is 6.3 GPa, so it resists every strain. Its inverse is the compliance S, and one over the sum of S's upper left nine entries is the static bulk modulus under even pressure, 21.3 GPa.

#### Grüneisen parameters

The force constants were calculated again in each of the twelve strained cells. A mode with eigenvector e and angular frequency ω then has γᵢ = −⟨e|∂D/∂εᵢ|e⟩/(2ω²) = −∂ln ω/∂εᵢ, where D is the dynamical matrix, and its volume parameter is the mean of γ along x, y and z. The optical modes at Γ are these. Modes within 0.005 THz share their mean. No separate long-range electric term is added to the phonons, so the splitting of longitudinal from transverse optical modes is missing at Γ and rough near it.

| Mode | THz | Mostly | γ xx | γ yy | γ zz | γ volume |
| --- | --- | --- | --- | --- | --- | --- |
| 4 | 0.68 | I 62% | −1.53 | −2.06 | −1.06 | −1.55 |
| 5 | 0.70 | I 60% | −1.10 | −0.71 | −2.42 | −1.41 |
| 6 | 0.74 | I 59% | −1.12 | −0.11 | −0.49 | −0.57 |
| 7 | 0.78 | I 57% | −0.26 | −0.03 | 0.42 | 0.04 |
| 8 | 0.80 | I 55% | −1.14 | −0.34 | −1.03 | −0.84 |
| 9 | 0.83 | I 55% | −0.21 | 0.00 | −0.49 | −0.23 |
| 10 | 0.83 | I 61% | −0.21 | 0.00 | −0.49 | −0.23 |
| 11 | 0.84 | I 59% | 0.30 | 0.92 | 0.98 | 0.73 |
| 12 | 0.90 | I 64% | 0.67 | 0.20 | −0.66 | 0.07 |
| 13 | 0.93 | I 58% | −0.39 | 0.15 | −0.61 | −0.28 |
| 14 | 0.93 | I 55% | −0.24 | −0.25 | 0.46 | −0.01 |
| 15 | 0.97 | I 58% | 0.56 | 0.21 | 0.13 | 0.30 |
| 16 | 0.97 | I 54% | 0.56 | 0.21 | 0.13 | 0.30 |
| 17 | 1.00 | I 57% | 0.02 | 0.32 | 0.18 | 0.18 |
| 18 | 1.02 | I 56% | 1.15 | 0.93 | 0.59 | 0.89 |
| 19 | 1.05 | I 62% | 0.11 | 0.31 | 0.63 | 0.35 |
| 20 | 1.08 | I 59% | 0.45 | 0.30 | 0.88 | 0.54 |
| 21 | 1.10 | I 66% | 0.40 | 0.60 | 0.29 | 0.43 |
| 22 | 1.14 | I 59% | 1.19 | 0.99 | 0.77 | 0.99 |
| 23 | 1.16 | I 61% | 0.25 | 0.28 | 0.46 | 0.33 |
| 24 | 1.18 | I 61% | 0.54 | 0.59 | 0.15 | 0.43 |
| 25 | 1.19 | I 59% | 0.31 | 0.17 | 0.27 | 0.25 |
| 26 | 1.22 | I 63% | 0.97 | 0.62 | 0.32 | 0.64 |
| 27 | 1.24 | I 61% | 0.77 | 1.10 | 0.40 | 0.76 |
| 28 | 1.28 | I 64% | 0.65 | 0.64 | 0.74 | 0.67 |
| 29 | 1.34 | I 63% | 0.48 | 0.83 | 0.36 | 0.56 |
| 30 | 1.37 | I 65% | 0.71 | 1.04 | 0.59 | 0.78 |
| 31 | 1.39 | I 57% | 0.84 | 0.65 | 0.46 | 0.65 |
| 32 | 1.43 | I 60% | 0.47 | 0.60 | 0.39 | 0.49 |
| 33 | 1.46 | I 62% | 0.97 | 0.73 | 0.73 | 0.81 |
| 34 | 1.47 | I 66% | 0.39 | 1.07 | 0.68 | 0.71 |
| 35 | 1.52 | I 61% | 0.74 | 0.52 | 0.57 | 0.61 |
| 36 | 1.52 | I 58% | 0.46 | 0.61 | 0.16 | 0.41 |
| 37 | 1.55 | I 64% | 0.62 | 0.32 | 0.25 | 0.40 |
| 38 | 1.57 | I 61% | 0.61 | 0.39 | 0.45 | 0.49 |
| 39 | 1.61 | I 65% | 0.63 | 0.90 | 0.51 | 0.68 |
| 40 | 1.64 | I 65% | 0.97 | 0.68 | 0.40 | 0.68 |
| 41 | 1.65 | I 67% | 0.65 | 0.96 | 0.23 | 0.61 |
| 42 | 1.66 | I 64% | 0.94 | 1.05 | 0.60 | 0.86 |
| 43 | 1.68 | I 65% | 0.65 | 0.48 | 0.69 | 0.61 |
| 44 | 1.70 | I 66% | 1.06 | 0.94 | 1.02 | 1.01 |
| 45 | 1.71 | I 64% | 0.91 | 0.96 | 0.36 | 0.74 |
| 46 | 1.75 | I 64% | 0.73 | 0.49 | 0.35 | 0.52 |
| 47 | 1.78 | I 64% | 0.77 | 0.86 | 0.78 | 0.81 |
| 48 | 1.80 | I 61% | 0.36 | 0.65 | 1.24 | 0.75 |
| 49 | 1.85 | I 62% | 0.55 | 0.91 | 0.92 | 0.79 |
| 50 | 1.86 | I 63% | 0.76 | 1.14 | 0.67 | 0.86 |
| 51 | 1.91 | I 69% | 1.02 | 0.91 | 1.45 | 1.12 |
| 52 | 1.96 | I 72% | 1.32 | 1.46 | 1.57 | 1.45 |
| 53 | 2.00 | I 74% | 1.39 | 1.39 | 1.95 | 1.58 |
| 54 | 2.04 | I 74% | 1.59 | 1.69 | 1.50 | 1.59 |
| 55 | 2.38 | I 95% | 2.07 | 1.74 | 1.65 | 1.82 |
| 56 | 2.51 | I 94% | 2.10 | 2.07 | 2.11 | 2.09 |
| 57 | 2.66 | I 87% | 1.45 | 1.30 | 1.32 | 1.35 |
| 58 | 2.76 | I 87% | 1.36 | 1.45 | 1.31 | 1.37 |
| 59 | 2.88 | I 80% | 1.45 | 1.52 | 1.12 | 1.36 |
| 60 | 2.88 | I 82% | 1.45 | 1.52 | 1.12 | 1.36 |
| 61 | 2.92 | I 79% | 1.25 | 1.57 | 1.14 | 1.32 |
| 62 | 2.96 | I 82% | 1.32 | 1.28 | 1.09 | 1.23 |
| 63 | 2.98 | I 81% | 1.23 | 1.20 | 1.19 | 1.21 |
| 64 | 3.02 | I 79% | 1.26 | 1.09 | 1.21 | 1.19 |
| 65 | 3.13 | I 76% | 1.24 | 1.16 | 1.60 | 1.33 |
| 66 | 3.15 | I 56% | 1.69 | 1.21 | 1.48 | 1.46 |
| 67 | 3.21 | I 61% | 1.47 | 1.14 | 1.20 | 1.27 |
| 68 | 3.28 | I 62% | 1.16 | 1.06 | 1.54 | 1.26 |
| 69 | 3.31 | I 57% | 1.40 | 1.48 | 1.21 | 1.36 |
| 70 | 3.33 | I 66% | 1.40 | 1.19 | 1.13 | 1.24 |
| 71 | 3.34 | I 64% | 1.23 | 1.13 | 1.09 | 1.15 |
| 72 | 3.36 | I 68% | 1.43 | 1.50 | 1.35 | 1.43 |
| 73 | 3.36 | I 54% | 1.43 | 1.50 | 1.35 | 1.43 |
| 74 | 3.41 | I 67% | 1.12 | 1.27 | 1.36 | 1.25 |
| 75 | 3.44 | I 48% | 1.88 | 1.72 | 1.31 | 1.63 |
| 76 | 3.50 | I 61% | 1.49 | 1.11 | 1.36 | 1.32 |
| 77 | 3.53 | I 64% | 1.36 | 1.35 | 1.25 | 1.32 |
| 78 | 3.53 | I 58% | 1.36 | 1.35 | 1.25 | 1.32 |
| 79 | 3.55 | I 62% | 1.55 | 1.10 | 1.32 | 1.32 |
| 80 | 3.58 | I 61% | 1.24 | 1.26 | 1.17 | 1.22 |
| 81 | 3.60 | I 54% | 1.67 | 1.41 | 1.44 | 1.50 |
| 82 | 3.60 | I 55% | 1.67 | 1.41 | 1.44 | 1.50 |
| 83 | 3.64 | I 53% | 1.67 | 1.37 | 1.37 | 1.47 |
| 84 | 3.65 | I 53% | 1.66 | 1.53 | 1.81 | 1.66 |
| 85 | 3.70 | I 56% | 1.68 | 1.47 | 1.28 | 1.48 |
| 86 | 3.73 | I 57% | 1.69 | 1.55 | 1.56 | 1.60 |
| 87 | 3.77 | I 57% | 1.49 | 1.45 | 1.45 | 1.46 |
| 88 | 3.79 | I 56% | 1.50 | 1.43 | 1.50 | 1.47 |
| 89 | 3.81 | I 56% | 1.81 | 1.52 | 1.41 | 1.58 |
| 90 | 3.84 | I 57% | 1.41 | 1.32 | 1.61 | 1.45 |
| 91 | 3.87 | I 76% | 1.29 | 1.00 | 1.11 | 1.13 |
| 92 | 3.89 | I 66% | 1.35 | 1.20 | 1.35 | 1.30 |
| 93 | 3.90 | I 60% | 1.30 | 1.30 | 1.28 | 1.30 |
| 94 | 3.95 | I 64% | 1.42 | 1.15 | 1.36 | 1.31 |
| 95 | 3.96 | I 69% | 1.26 | 0.93 | 1.37 | 1.19 |
| 96 | 4.01 | I 59% | 1.20 | 1.31 | 1.40 | 1.30 |
| 97 | 4.04 | I 49% | 1.36 | 1.15 | 1.21 | 1.24 |
| 98 | 4.08 | I 52% | 1.18 | 1.03 | 1.42 | 1.21 |
| 99 | 4.10 | Cu 49% | 1.14 | 1.22 | 1.29 | 1.22 |
| 100 | 4.14 | Cu 51% | 1.12 | 1.30 | 1.39 | 1.27 |
| 101 | 4.15 | I 53% | 1.31 | 1.07 | 1.17 | 1.18 |
| 102 | 4.15 | Cu 52% | 1.29 | 1.44 | 1.32 | 1.35 |
| 103 | 4.22 | I 53% | 1.14 | 1.20 | 1.17 | 1.17 |
| 104 | 4.25 | Cu 52% | 1.14 | 1.28 | 1.49 | 1.30 |
| 105 | 4.31 | I 52% | 1.25 | 1.33 | 1.39 | 1.33 |
| 106 | 5.04 | Zn 65% | 0.96 | 0.87 | 0.85 | 0.90 |
| 107 | 5.09 | Na 53% | 1.38 | 1.39 | 1.20 | 1.32 |
| 108 | 5.13 | Zn 67% | 0.84 | 0.96 | 0.83 | 0.88 |
| 109 | 5.15 | Zn 67% | 0.81 | 0.76 | 0.78 | 0.79 |
| 110 | 5.21 | Zn 58% | 1.06 | 0.50 | 1.04 | 0.87 |
| 111 | 5.23 | Zn 64% | 0.89 | 0.95 | 0.80 | 0.88 |
| 112 | 5.26 | Zn 64% | 1.01 | 0.80 | 0.88 | 0.89 |
| 113 | 5.27 | Zn 63% | 0.91 | 0.67 | 0.81 | 0.80 |
| 114 | 5.33 | Zn 65% | 0.66 | 0.94 | 0.86 | 0.82 |
| 115 | 5.34 | Zn 65% | 0.87 | 0.99 | 0.70 | 0.85 |
| 116 | 5.37 | Zn 66% | 0.99 | 0.61 | 0.74 | 0.78 |
| 117 | 5.40 | Zn 65% | 0.86 | 0.95 | 0.74 | 0.85 |
| 118 | 5.43 | Zn 41% | 1.46 | 1.11 | 1.01 | 1.20 |
| 119 | 5.51 | Zn 60% | 0.77 | 0.87 | 1.03 | 0.89 |
| 120 | 5.54 | Zn 60% | 0.92 | 0.85 | 0.79 | 0.85 |
| 121 | 5.56 | Zn 65% | 0.82 | 0.91 | 0.72 | 0.82 |
| 122 | 5.59 | Zn 58% | 0.86 | 0.60 | 1.00 | 0.82 |
| 123 | 5.66 | Zn 57% | 0.71 | 0.72 | 1.23 | 0.88 |
| 124 | 5.76 | Zn 53% | 0.89 | 0.97 | 1.34 | 1.07 |
| 125 | 5.80 | Zn 57% | 1.06 | 0.96 | 0.77 | 0.93 |
| 126 | 5.87 | Zn 45% | 1.31 | 1.40 | 0.83 | 1.18 |

Over the whole mesh, with the branches numbered by frequency at each wave vector:

| Branch | Range (THz) | Mean γ | Its standard deviation | Heat capacity at 300 K (k) | Mostly |
| --- | --- | --- | --- | --- | --- |
| 1 | 0.04 to 0.59 | 0.13 | 0.59 | 0.992 | I 66% |
| 2 | 0.11 to 0.65 | 0.17 | 0.40 | 0.999 | I 66% |
| 3 | 0.19 to 0.71 | 0.17 | 0.84 | 0.999 | I 64% |
| 4 | 0.56 to 0.75 | −0.11 | 0.52 | 0.999 | I 63% |
| 5 | 0.67 to 0.79 | −0.29 | 0.45 | 0.999 | I 61% |
| 6 | 0.72 to 0.80 | −0.20 | 0.36 | 0.999 | I 59% |
| 7 | 0.74 to 0.83 | −0.11 | 0.32 | 0.999 | I 58% |
| 8 | 0.78 to 0.85 | −0.06 | 0.31 | 0.999 | I 58% |
| 9 | 0.80 to 0.88 | 0.02 | 0.26 | 0.998 | I 57% |
| 10 | 0.83 to 0.91 | 0.13 | 0.23 | 0.998 | I 57% |
| 11 | 0.85 to 0.93 | 0.20 | 0.26 | 0.998 | I 57% |
| 12 | 0.87 to 0.95 | 0.25 | 0.28 | 0.998 | I 57% |
| 13 | 0.91 to 0.97 | 0.33 | 0.22 | 0.998 | I 58% |
| 14 | 0.93 to 0.99 | 0.34 | 0.21 | 0.998 | I 57% |
| 15 | 0.96 to 1.01 | 0.35 | 0.18 | 0.998 | I 57% |
| 16 | 0.98 to 1.03 | 0.39 | 0.19 | 0.998 | I 57% |
| 17 | 1.00 to 1.06 | 0.43 | 0.23 | 0.998 | I 57% |
| 18 | 1.02 to 1.08 | 0.52 | 0.24 | 0.998 | I 58% |
| 19 | 1.04 to 1.10 | 0.52 | 0.20 | 0.998 | I 59% |
| 20 | 1.07 to 1.13 | 0.52 | 0.20 | 0.997 | I 59% |
| 21 | 1.10 to 1.15 | 0.62 | 0.17 | 0.997 | I 59% |
| 22 | 1.12 to 1.17 | 0.61 | 0.19 | 0.997 | I 60% |
| 23 | 1.15 to 1.21 | 0.61 | 0.19 | 0.997 | I 62% |
| 24 | 1.17 to 1.22 | 0.58 | 0.22 | 0.997 | I 62% |
| 25 | 1.19 to 1.25 | 0.67 | 0.19 | 0.997 | I 62% |
| 26 | 1.21 to 1.27 | 0.67 | 0.20 | 0.997 | I 62% |
| 27 | 1.23 to 1.29 | 0.66 | 0.17 | 0.997 | I 63% |
| 28 | 1.25 to 1.32 | 0.65 | 0.15 | 0.996 | I 62% |
| 29 | 1.27 to 1.35 | 0.63 | 0.15 | 0.996 | I 62% |
| 30 | 1.32 to 1.37 | 0.68 | 0.17 | 0.996 | I 63% |
| 31 | 1.33 to 1.41 | 0.60 | 0.11 | 0.996 | I 61% |
| 32 | 1.37 to 1.43 | 0.59 | 0.12 | 0.996 | I 62% |
| 33 | 1.39 to 1.46 | 0.62 | 0.16 | 0.996 | I 63% |
| 34 | 1.42 to 1.49 | 0.64 | 0.14 | 0.996 | I 63% |
| 35 | 1.44 to 1.51 | 0.63 | 0.11 | 0.995 | I 63% |
| 36 | 1.46 to 1.53 | 0.64 | 0.14 | 0.995 | I 63% |
| 37 | 1.49 to 1.55 | 0.64 | 0.14 | 0.995 | I 64% |
| 38 | 1.51 to 1.58 | 0.69 | 0.10 | 0.995 | I 65% |
| 39 | 1.53 to 1.61 | 0.68 | 0.10 | 0.995 | I 66% |
| 40 | 1.55 to 1.64 | 0.67 | 0.13 | 0.995 | I 65% |
| 41 | 1.59 to 1.66 | 0.67 | 0.10 | 0.994 | I 65% |
| 42 | 1.62 to 1.67 | 0.69 | 0.13 | 0.994 | I 66% |
| 43 | 1.64 to 1.70 | 0.70 | 0.12 | 0.994 | I 66% |
| 44 | 1.67 to 1.72 | 0.69 | 0.13 | 0.994 | I 66% |
| 45 | 1.69 to 1.73 | 0.66 | 0.09 | 0.994 | I 66% |
| 46 | 1.72 to 1.75 | 0.71 | 0.08 | 0.994 | I 65% |
| 47 | 1.73 to 1.79 | 0.70 | 0.09 | 0.993 | I 65% |
| 48 | 1.76 to 1.81 | 0.77 | 0.10 | 0.993 | I 65% |
| 49 | 1.78 to 1.85 | 0.80 | 0.11 | 0.993 | I 65% |
| 50 | 1.81 to 1.87 | 0.88 | 0.13 | 0.993 | I 66% |
| 51 | 1.83 to 1.93 | 1.02 | 0.15 | 0.992 | I 68% |
| 52 | 1.87 to 1.96 | 1.04 | 0.17 | 0.992 | I 69% |
| 53 | 1.89 to 2.00 | 1.22 | 0.20 | 0.992 | I 71% |
| 54 | 1.94 to 2.04 | 1.38 | 0.13 | 0.992 | I 72% |
| 55 | 2.38 to 2.43 | 1.79 | 0.06 | 0.988 | I 92% |
| 56 | 2.51 to 2.60 | 1.78 | 0.13 | 0.986 | I 90% |
| 57 | 2.59 to 2.68 | 1.51 | 0.09 | 0.985 | I 87% |
| 58 | 2.64 to 2.80 | 1.43 | 0.06 | 0.985 | I 86% |
| 59 | 2.71 to 2.87 | 1.40 | 0.07 | 0.984 | I 84% |
| 60 | 2.79 to 2.90 | 1.33 | 0.07 | 0.983 | I 82% |
| 61 | 2.91 to 2.98 | 1.29 | 0.04 | 0.982 | I 79% |
| 62 | 2.95 to 3.02 | 1.31 | 0.06 | 0.981 | I 78% |
| 63 | 2.98 to 3.07 | 1.29 | 0.07 | 0.981 | I 77% |
| 64 | 3.01 to 3.10 | 1.28 | 0.06 | 0.980 | I 77% |
| 65 | 3.08 to 3.15 | 1.32 | 0.05 | 0.980 | I 72% |
| 66 | 3.11 to 3.20 | 1.31 | 0.07 | 0.979 | I 71% |
| 67 | 3.19 to 3.26 | 1.30 | 0.05 | 0.978 | I 64% |
| 68 | 3.24 to 3.30 | 1.30 | 0.07 | 0.977 | I 62% |
| 69 | 3.29 to 3.32 | 1.27 | 0.05 | 0.977 | I 62% |
| 70 | 3.32 to 3.36 | 1.29 | 0.05 | 0.977 | I 61% |
| 71 | 3.34 to 3.38 | 1.29 | 0.06 | 0.976 | I 62% |
| 72 | 3.35 to 3.40 | 1.32 | 0.06 | 0.976 | I 61% |
| 73 | 3.37 to 3.43 | 1.33 | 0.05 | 0.976 | I 60% |
| 74 | 3.40 to 3.45 | 1.34 | 0.06 | 0.975 | I 60% |
| 75 | 3.44 to 3.47 | 1.42 | 0.08 | 0.975 | I 58% |
| 76 | 3.46 to 3.50 | 1.39 | 0.05 | 0.975 | I 60% |
| 77 | 3.49 to 3.53 | 1.40 | 0.07 | 0.974 | I 57% |
| 78 | 3.51 to 3.55 | 1.39 | 0.06 | 0.974 | I 56% |
| 79 | 3.54 to 3.59 | 1.42 | 0.08 | 0.973 | I 56% |
| 80 | 3.57 to 3.61 | 1.39 | 0.07 | 0.973 | I 57% |
| 81 | 3.59 to 3.62 | 1.45 | 0.08 | 0.973 | I 57% |
| 82 | 3.60 to 3.64 | 1.45 | 0.08 | 0.972 | I 57% |
| 83 | 3.63 to 3.67 | 1.48 | 0.05 | 0.972 | I 55% |
| 84 | 3.65 to 3.70 | 1.47 | 0.07 | 0.972 | I 57% |
| 85 | 3.70 to 3.73 | 1.47 | 0.03 | 0.971 | I 58% |
| 86 | 3.73 to 3.77 | 1.54 | 0.05 | 0.971 | I 56% |
| 87 | 3.75 to 3.79 | 1.51 | 0.03 | 0.970 | I 55% |
| 88 | 3.77 to 3.82 | 1.47 | 0.06 | 0.970 | I 58% |
| 89 | 3.80 to 3.84 | 1.47 | 0.06 | 0.970 | I 58% |
| 90 | 3.82 to 3.86 | 1.41 | 0.08 | 0.969 | I 60% |
| 91 | 3.85 to 3.88 | 1.28 | 0.07 | 0.969 | I 65% |
| 92 | 3.88 to 3.91 | 1.28 | 0.07 | 0.968 | I 65% |
| 93 | 3.89 to 3.94 | 1.27 | 0.07 | 0.968 | I 66% |
| 94 | 3.92 to 3.96 | 1.25 | 0.05 | 0.968 | I 66% |
| 95 | 3.95 to 3.99 | 1.22 | 0.05 | 0.967 | I 66% |
| 96 | 3.99 to 4.03 | 1.28 | 0.05 | 0.966 | I 59% |
| 97 | 4.03 to 4.06 | 1.28 | 0.03 | 0.966 | I 51% |
| 98 | 4.08 to 4.10 | 1.20 | 0.01 | 0.965 | I 53% |
| 99 | 4.10 to 4.13 | 1.23 | 0.05 | 0.965 | I 49% |
| 100 | 4.13 to 4.15 | 1.24 | 0.03 | 0.964 | I 51% |
| 101 | 4.14 to 4.16 | 1.23 | 0.03 | 0.964 | I 49% |
| 102 | 4.15 to 4.17 | 1.28 | 0.03 | 0.964 | Cu 51% |
| 103 | 4.22 to 4.23 | 1.11 | 0.05 | 0.963 | I 54% |
| 104 | 4.25 to 4.27 | 1.29 | 0.02 | 0.962 | Cu 50% |
| 105 | 4.29 to 4.31 | 1.38 | 0.04 | 0.961 | I 50% |
| 106 | 5.04 to 5.08 | 0.90 | 0.02 | 0.947 | Zn 66% |
| 107 | 5.08 to 5.11 | 1.26 | 0.06 | 0.946 | Na 48% |
| 108 | 5.11 to 5.17 | 0.91 | 0.08 | 0.946 | Zn 61% |
| 109 | 5.13 to 5.20 | 0.81 | 0.04 | 0.945 | Zn 65% |
| 110 | 5.19 to 5.23 | 0.89 | 0.05 | 0.944 | Zn 61% |
| 111 | 5.22 to 5.26 | 0.84 | 0.03 | 0.943 | Zn 64% |
| 112 | 5.25 to 5.28 | 0.84 | 0.04 | 0.943 | Zn 65% |
| 113 | 5.26 to 5.31 | 0.84 | 0.04 | 0.942 | Zn 63% |
| 114 | 5.30 to 5.36 | 0.82 | 0.03 | 0.942 | Zn 65% |
| 115 | 5.33 to 5.38 | 0.86 | 0.04 | 0.941 | Zn 63% |
| 116 | 5.36 to 5.42 | 0.87 | 0.06 | 0.940 | Zn 60% |
| 117 | 5.39 to 5.45 | 0.90 | 0.06 | 0.940 | Zn 60% |
| 118 | 5.42 to 5.50 | 0.96 | 0.11 | 0.939 | Zn 56% |
| 119 | 5.49 to 5.54 | 0.90 | 0.10 | 0.938 | Zn 59% |
| 120 | 5.51 to 5.57 | 0.93 | 0.10 | 0.937 | Zn 56% |
| 121 | 5.54 to 5.61 | 0.84 | 0.06 | 0.936 | Zn 61% |
| 122 | 5.58 to 5.65 | 0.80 | 0.05 | 0.935 | Zn 62% |
| 123 | 5.66 to 5.74 | 0.90 | 0.05 | 0.934 | Zn 56% |
| 124 | 5.71 to 5.81 | 0.99 | 0.11 | 0.932 | Zn 55% |
| 125 | 5.80 to 5.87 | 1.04 | 0.17 | 0.931 | Zn 50% |
| 126 | 5.87 to 6.04 | 1.00 | 0.09 | 0.928 | Zn 53% |

#### Expansion to first order

Warming at a fixed cell builds up a thermal pressure, positive in compression, whose slope with temperature is Σ c·γᵢ/V over the modes, where c is a mode's heat capacity. Letting the cell yield turns that into α = S·Σ c·γ/V. At 300 K, Cv = 2.9322 k per atom and V = 32.638 Å³ per atom, so Cv/V = 1.2404 MPa/K.

| Direction | γ, weighted by heat capacity | Thermal pressure's slope (MPa/K) | α (10⁻⁶/K) |
| --- | --- | --- | --- |
| xx | 0.951 | 1.180 | 18.11 |
| yy | 0.948 | 1.176 | 21.47 |
| zz | 0.873 | 1.083 | 14.15 |
| yz | 0.001 | 0.002 | 3.44 |
| xz | −0.001 | −0.001 | −1.11 |
| xy | 0.010 | 0.013 | −6.54 |

The first three add up to a volume coefficient of 53.7×10⁻⁶/K, and the shears are engineering strains. The tensor's principal values are 13.8, 16.2, 23.8×10⁻⁶/K. Zero-point motion alone swells the static cell by 0.44% in volume. The heat capacity at constant pressure adds T·V·α·C·α, which is 0.0439 k per atom at 300 K.

| T (K) | γ = αBV/Cv | α along a (10⁻⁶/K) | along b | along c | α volume | Volume over the static one (%) | Cp (J/(K mol of atoms)) |
| --- | --- | --- | --- | --- | --- | --- | --- |
| 30 | 0.627 | 6.05 | 4.15 | 1.82 | 13.26 | 0.451 | 8.876 |
| 40 | 0.728 | 8.70 | 6.61 | 3.91 | 20.44 | 0.468 | 11.779 |
| 50 | 0.792 | 11.01 | 8.82 | 5.88 | 26.86 | 0.492 | 14.233 |
| 75 | 0.867 | 14.98 | 12.70 | 9.43 | 38.06 | 0.574 | 18.465 |
| 100 | 0.894 | 17.14 | 14.82 | 11.40 | 44.19 | 0.678 | 20.813 |
| 125 | 0.906 | 18.36 | 16.03 | 12.52 | 47.66 | 0.793 | 22.170 |
| 150 | 0.913 | 19.09 | 16.76 | 13.20 | 49.76 | 0.915 | 23.007 |
| 200 | 0.920 | 19.88 | 17.54 | 13.94 | 52.02 | 1.170 | 23.943 |
| 250 | 0.923 | 20.27 | 17.92 | 14.30 | 53.12 | 1.433 | 24.438 |
| 300 | 0.924 | 20.49 | 18.14 | 14.50 | 53.74 | 1.701 | 24.745 |
| 350 | 0.925 | 20.62 | 18.27 | 14.62 | 54.12 | 1.970 | 24.958 |
| 400 | 0.926 | 20.71 | 18.35 | 14.70 | 54.37 | 2.242 | 25.120 |
| 450 | 0.927 | 20.77 | 18.41 | 14.76 | 54.55 | 2.514 | 25.252 |
| 500 | 0.927 | 20.81 | 18.46 | 14.80 | 54.67 | 2.787 | 25.366 |
| 600 | 0.927 | 20.87 | 18.51 | 14.85 | 54.83 | 3.334 | 25.558 |
| 700 | 0.927 | 20.90 | 18.55 | 14.88 | 54.93 | 3.883 | 25.726 |
| 800 | 0.928 | 20.92 | 18.57 | 14.90 | 54.99 | 4.433 | 25.880 |
| 900 | 0.928 | 20.94 | 18.58 | 14.92 | 55.04 | 4.983 | 26.026 |
| 1000 | 0.928 | 20.95 | 18.60 | 14.93 | 55.07 | 5.534 | 26.167 |

Under 30 K the mesh is too coarse for the few modes that count.

#### The quasi-harmonic approximation over volume

At each of these volumes the cell's shape and the atoms were relaxed in the static potential, and the phonons were calculated again. Energies are in meV per atom, the static one being measured from the static minimum.

| Change (%) | Volume (Å³/atom) | Static energy | Static pressure (GPa) | Lowest mode (THz) | Mean (THz) | Phonons' free energy at 0 K | 300 K | 600 K | 900 K | In the fit |
| --- | --- | --- | --- | --- | --- | --- | --- | --- | --- | --- |
| −3.5 | 31.496 | 2.92 | 0.856 | 0.05 | 2.999 | 18.60 | −71.13 | −251.22 | −471.56 | yes |
| −2.0 | 31.985 | 0.92 | 0.461 | 0.04 | 2.948 | 18.29 | −72.25 | −253.40 | −474.83 | yes |
| −1.0 | 32.312 | 0.22 | 0.222 | 0.04 | 2.916 | 18.09 | −72.99 | −254.86 | −477.01 | yes |
| 0.0 | 32.638 | 0.00 | 0.000 | 0.04 | 2.885 | 17.90 | −73.73 | −256.30 | −479.16 | yes |
| 1.0 | 32.964 | 0.21 | −0.205 | 0.04 | 2.854 | 17.71 | −74.47 | −257.75 | −481.33 | yes |
| 2.0 | 33.291 | 0.83 | −0.395 | 0.03 | 2.825 | 17.53 | −75.20 | −259.20 | −483.49 | yes |
| 3.5 | 33.780 | 2.43 | −0.653 | 0.03 | 2.784 | 17.27 | −76.26 | −261.28 | −486.59 | yes |
| 5.0 | 34.270 | 4.78 | −0.880 | 0.02 | 2.744 | 17.02 | −77.30 | −263.32 | −489.65 | yes |
| 7.0 | 34.923 | 8.92 | −1.143 | 0.02 | 2.695 | 16.72 | −78.64 | −265.96 | −493.59 | yes |
| 9.5 | 35.739 | 15.46 | −1.418 | 0.00i | 2.638 | 16.37 | −80.28 | −269.18 | −498.41 | no |

Modes that are imaginary or under 0.1 THz are left out of the sums, and take their entropy with them. So the fit uses the longest run of volumes round the static one in which a real lowest mode keeps a third of its frequency, the share that is left out changes by under 0.05%, the cell relaxed, and the results lie on smooth curves.

The static energy is fitted by a third-order Birch–Murnaghan curve, which gives the calculated pressures within 0.01 GPa, and the phonons' free energy by a parabola, which misses it at 300 K by at most 0.014 meV per atom. Their sum F is least at the equilibrium volume. There B = V·∂²F/∂V², α = (∂s/∂V)/B with s the entropy, and Cp = Cv + T·V·B·α².

| T (K) | Volume (Å³/atom) | B (GPa) | α volume (10⁻⁶/K) | The same to first order | Cp (J/(K mol of atoms)) |
| --- | --- | --- | --- | --- | --- |
| 0 | 32.7807 | 21.0 | 0.0 | 0.0 | 0.000 |
| 50 | 32.7987 | 20.9 | 27.2 | 26.9 | 14.294 |
| 75 | 32.8262 | 20.8 | 38.7 | 38.1 | 18.523 |
| 100 | 32.8613 | 20.6 | 45.2 | 44.2 | 20.865 |
| 125 | 32.8998 | 20.5 | 49.0 | 47.7 | 22.215 |
| 150 | 32.9418 | 20.3 | 51.5 | 49.8 | 23.048 |
| 200 | 33.0292 | 20.0 | 54.4 | 52.0 | 23.980 |
| 250 | 33.1209 | 19.7 | 56.3 | 53.1 | 24.476 |
| 300 | 33.2151 | 19.4 | 57.7 | 53.7 | 24.786 |
| 350 | 33.3119 | 19.0 | 58.8 | 54.1 | 25.006 |
| 400 | 33.4113 | 18.7 | 59.9 | 54.4 | 25.177 |
| 450 | 33.5124 | 18.4 | 60.9 | 54.5 | 25.321 |
| 500 | 33.6152 | 18.1 | 61.9 | 54.7 | 25.448 |
| 600 | 33.8268 | 17.4 | 63.8 | 54.8 | 25.675 |
| 700 | 34.0470 | 16.8 | 65.8 | 54.9 | 25.887 |
| 800 | 34.2749 | 16.2 | 67.8 | 55.0 | 26.095 |
| 900 | 34.5122 | 15.5 | 70.0 | 55.0 | 26.306 |
| 1000 | 34.7581 | 14.9 | 72.2 | 55.1 | 26.523 |

#### Error bars

The first-order calculation was repeated with a supercell of 126 atoms, a mesh of 6×6×6 and strains of ±1.0%. Its lowest mode is 0.11 THz. At 300 K the two runs give the following.

| Run | α along a (10⁻⁶/K) | along b | along c | α volume | γ = αBV/Cv | Static B (GPa) | Cp (J/(K mol of atoms)) | Entropy (J/(K mol of atoms)) |
| --- | --- | --- | --- | --- | --- | --- | --- | --- |
| Main | 20.49 | 18.14 | 14.50 | 53.74 | 0.92 | 21.34 | 24.74 | 49.23 |
| Repeated | 20.05 | 18.65 | 15.20 | 53.90 | 0.93 | 21.35 | 24.75 | 49.26 |

The fit over volume was repeated without an outer volume.

| Fit | B (GPa) | α volume (10⁻⁶/K) |
| --- | --- | --- |
| All volumes | 19.35 | 57.66 |
| Without the smallest | 19.43 | 57.63 |
| Without the largest | 19.27 | 58.13 |

The potential was tested against r²SCAN+rVV10 in a cell of 42 atoms of ordering F3-516, at rest and with every atom moved at random by about 0.06 Å along each axis, one way and then the opposite way. The part of the forces that changes sign is harmonic, and the part that keeps its sign is anharmonic.

| Part | DFT's rms force (eV/Å) | The potential's over DFT's, by least squares | Rms miss |
| --- | --- | --- | --- |
| Harmonic | 0.3430 | 1.03 | 5% |
| Anharmonic | 0.1053 | 1.04 | 5% |

Scaling each set of constants to match DFT gives a further row. The expansion goes as the cubic constants over the square of the harmonic ones, γ as their plain ratio, B as the harmonic ones, and the entropy as −1.5R times their logarithm.

| Value | Source | Arithmetic | Change |
| --- | --- | --- | --- |
| Volume expansion, first order (10⁻⁶/K) | supercell, mesh and strain | 53.90 − 53.74 | 0.16 |
| Volume expansion, first order (10⁻⁶/K) | the two theories | 57.66 − 53.74 | 3.92 |
| Volume expansion, first order (10⁻⁶/K) | the potential against DFT | 53.74 × (1.03²/1.04 − 1) | 1.08 |
| Volume expansion, quasi-harmonic over volume (10⁻⁶/K) | the two theories | 53.74 − 57.66 | −3.92 |
| Volume expansion, quasi-harmonic over volume (10⁻⁶/K) | the fit's range | 58.13 − 57.66 | 0.47 |
| Volume expansion, quasi-harmonic over volume (10⁻⁶/K) | the potential against DFT | 57.66 × (1.03²/1.04 − 1) | 1.16 |
| Grüneisen parameter, αBV/Cv | supercell, mesh and strain | 0.93 − 0.92 | 0.01 |
| Grüneisen parameter, αBV/Cv | the two theories | 3.92 × 0.0172, which is BV/Cv in 10⁶ K | 0.07 |
| Grüneisen parameter, αBV/Cv | the potential against DFT | 0.92 × (1.03/1.04 − 1) | −0.01 |
| Cp (J/(K mol of atoms)) | supercell, mesh and strain | 24.75 − 24.74 | 0.01 |
| Cp (J/(K mol of atoms)) | the expansion's bar | 2 × 4.07/53.74 × 0.36, which is Cp − Cv | 0.05 |
| Vibrational entropy (J/(K mol of atoms)) | supercell, mesh and strain | 49.26 − 49.23 | 0.03 |
| Vibrational entropy (J/(K mol of atoms)) | the potential against DFT | 1.5R × ln 1.03 | 0.37 |
| Static bulk modulus (GPa) | supercell, mesh and strain | 21.35 − 21.34 | 0.01 |
| Static bulk modulus (GPa) | the potential against DFT | 21.34 × (1/1.03 − 1) | −0.62 |
| Bulk modulus, quasi-harmonic over volume (GPa) | the fit's range | 19.27 − 19.35 | −0.08 |
| Bulk modulus, quasi-harmonic over volume (GPa) | the potential against DFT | 19.35 × (1/1.03 − 1) | −0.56 |

A value's bar is the root of the sum of the squares of its changes, and at least one in the last place that is printed.

### The polymorph's values

| At 300 K | Value | Error bar | The bar covers | Spread among orderings |
| --- | --- | --- | --- | --- |
| Volume expansion, first order (10⁻⁶/K) | 53.8 | ±4.0 | supercell, mesh and strain; the two theories; the potential against DFT | 0.2 |
| Volume expansion, quasi-harmonic over volume (10⁻⁶/K) | 57.7 | ±4.0 | the two theories; the fit's range; the potential against DFT | 0.1 |
| Grüneisen parameter, αBV/Cv | 0.94 | ±0.07 | supercell, mesh and strain; the two theories; the potential against DFT | 0.01 |
| Cp (J/(K mol of atoms)) | 24.75 | ±0.05 | supercell, mesh and strain; the expansion's bar | 0.00 |
| Vibrational entropy (J/(K mol of atoms)) | 49.21 | ±0.33 | supercell, mesh and strain; the potential against DFT | 0.07 |
| Static bulk modulus (GPa) | 21.6 | ±0.5 | supercell, mesh and strain; the potential against DFT | 0.1 |
| Bulk modulus, quasi-harmonic over volume (GPa) | 19.6 | ±0.5 | the fit's range; the potential against DFT | 0.1 |
| Cp (J/(g K)) | 0.237 | ±0.001 | supercell, mesh and strain; the expansion's bar | 0.000 |
| Debye temperature of the hot limit, from the mean square frequency (K) | 204 | not calculated | nothing | 0 |

The linear expansion of ordering F3-150 at 300 K, to first order and in 10⁻⁶/K, is:

| Run | Along a | Along b | Along c | Least principal value | Middle | Greatest |
| --- | --- | --- | --- | --- | --- | --- |
| Main | 17.1 | 20.8 | 12.7 | 11.9 | 18.4 | 23.7 |
| Repeated with other settings | 17.8 | 19.6 | 13.3 | 12.5 | 18.0 | 23.4 |

As a test, six supercells were drawn from the harmonic phonons' own distribution of displacements, with zero-point motion. This is the rms force that the harmonic constants miss in them, as a share of the whole, at the first of 100, 300 and 600 K where it passes 40%. A large share need not shift an element's mean frequency much.

| T (K) | All atoms of ordering F3-150 | Cu | Na | Ag | Zn | I |
| --- | --- | --- | --- | --- | --- | --- |
| 300 | 37% | 47% | 40% | 47% | 34% | 35% |
| 600 | 49% | 60% | 48% | 62% | 40% | 45% |

| T (K) | All atoms of ordering F3-1 | Na | Cu | Zn | Ag | I |
| --- | --- | --- | --- | --- | --- | --- |
| 300 | 37% | 38% | 48% | 29% | 46% | 34% |
| 600 | 48% | 48% | 59% | 43% | 58% | 45% |

| T (K) | All atoms of ordering F3-516 | Zn | Ag | Cu | Na | I |
| --- | --- | --- | --- | --- | --- | --- |
| 300 | 37% | 31% | 44% | 50% | 45% | 35% |
| 600 | 53% | 43% | 65% | 63% | 48% | 49% |

Each error bar is the weighted mean of the orderings' own. No bar covers anharmonicity beyond the quasi-harmonic level or the functional's error. The test against DFT enters only as overall ratios of the forces in a fixed cell, and strains nothing, so the potential's error can be far over these bars, most of all in the bulk modulus. In ordering F3-150 49% of the rms force at 600 K isn't harmonic, so its values at that temperature and above are rough. For Ag in ordering F3-150 47% of the rms force isn't harmonic at 300 K, so that element's motion is rough from there. In ordering F3-1 48% of the rms force at 600 K isn't harmonic, so its values at that temperature and above are rough. For Cu in ordering F3-1 48% of the rms force isn't harmonic at 300 K, so that element's motion is rough from there. In ordering F3-516 53% of the rms force at 600 K isn't harmonic, so its values at that temperature and above are rough. For Cu in ordering F3-516 50% of the rms force isn't harmonic at 300 K, so that element's motion is rough from there. No separate long-range electric term is added to the phonons, so the splitting of longitudinal from transverse optical modes is missing at Γ and rough near it. Values above room temperature assume that the phase survives.

## Thermal conductivity of the lattice of polymorph F3

The phonons here are calculated in the learned interatomic potential that was used for the structure search.

Phonons carry heat in two ways. Each mode travels as a particle until it is scattered, which gives κ = Σ c·v·v·τ/V from its heat capacity c, group velocity v and lifetime τ. Where branches lie closer together than their widths, heat also passes between them like a wave. That second part, the coherence, comes from the terms of the Green–Kubo formula that join two different branches at one wave vector, each weighted by a Lorentzian of their difference in frequency with the sum of their widths. It is negligible in simple crystals, but its share grows with temperature, and it can dominate in large or soft cells. Both need the modes' widths, and so the cubic part of the energy.

Polymorph F3 is an ensemble of orderings. The values are for ordering F3-150 (P1, 42 atoms), ordering F3-1 (P1, 42 atoms) and ordering F3-516 (P1, 42 atoms), which stand for 55%, 38% and 7% of its weight at 300 K, each for itself and for any uncalculated orderings that are assigned to it. Its values are their averages with those weights, scaled to add up to one, at every temperature, and a spread is their weighted standard deviation. Each is a periodic ordering, so disorder within a crystal isn't included.

### Ordering F3-150

The structure (42 atoms in the primitive cell) is at rest in the potential, and its harmonic constants come from a supercell of 252 atoms.

#### How anharmonic it is

Six supercells were drawn at each temperature from the harmonic phonons' own distribution of displacements, with zero-point motion and without modes under 0.3 THz. The measure is the rms of the force that the harmonic constants miss, over the rms of the whole force. Perturbation theory is taken here to be rough where that passes 0.4.

| T (K) | All atoms | Cu | Na | Ag | Zn | I |
| --- | --- | --- | --- | --- | --- | --- |
| 100 | 0.228 | 0.315 | 0.251 | 0.303 | 0.201 | 0.208 |
| 300 | 0.373 | 0.472 | 0.395 | 0.473 | 0.337 | 0.345 |
| 600 | 0.485 | 0.596 | 0.482 | 0.618 | 0.404 | 0.451 |

#### Third-order force constants

Each atom of the primitive cell was moved by ±0.03 Å along each axis, together with each atom within 6.85 Å of it, in a supercell of 126 atoms. That took 60,984 supercells. From the force F on a third atom, Φ = −[F(+,+) − F(+,−) − F(−,+) + F(−,−)]/(4h²), where h is the step. The constants were kept for the 34,128 ordered sets of three atoms, the first in the primitive cell, that all lie within that range of one another. They should not depend on the order of the three, and averaging over the orders changed them by 0.64%. They should also sum to zero over any one atom, since moving the whole crystal costs nothing. The cut-off breaks that rule slightly, and restoring it changed them by 0.61%.

#### Widths

A mode decays into two others, or merges with one, at a rate given by the golden rule, and its width is that rate over 2π. The sum runs over a mesh of 100 wave vectors, of which 51 are distinct, with tetrahedra for the conservation of energy. Natural isotopes add a width that doesn't depend on temperature. Widths here are full widths in THz, and a lifetime is τ = 1/(2π × width). These are the optical modes at Γ. The rule fails for a mode that is wider than its frequency, and overstates the isotopes' width in a flat branch. No separate long-range electric term is added to the phonons, so the splitting of longitudinal from transverse optical modes is missing at Γ and rough near it.

| Mode | THz | Width at 100 K | 300 K | 600 K | From isotopes | Lifetime at 300 K (ps) |
| --- | --- | --- | --- | --- | --- | --- |
| 4 | 0.68 | 0.0070 | 0.0244 | 0.0495 | 0.0000 | 6.53 |
| 5 | 0.73 | 0.0041 | 0.0136 | 0.0275 | 0.0000 | 11.7 |
| 6 | 0.74 | 0.0045 | 0.0147 | 0.0296 | 0.0000 | 10.8 |
| 7 | 0.78 | 0.0041 | 0.0135 | 0.0271 | 0.0000 | 11.8 |
| 8 | 0.80 | 0.0057 | 0.0187 | 0.0377 | 0.0000 | 8.51 |
| 9 | 0.82 | 0.0048 | 0.0158 | 0.0319 | 0.0000 | 10.0 |
| 10 | 0.86 | 0.0044 | 0.0143 | 0.0289 | 0.0000 | 11.1 |
| 11 | 0.88 | 0.0052 | 0.0176 | 0.0355 | 0.0000 | 9.05 |
| 12 | 0.90 | 0.0052 | 0.0174 | 0.0352 | 0.0000 | 9.12 |
| 13 | 0.92 | 0.0052 | 0.0169 | 0.0342 | 0.0001 | 9.35 |
| 14 | 0.95 | 0.0052 | 0.0171 | 0.0346 | 0.0000 | 9.26 |
| 15 | 0.96 | 0.0053 | 0.0172 | 0.0347 | 0.0001 | 9.22 |
| 16 | 0.97 | 0.0052 | 0.0167 | 0.0337 | 0.0000 | 9.51 |
| 17 | 1.01 | 0.0043 | 0.0142 | 0.0288 | 0.0001 | 11.1 |
| 18 | 1.06 | 0.0048 | 0.0155 | 0.0312 | 0.0001 | 10.2 |
| 19 | 1.06 | 0.0048 | 0.0153 | 0.0309 | 0.0000 | 10.3 |
| 20 | 1.08 | 0.0042 | 0.0139 | 0.0281 | 0.0001 | 11.4 |
| 21 | 1.10 | 0.0037 | 0.0121 | 0.0243 | 0.0001 | 13.1 |
| 22 | 1.12 | 0.0048 | 0.0154 | 0.0310 | 0.0001 | 10.3 |
| 23 | 1.17 | 0.0045 | 0.0148 | 0.0299 | 0.0001 | 10.7 |
| 24 | 1.18 | 0.0043 | 0.0142 | 0.0286 | 0.0001 | 11.2 |
| 25 | 1.21 | 0.0043 | 0.0141 | 0.0285 | 0.0000 | 11.3 |
| 26 | 1.25 | 0.0044 | 0.0144 | 0.0291 | 0.0001 | 11.0 |
| 27 | 1.26 | 0.0043 | 0.0141 | 0.0285 | 0.0000 | 11.3 |
| 28 | 1.28 | 0.0063 | 0.0202 | 0.0408 | 0.0001 | 7.82 |
| 29 | 1.33 | 0.0049 | 0.0158 | 0.0319 | 0.0002 | 9.96 |
| 30 | 1.36 | 0.0050 | 0.0164 | 0.0331 | 0.0001 | 9.62 |
| 31 | 1.41 | 0.0055 | 0.0178 | 0.0360 | 0.0001 | 8.86 |
| 32 | 1.42 | 0.0078 | 0.0248 | 0.0498 | 0.0001 | 6.40 |
| 33 | 1.44 | 0.0054 | 0.0175 | 0.0353 | 0.0001 | 9.02 |
| 34 | 1.47 | 0.0071 | 0.0226 | 0.0456 | 0.0002 | 6.98 |
| 35 | 1.48 | 0.0077 | 0.0245 | 0.0493 | 0.0001 | 6.47 |
| 36 | 1.53 | 0.0072 | 0.0232 | 0.0468 | 0.0002 | 6.78 |
| 37 | 1.56 | 0.0084 | 0.0271 | 0.0546 | 0.0002 | 5.82 |
| 38 | 1.59 | 0.0076 | 0.0244 | 0.0492 | 0.0002 | 6.46 |
| 39 | 1.62 | 0.0125 | 0.0395 | 0.0795 | 0.0002 | 4.01 |
| 40 | 1.64 | 0.0096 | 0.0305 | 0.0613 | 0.0002 | 5.19 |
| 41 | 1.66 | 0.0126 | 0.0401 | 0.0807 | 0.0002 | 3.95 |
| 42 | 1.68 | 0.0130 | 0.0413 | 0.0831 | 0.0003 | 3.83 |
| 43 | 1.71 | 0.0126 | 0.0399 | 0.0802 | 0.0002 | 3.97 |
| 44 | 1.73 | 0.0120 | 0.0379 | 0.0761 | 0.0002 | 4.19 |
| 45 | 1.74 | 0.0139 | 0.0441 | 0.0886 | 0.0003 | 3.59 |
| 46 | 1.78 | 0.0114 | 0.0364 | 0.0732 | 0.0003 | 4.33 |
| 47 | 1.80 | 0.0133 | 0.0427 | 0.0859 | 0.0003 | 3.71 |
| 48 | 1.83 | 0.0199 | 0.0622 | 0.1250 | 0.0004 | 2.54 |
| 49 | 1.86 | 0.0243 | 0.0771 | 0.1551 | 0.0001 | 2.06 |
| 50 | 1.91 | 0.0159 | 0.0497 | 0.1000 | 0.0003 | 3.18 |
| 51 | 1.91 | 0.0164 | 0.0516 | 0.1038 | 0.0004 | 3.06 |
| 52 | 1.98 | 0.0185 | 0.0577 | 0.1160 | 0.0000 | 2.75 |
| 53 | 2.00 | 0.0230 | 0.0714 | 0.1434 | 0.0000 | 2.23 |
| 54 | 2.08 | 0.0236 | 0.0740 | 0.1487 | 0.0001 | 2.15 |
| 55 | 2.33 | 0.0481 | 0.1463 | 0.2930 | 0.0000 | 1.09 |
| 56 | 2.58 | 0.0517 | 0.1598 | 0.3206 | 0.0000 | 0.996 |
| 57 | 2.67 | 0.0488 | 0.1512 | 0.3035 | 0.0000 | 1.05 |
| 58 | 2.79 | 0.0441 | 0.1371 | 0.2752 | 0.0000 | 1.16 |
| 59 | 2.86 | 0.0435 | 0.1344 | 0.2696 | 0.0000 | 1.18 |
| 60 | 2.87 | 0.0366 | 0.1127 | 0.2259 | 0.0001 | 1.41 |
| 61 | 2.93 | 0.0352 | 0.1082 | 0.2168 | 0.0001 | 1.47 |
| 62 | 2.99 | 0.0327 | 0.1009 | 0.2023 | 0.0001 | 1.58 |
| 63 | 3.01 | 0.0337 | 0.1037 | 0.2080 | 0.0001 | 1.53 |
| 64 | 3.03 | 0.0339 | 0.1046 | 0.2098 | 0.0001 | 1.52 |
| 65 | 3.11 | 0.0357 | 0.1096 | 0.2197 | 0.0004 | 1.45 |
| 66 | 3.16 | 0.0351 | 0.1077 | 0.2158 | 0.0004 | 1.47 |
| 67 | 3.19 | 0.0360 | 0.1102 | 0.2208 | 0.0013 | 1.43 |
| 68 | 3.22 | 0.0279 | 0.0847 | 0.1696 | 0.0002 | 1.88 |
| 69 | 3.25 | 0.0281 | 0.0849 | 0.1698 | 0.0003 | 1.87 |
| 70 | 3.28 | 0.0285 | 0.0861 | 0.1723 | 0.0003 | 1.84 |
| 71 | 3.30 | 0.0321 | 0.0964 | 0.1927 | 0.0005 | 1.64 |
| 72 | 3.36 | 0.0187 | 0.0560 | 0.1121 | 0.0002 | 2.83 |
| 73 | 3.39 | 0.0323 | 0.0959 | 0.1916 | 0.0008 | 1.65 |
| 74 | 3.44 | 0.0277 | 0.0820 | 0.1638 | 0.0001 | 1.94 |
| 75 | 3.45 | 0.0317 | 0.0940 | 0.1879 | 0.0001 | 1.69 |
| 76 | 3.45 | 0.0356 | 0.1060 | 0.2119 | 0.0011 | 1.49 |
| 77 | 3.50 | 0.0235 | 0.0692 | 0.1382 | 0.0007 | 2.27 |
| 78 | 3.54 | 0.0322 | 0.0940 | 0.1876 | 0.0011 | 1.67 |
| 79 | 3.55 | 0.0308 | 0.0909 | 0.1816 | 0.0011 | 1.73 |
| 80 | 3.58 | 0.0375 | 0.1098 | 0.2190 | 0.0043 | 1.40 |
| 81 | 3.65 | 0.0260 | 0.0765 | 0.1526 | 0.0020 | 2.03 |
| 82 | 3.66 | 0.0338 | 0.0987 | 0.1970 | 0.0007 | 1.60 |
| 83 | 3.67 | 0.0360 | 0.1051 | 0.2096 | 0.0021 | 1.49 |
| 84 | 3.70 | 0.0371 | 0.1081 | 0.2156 | 0.0007 | 1.46 |
| 85 | 3.72 | 0.0375 | 0.1090 | 0.2174 | 0.0044 | 1.40 |
| 86 | 3.76 | 0.0260 | 0.0763 | 0.1522 | 0.0029 | 2.01 |
| 87 | 3.77 | 0.0235 | 0.0690 | 0.1378 | 0.0012 | 2.27 |
| 88 | 3.79 | 0.0466 | 0.1356 | 0.2703 | 0.0027 | 1.15 |
| 89 | 3.82 | 0.0246 | 0.0727 | 0.1453 | 0.0010 | 2.16 |
| 90 | 3.85 | 0.0258 | 0.0757 | 0.1511 | 0.0055 | 1.96 |
| 91 | 3.88 | 0.0313 | 0.0910 | 0.1815 | 0.0025 | 1.70 |
| 92 | 3.92 | 0.0254 | 0.0754 | 0.1506 | 0.0006 | 2.10 |
| 93 | 3.92 | 0.0227 | 0.0669 | 0.1336 | 0.0030 | 2.28 |
| 94 | 3.96 | 0.0358 | 0.1055 | 0.2106 | 0.0019 | 1.48 |
| 95 | 3.98 | 0.0250 | 0.0732 | 0.1461 | 0.0126 | 1.86 |
| 96 | 4.02 | 0.0335 | 0.0983 | 0.1963 | 0.0164 | 1.39 |
| 97 | 4.09 | 0.0355 | 0.1031 | 0.2056 | 0.0040 | 1.49 |
| 98 | 4.10 | 0.0320 | 0.0930 | 0.1855 | 0.0000 | 1.71 |
| 99 | 4.11 | 0.0307 | 0.0892 | 0.1779 | 0.0090 | 1.62 |
| 100 | 4.17 | 0.0330 | 0.0950 | 0.1892 | 0.0020 | 1.64 |
| 101 | 4.21 | 0.0330 | 0.0958 | 0.1910 | 0.0338 | 1.23 |
| 102 | 4.22 | 0.0459 | 0.1323 | 0.2636 | 0.0246 | 1.01 |
| 103 | 4.24 | 0.0334 | 0.0962 | 0.1916 | 0.0012 | 1.63 |
| 104 | 4.29 | 0.0442 | 0.1281 | 0.2554 | 0.0256 | 1.04 |
| 105 | 4.31 | 0.0389 | 0.1123 | 0.2238 | 0.0656 | 0.894 |
| 106 | 4.88 | 0.1425 | 0.4505 | 0.9059 | 0.0017 | 0.352 |
| 107 | 5.01 | 0.0276 | 0.0825 | 0.1650 | 0.0000 | 1.93 |
| 108 | 5.09 | 0.0214 | 0.0623 | 0.1242 | 0.1072 | 0.939 |
| 109 | 5.14 | 0.0204 | 0.0592 | 0.1179 | 0.0541 | 1.41 |
| 110 | 5.16 | 0.0156 | 0.0440 | 0.0875 | 0.0000 | 3.62 |
| 111 | 5.20 | 0.0229 | 0.0676 | 0.1349 | 0.0000 | 2.36 |
| 112 | 5.23 | 0.0157 | 0.0446 | 0.0888 | 0.0130 | 2.76 |
| 113 | 5.24 | 0.0133 | 0.0373 | 0.0741 | 0.0260 | 2.51 |
| 114 | 5.33 | 0.0148 | 0.0417 | 0.0828 | 0.0895 | 1.21 |
| 115 | 5.37 | 0.0171 | 0.0480 | 0.0953 | 0.0301 | 2.04 |
| 116 | 5.39 | 0.0184 | 0.0519 | 0.1030 | 0.0886 | 1.13 |
| 117 | 5.43 | 0.0147 | 0.0408 | 0.0809 | 0.0539 | 1.68 |
| 118 | 5.45 | 0.0129 | 0.0355 | 0.0703 | 0.0437 | 2.01 |
| 119 | 5.49 | 0.0124 | 0.0343 | 0.0680 | 0.0661 | 1.59 |
| 120 | 5.52 | 0.0275 | 0.0769 | 0.1526 | 0.0342 | 1.43 |
| 121 | 5.55 | 0.0555 | 0.1574 | 0.3131 | 0.0340 | 0.831 |
| 122 | 5.60 | 0.0144 | 0.0398 | 0.0790 | 0.0308 | 2.25 |
| 123 | 5.62 | 0.0238 | 0.0661 | 0.1312 | 0.0254 | 1.74 |
| 124 | 5.64 | 0.0356 | 0.1002 | 0.1990 | 0.0209 | 1.32 |
| 125 | 5.70 | 0.0321 | 0.0898 | 0.1782 | 0.0687 | 1.00 |
| 126 | 5.75 | 0.0867 | 0.2439 | 0.4845 | 0.0234 | 0.596 |

Over the whole mesh at 300 K, with the branches numbered by frequency and the means weighted by heat capacity:

| Branch | Mean THz | Heat capacity (kJ/(m³ K)) | Mean speed (km/s) | Mean width (THz) | Particle conductivity (mW/(m K)) |
| --- | --- | --- | --- | --- | --- |
| 1 | 0.44 | 10.0 | 0.922 | 0.0077 | 105.4 |
| 2 | 0.52 | 10.0 | 0.894 | 0.0081 | 103.6 |
| 3 | 0.63 | 10.0 | 0.717 | 0.0122 | 65.0 |
| 4 | 0.69 | 10.1 | 0.454 | 0.0141 | 12.6 |
| 5 | 0.74 | 10.1 | 0.329 | 0.0149 | 6.2 |
| 6 | 0.78 | 10.1 | 0.291 | 0.0147 | 4.3 |
| 7 | 0.81 | 10.1 | 0.236 | 0.0152 | 2.6 |
| 8 | 0.83 | 10.1 | 0.201 | 0.0156 | 1.8 |
| 9 | 0.86 | 10.1 | 0.197 | 0.0153 | 1.8 |
| 10 | 0.88 | 10.1 | 0.186 | 0.0155 | 1.7 |
| 11 | 0.90 | 10.1 | 0.162 | 0.0159 | 1.1 |
| 12 | 0.92 | 10.1 | 0.179 | 0.0159 | 1.6 |
| 13 | 0.94 | 10.1 | 0.138 | 0.0157 | 0.9 |
| 14 | 0.96 | 10.1 | 0.162 | 0.0158 | 1.2 |
| 15 | 0.98 | 10.1 | 0.162 | 0.0153 | 1.1 |
| 16 | 1.00 | 10.1 | 0.156 | 0.0156 | 1.3 |
| 17 | 1.03 | 10.1 | 0.125 | 0.0146 | 0.7 |
| 18 | 1.05 | 10.1 | 0.157 | 0.0138 | 1.3 |
| 19 | 1.07 | 10.1 | 0.161 | 0.0142 | 1.3 |
| 20 | 1.10 | 10.1 | 0.171 | 0.0140 | 1.4 |
| 21 | 1.12 | 10.1 | 0.164 | 0.0135 | 1.4 |
| 22 | 1.15 | 10.1 | 0.144 | 0.0139 | 1.0 |
| 23 | 1.17 | 10.1 | 0.149 | 0.0143 | 1.1 |
| 24 | 1.20 | 10.1 | 0.129 | 0.0142 | 0.8 |
| 25 | 1.22 | 10.1 | 0.134 | 0.0144 | 1.0 |
| 26 | 1.25 | 10.1 | 0.176 | 0.0157 | 1.2 |
| 27 | 1.28 | 10.1 | 0.135 | 0.0168 | 0.8 |
| 28 | 1.31 | 10.1 | 0.140 | 0.0174 | 0.8 |
| 29 | 1.33 | 10.1 | 0.128 | 0.0170 | 0.8 |
| 30 | 1.36 | 10.1 | 0.141 | 0.0173 | 0.7 |
| 31 | 1.38 | 10.1 | 0.157 | 0.0183 | 0.8 |
| 32 | 1.41 | 10.1 | 0.161 | 0.0192 | 0.9 |
| 33 | 1.43 | 10.1 | 0.164 | 0.0201 | 0.9 |
| 34 | 1.46 | 10.0 | 0.175 | 0.0215 | 1.0 |
| 35 | 1.49 | 10.0 | 0.168 | 0.0229 | 0.8 |
| 36 | 1.51 | 10.0 | 0.173 | 0.0247 | 0.8 |
| 37 | 1.54 | 10.0 | 0.158 | 0.0265 | 0.6 |
| 38 | 1.56 | 10.0 | 0.151 | 0.0284 | 0.6 |
| 39 | 1.59 | 10.0 | 0.152 | 0.0301 | 0.5 |
| 40 | 1.61 | 10.0 | 0.157 | 0.0329 | 0.5 |
| 41 | 1.63 | 10.0 | 0.170 | 0.0346 | 0.6 |
| 42 | 1.66 | 10.0 | 0.143 | 0.0360 | 0.4 |
| 43 | 1.68 | 10.0 | 0.115 | 0.0384 | 0.2 |
| 44 | 1.70 | 10.0 | 0.120 | 0.0392 | 0.2 |
| 45 | 1.73 | 10.0 | 0.146 | 0.0412 | 0.3 |
| 46 | 1.75 | 10.0 | 0.127 | 0.0435 | 0.3 |
| 47 | 1.78 | 10.0 | 0.125 | 0.0444 | 0.2 |
| 48 | 1.80 | 10.0 | 0.155 | 0.0492 | 0.3 |
| 49 | 1.83 | 10.0 | 0.163 | 0.0514 | 0.3 |
| 50 | 1.86 | 10.0 | 0.179 | 0.0512 | 0.4 |
| 51 | 1.89 | 10.0 | 0.165 | 0.0559 | 0.3 |
| 52 | 1.92 | 10.0 | 0.191 | 0.0592 | 0.4 |
| 53 | 1.95 | 10.0 | 0.210 | 0.0629 | 0.5 |
| 54 | 2.04 | 10.0 | 0.224 | 0.0701 | 0.4 |
| 55 | 2.37 | 10.0 | 0.099 | 0.1557 | 0.0 |
| 56 | 2.59 | 10.0 | 0.146 | 0.1724 | 0.1 |
| 57 | 2.66 | 9.9 | 0.197 | 0.1612 | 0.2 |
| 58 | 2.73 | 9.9 | 0.341 | 0.1543 | 0.5 |
| 59 | 2.81 | 9.9 | 0.246 | 0.1395 | 0.3 |
| 60 | 2.87 | 9.9 | 0.186 | 0.1271 | 0.2 |
| 61 | 2.93 | 9.9 | 0.175 | 0.1168 | 0.2 |
| 62 | 2.99 | 9.9 | 0.207 | 0.1090 | 0.2 |
| 63 | 3.03 | 9.9 | 0.210 | 0.1017 | 0.3 |
| 64 | 3.07 | 9.9 | 0.161 | 0.1057 | 0.2 |
| 65 | 3.12 | 9.9 | 0.153 | 0.1051 | 0.2 |
| 66 | 3.16 | 9.9 | 0.149 | 0.1031 | 0.1 |
| 67 | 3.20 | 9.9 | 0.089 | 0.1045 | 0.1 |
| 68 | 3.23 | 9.9 | 0.085 | 0.1012 | 0.1 |
| 69 | 3.26 | 9.9 | 0.106 | 0.0879 | 0.1 |
| 70 | 3.30 | 9.9 | 0.126 | 0.0813 | 0.1 |
| 71 | 3.33 | 9.9 | 0.126 | 0.0793 | 0.1 |
| 72 | 3.37 | 9.9 | 0.102 | 0.0788 | 0.1 |
| 73 | 3.39 | 9.9 | 0.079 | 0.0873 | 0.0 |
| 74 | 3.43 | 9.8 | 0.083 | 0.0878 | 0.0 |
| 75 | 3.46 | 9.8 | 0.100 | 0.0879 | 0.1 |
| 76 | 3.49 | 9.8 | 0.107 | 0.0891 | 0.1 |
| 77 | 3.52 | 9.8 | 0.096 | 0.0875 | 0.1 |
| 78 | 3.55 | 9.8 | 0.094 | 0.0941 | 0.1 |
| 79 | 3.57 | 9.8 | 0.086 | 0.0969 | 0.0 |
| 80 | 3.60 | 9.8 | 0.088 | 0.1005 | 0.0 |
| 81 | 3.62 | 9.8 | 0.113 | 0.0955 | 0.1 |
| 82 | 3.66 | 9.8 | 0.107 | 0.0964 | 0.1 |
| 83 | 3.68 | 9.8 | 0.098 | 0.0940 | 0.1 |
| 84 | 3.71 | 9.8 | 0.076 | 0.0982 | 0.0 |
| 85 | 3.73 | 9.8 | 0.079 | 0.1015 | 0.0 |
| 86 | 3.75 | 9.8 | 0.072 | 0.1069 | 0.0 |
| 87 | 3.78 | 9.8 | 0.062 | 0.0996 | 0.0 |
| 88 | 3.80 | 9.8 | 0.078 | 0.0941 | 0.0 |
| 89 | 3.83 | 9.8 | 0.097 | 0.0817 | 0.1 |
| 90 | 3.85 | 9.8 | 0.072 | 0.0834 | 0.0 |
| 91 | 3.88 | 9.8 | 0.057 | 0.1029 | 0.0 |
| 92 | 3.92 | 9.8 | 0.085 | 0.0833 | 0.1 |
| 93 | 3.93 | 9.8 | 0.051 | 0.0883 | 0.0 |
| 94 | 3.96 | 9.8 | 0.056 | 0.0971 | 0.0 |
| 95 | 3.98 | 9.8 | 0.041 | 0.0942 | 0.0 |
| 96 | 4.02 | 9.8 | 0.033 | 0.1040 | 0.0 |
| 97 | 4.08 | 9.7 | 0.044 | 0.1075 | 0.0 |
| 98 | 4.12 | 9.7 | 0.048 | 0.1013 | 0.0 |
| 99 | 4.14 | 9.7 | 0.070 | 0.1027 | 0.0 |
| 100 | 4.19 | 9.7 | 0.049 | 0.1144 | 0.0 |
| 101 | 4.20 | 9.7 | 0.019 | 0.1379 | 0.0 |
| 102 | 4.22 | 9.7 | 0.063 | 0.1521 | 0.0 |
| 103 | 4.25 | 9.7 | 0.028 | 0.1363 | 0.0 |
| 104 | 4.29 | 9.7 | 0.054 | 0.1507 | 0.0 |
| 105 | 4.31 | 9.7 | 0.037 | 0.1655 | 0.0 |
| 106 | 4.90 | 9.6 | 0.097 | 0.4303 | 0.0 |
| 107 | 5.03 | 9.6 | 0.104 | 0.2020 | 0.0 |
| 108 | 5.10 | 9.6 | 0.067 | 0.2191 | 0.0 |
| 109 | 5.13 | 9.5 | 0.058 | 0.1835 | 0.0 |
| 110 | 5.18 | 9.5 | 0.089 | 0.1117 | 0.1 |
| 111 | 5.22 | 9.5 | 0.084 | 0.0927 | 0.1 |
| 112 | 5.25 | 9.5 | 0.095 | 0.0996 | 0.1 |
| 113 | 5.28 | 9.5 | 0.143 | 0.0800 | 0.2 |
| 114 | 5.33 | 9.5 | 0.105 | 0.0975 | 0.1 |
| 115 | 5.36 | 9.5 | 0.086 | 0.1027 | 0.0 |
| 116 | 5.39 | 9.5 | 0.082 | 0.1122 | 0.0 |
| 117 | 5.42 | 9.5 | 0.090 | 0.1102 | 0.0 |
| 118 | 5.46 | 9.5 | 0.119 | 0.0816 | 0.1 |
| 119 | 5.50 | 9.5 | 0.131 | 0.0854 | 0.1 |
| 120 | 5.54 | 9.5 | 0.113 | 0.1088 | 0.1 |
| 121 | 5.56 | 9.5 | 0.087 | 0.1432 | 0.0 |
| 122 | 5.59 | 9.4 | 0.126 | 0.1560 | 0.1 |
| 123 | 5.64 | 9.4 | 0.192 | 0.1132 | 0.2 |
| 124 | 5.70 | 9.4 | 0.166 | 0.1484 | 0.1 |
| 125 | 5.76 | 9.4 | 0.224 | 0.1776 | 0.2 |
| 126 | 5.83 | 9.4 | 0.270 | 0.2056 | 0.3 |

The heat capacity comes to 1.24 MJ/(m³ K), and the last column to 0.345 W/(m K). The mean mode moves at 0.15 km/s and has a width of 0.078 THz, against a mean spacing between branches of 5.91/126 = 0.047 THz. Weighted by the particle conductivity, the median speed is 1.26 km/s, the median lifetime 30 ps and the median mean free path 38 nm.

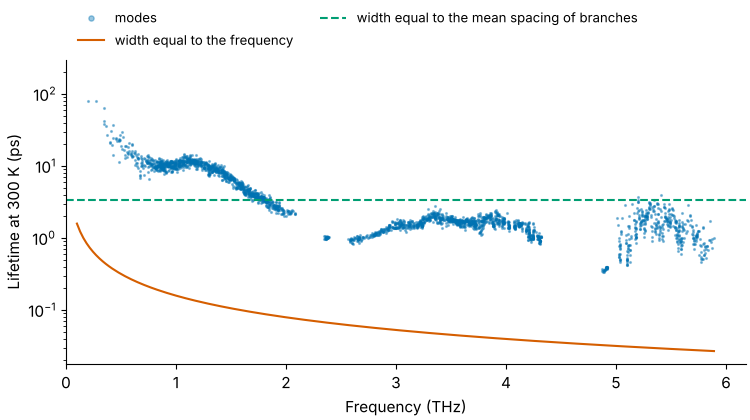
The lifetimes at 300 K of 2,500 modes of ordering F3-150, picked at random from the mesh's distinct wave vectors. Modes below the dashed line overlap their neighbours, as do some above it where branches crowd. Below the solid line a mode would hardly oscillate, and none of those drawn lies there.

#### The conductivity

Conductivities are in W/(m K). x, y and z are the Cartesian axes in which the conventional cell's unit vectors are a = (1.000, −0.009, 0.002), b = (0.134, 0.991, 0.001), c = (0.416, 0.079, 0.906).

| T (K) | xx | yy | zz | yz | xz | xy | Mean as particles | Mean between branches | Mean in total | Width ÷ frequency, capped at 100%, mean by heat capacity |
| --- | --- | --- | --- | --- | --- | --- | --- | --- | --- | --- |
| 50 | 2.649 | 2.413 | 3.198 | −0.645 | 0.180 | 0.502 | 2.727 | 0.027 | 2.753 | 0.3% |
| 100 | 1.147 | 1.037 | 1.360 | −0.259 | 0.077 | 0.221 | 1.121 | 0.060 | 1.181 | 0.7% |
| 150 | 0.772 | 0.696 | 0.905 | −0.164 | 0.051 | 0.148 | 0.712 | 0.079 | 0.791 | 1.1% |
| 200 | 0.603 | 0.544 | 0.700 | −0.122 | 0.039 | 0.116 | 0.524 | 0.091 | 0.615 | 1.5% |
| 300 | 0.445 | 0.402 | 0.508 | −0.082 | 0.027 | 0.084 | 0.345 | 0.107 | 0.451 | 2.3% |
| 400 | 0.370 | 0.335 | 0.416 | −0.062 | 0.022 | 0.069 | 0.258 | 0.116 | 0.374 | 3.0% |
| 500 | 0.326 | 0.296 | 0.363 | −0.051 | 0.019 | 0.060 | 0.206 | 0.123 | 0.328 | 3.8% |
| 600 | 0.298 | 0.271 | 0.328 | −0.044 | 0.017 | 0.054 | 0.171 | 0.128 | 0.299 | 4.6% |
| 750 | 0.270 | 0.248 | 0.294 | −0.036 | 0.014 | 0.047 | 0.137 | 0.134 | 0.271 | 5.7% |
| 900 | 0.252 | 0.233 | 0.272 | −0.031 | 0.013 | 0.043 | 0.114 | 0.138 | 0.252 | 6.8% |

At 300 K the principal values are 0.303, 0.495 and 0.556, and the terms between branches give 24% of the mean. From 300 to 600 K the mean goes as T to the power −0.59, where particles with a classical heat capacity would give −1. The value at 50 K hangs on few modes, and is the least sure.

With the heat capacity C, the mean conductivity gives the diffusivity κ/C, which sets how fast a change of temperature spreads, and the effusivity √(κC), which sets how much heat a surface takes up.

| T (K) | κ (W/(m K)) | C (MJ/(m³ K)) | Diffusivity (mm²/s) | Effusivity (W √s/(m² K)) |
| --- | --- | --- | --- | --- |
| 100 | 1.18 | 1.06 | 1.12 | 1120 |
| 300 | 0.451 | 1.24 | 0.363 | 750 |
| 600 | 0.299 | 1.26 | 0.237 | 620 |

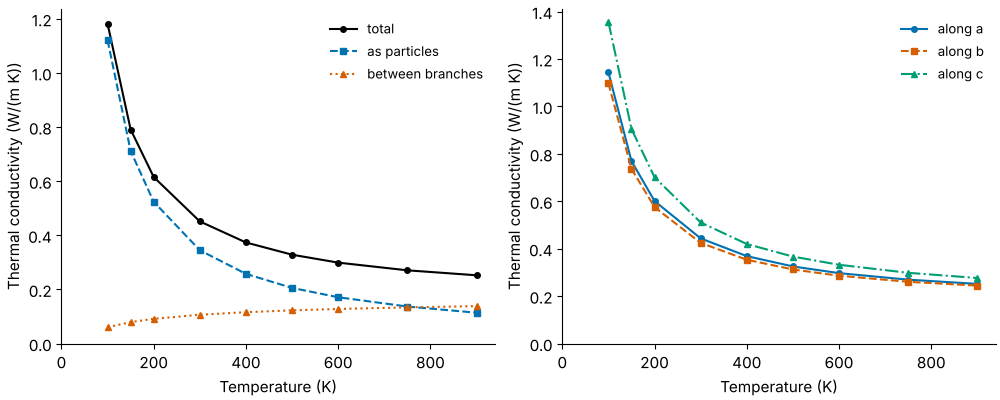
The lattice's thermal conductivity of ordering F3-150, from the first run (on a mesh, with Lorentzian lines), as the mean over directions with its two parts (left), and in total along the conventional cell's axes (right).

#### Which phonons carry it

| Frequency (THz) | Particle conductivity at 300 K (mW/(m K)) |
| --- | --- |
| 0.00 to 0.30 | 62.3 |
| 0.30 to 0.59 | 183.5 |
| 0.59 to 0.89 | 59.1 |
| 0.89 to 1.18 | 15.2 |
| 1.18 to 1.48 | 10.0 |
| 1.48 to 1.77 | 5.8 |
| 1.77 to 2.07 | 2.8 |
| 2.07 to 2.36 | 0.1 |
| 2.36 to 2.66 | 0.2 |
| 2.66 to 2.95 | 1.2 |
| 2.95 to 3.25 | 1.1 |
| 3.25 to 3.54 | 0.7 |
| 3.54 to 3.84 | 0.6 |
| 3.84 to 4.13 | 0.2 |
| 4.13 to 4.43 | 0.1 |
| 4.43 to 4.73 | 0.0 |
| 4.73 to 5.02 | 0.0 |
| 5.02 to 5.32 | 0.5 |
| 5.32 to 5.61 | 0.7 |
| 5.61 to 5.91 | 0.9 |

| Mean free path up to (nm) | Share of the particle conductivity |
| --- | --- |
| 0.24 | 0.6% |
| 0.48 | 1.6% |
| 0.96 | 3.4% |
| 1.9 | 7.1% |
| 3.9 | 13.0% |
| 7.7 | 18.3% |
| 15 | 26.4% |
| 31 | 43.9% |
| 62 | 64.7% |

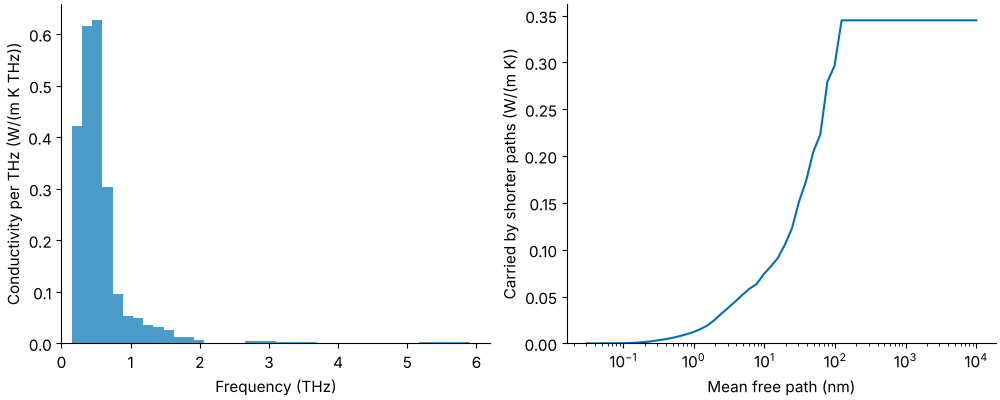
Which phonons of ordering F3-150 carry the particle part of the conductivity at 300 K, by frequency (left) and accumulated over mean free path (right). Half of it comes from under 0.5 THz, and half from paths shorter than 38 nm.

Walls a distance L apart add a rate of about v/L to each mode. This is the mean conductivity with them, taking the terms between branches as unchanged, beside that of an isotopically pure crystal.

| T (K) | Large crystal | L = 10 nm | L = 30 nm | L = 100 nm | L = 1,000 nm | No isotopes |
| --- | --- | --- | --- | --- | --- | --- |
| 100 | 1.18 | 0.242 | 0.389 | 0.621 | 1.04 | 1.19 |
| 300 | 0.451 | 0.215 | 0.280 | 0.358 | 0.437 | 0.453 |
| 600 | 0.299 | 0.202 | 0.237 | 0.271 | 0.295 | 0.300 |

#### Convergence

At 300 K, as means over directions in W/(m K):

| Run | Wave vectors | Range of the constants (Å) | As particles | Between branches | Total |
| --- | --- | --- | --- | --- | --- |
| Main | 100 | 6.85 | 0.345 | 0.107 | 0.451 |
| Coarser mesh | 48 | 6.85 | 0.304 | 0.106 | 0.410 |
| Coarser mesh and shorter range | 48 | 5.64 | 0.272 | 0.108 | 0.380 |

The bar below also uses the test against r²SCAN+rVV10 that was made for the thermal expansion, in which the potential's harmonic forces were 1.03 times DFT's, and its anharmonic ones 1.04 times.

The runs' differences give an error bar on the mean at 300 K. Where the finer mesh gives more, what a mesh misses is taken to go as its spacing. The particle part goes as the harmonic constants to the power 3.5, over the square of the cubic ones, and the coherence roughly as the root of the harmonic ones. Scaling each set to match DFT's forces gives the last two rows.

| Source | Arithmetic | Change (W/(m K)) |
| --- | --- | --- |
| Mesh, carried on to an endless one | (0.451 − 0.410)/(∛(100/48) − 1) | 0.148 |
| Range of the constants | 0.380 − 0.410 | −0.030 |
| The potential against DFT, in the particle part | 0.345 × (1.04²/1.03^3.5 − 1) | −0.009 |
| The potential against DFT, in the coherence | 0.107 × (1/√1.03 − 1) | −0.002 |

The root of the sum of their squares is 0.151 W/(m K).

A finite mesh misses the longest sound waves, and relaxation times treat collisions that keep the crystal momentum as if they resisted the flow. Both tend to make the value too low, and leaving out four-phonon scattering and defects makes it too high.

### Ordering F3-1

The structure (42 atoms in the primitive cell) is at rest in the potential, and its harmonic constants come from a supercell of 252 atoms.

#### How anharmonic it is

Six supercells were drawn at each temperature from the harmonic phonons' own distribution of displacements, with zero-point motion and without modes under 0.3 THz. The measure is the rms of the force that the harmonic constants miss, over the rms of the whole force. Perturbation theory is taken here to be rough where that passes 0.4.

| T (K) | All atoms | Na | Cu | Zn | Ag | I |
| --- | --- | --- | --- | --- | --- | --- |
| 100 | 0.236 | 0.300 | 0.320 | 0.184 | 0.323 | 0.219 |
| 300 | 0.365 | 0.385 | 0.484 | 0.295 | 0.458 | 0.337 |
| 600 | 0.482 | 0.483 | 0.588 | 0.434 | 0.581 | 0.454 |

#### Third-order force constants

Each atom of the primitive cell was moved by ±0.03 Å along each axis, together with each atom within 6.96 Å of it, in a supercell of 126 atoms. That took 62,712 supercells. From the force F on a third atom, Φ = −[F(+,+) − F(+,−) − F(−,+) + F(−,−)]/(4h²), where h is the step. The constants were kept for the 36,174 ordered sets of three atoms, the first in the primitive cell, that all lie within that range of one another. They should not depend on the order of the three, and averaging over the orders changed them by 0.67%. They should also sum to zero over any one atom, since moving the whole crystal costs nothing. The cut-off breaks that rule slightly, and restoring it changed them by 0.57%.

#### Widths

A mode decays into two others, or merges with one, at a rate given by the golden rule, and its width is that rate over 2π. The sum runs over a mesh of 100 wave vectors, of which 51 are distinct, with tetrahedra for the conservation of energy. Natural isotopes add a width that doesn't depend on temperature. Widths here are full widths in THz, and a lifetime is τ = 1/(2π × width). These are the optical modes at Γ. The rule fails for a mode that is wider than its frequency, and overstates the isotopes' width in a flat branch. No separate long-range electric term is added to the phonons, so the splitting of longitudinal from transverse optical modes is missing at Γ and rough near it.

| Mode | THz | Width at 100 K | 300 K | 600 K | From isotopes | Lifetime at 300 K (ps) |
| --- | --- | --- | --- | --- | --- | --- |
| 4 | 0.69 | 0.0046 | 0.0159 | 0.0322 | 0.0000 | 10.0 |
| 5 | 0.72 | 0.0052 | 0.0174 | 0.0352 | 0.0000 | 9.13 |
| 6 | 0.76 | 0.0050 | 0.0163 | 0.0330 | 0.0000 | 9.73 |
| 7 | 0.77 | 0.0042 | 0.0140 | 0.0283 | 0.0000 | 11.4 |
| 8 | 0.81 | 0.0040 | 0.0131 | 0.0265 | 0.0000 | 12.1 |
| 9 | 0.82 | 0.0053 | 0.0175 | 0.0353 | 0.0000 | 9.09 |
| 10 | 0.85 | 0.0038 | 0.0124 | 0.0250 | 0.0000 | 12.8 |
| 11 | 0.86 | 0.0047 | 0.0152 | 0.0307 | 0.0000 | 10.4 |
| 12 | 0.91 | 0.0050 | 0.0162 | 0.0326 | 0.0000 | 9.82 |
| 13 | 0.93 | 0.0050 | 0.0161 | 0.0325 | 0.0000 | 9.84 |
| 14 | 0.95 | 0.0042 | 0.0137 | 0.0276 | 0.0001 | 11.6 |
| 15 | 0.97 | 0.0040 | 0.0131 | 0.0264 | 0.0001 | 12.1 |
| 16 | 0.99 | 0.0038 | 0.0125 | 0.0252 | 0.0001 | 12.7 |
| 17 | 1.00 | 0.0041 | 0.0133 | 0.0269 | 0.0000 | 11.9 |
| 18 | 1.04 | 0.0054 | 0.0175 | 0.0352 | 0.0001 | 9.07 |
| 19 | 1.06 | 0.0046 | 0.0150 | 0.0302 | 0.0001 | 10.6 |
| 20 | 1.08 | 0.0050 | 0.0164 | 0.0331 | 0.0000 | 9.69 |
| 21 | 1.13 | 0.0038 | 0.0123 | 0.0249 | 0.0001 | 12.8 |
| 22 | 1.14 | 0.0048 | 0.0156 | 0.0314 | 0.0000 | 10.2 |
| 23 | 1.15 | 0.0042 | 0.0138 | 0.0279 | 0.0001 | 11.4 |
| 24 | 1.18 | 0.0040 | 0.0133 | 0.0269 | 0.0001 | 11.8 |
| 25 | 1.20 | 0.0045 | 0.0147 | 0.0297 | 0.0001 | 10.7 |
| 26 | 1.22 | 0.0050 | 0.0163 | 0.0330 | 0.0001 | 9.70 |
| 27 | 1.22 | 0.0058 | 0.0191 | 0.0385 | 0.0000 | 8.33 |
| 28 | 1.26 | 0.0065 | 0.0211 | 0.0426 | 0.0001 | 7.49 |
| 29 | 1.28 | 0.0060 | 0.0193 | 0.0390 | 0.0001 | 8.20 |
| 30 | 1.30 | 0.0057 | 0.0183 | 0.0369 | 0.0001 | 8.66 |
| 31 | 1.32 | 0.0061 | 0.0198 | 0.0398 | 0.0001 | 8.00 |
| 32 | 1.33 | 0.0062 | 0.0201 | 0.0405 | 0.0001 | 7.89 |
| 33 | 1.37 | 0.0052 | 0.0169 | 0.0341 | 0.0001 | 9.36 |
| 34 | 1.39 | 0.0058 | 0.0186 | 0.0375 | 0.0001 | 8.53 |
| 35 | 1.46 | 0.0086 | 0.0273 | 0.0549 | 0.0002 | 5.80 |
| 36 | 1.52 | 0.0069 | 0.0221 | 0.0444 | 0.0002 | 7.16 |
| 37 | 1.55 | 0.0079 | 0.0251 | 0.0506 | 0.0002 | 6.29 |
| 38 | 1.56 | 0.0107 | 0.0343 | 0.0690 | 0.0002 | 4.61 |
| 39 | 1.59 | 0.0098 | 0.0311 | 0.0625 | 0.0002 | 5.09 |
| 40 | 1.62 | 0.0109 | 0.0346 | 0.0696 | 0.0002 | 4.57 |
| 41 | 1.63 | 0.0102 | 0.0325 | 0.0653 | 0.0005 | 4.82 |
| 42 | 1.64 | 0.0094 | 0.0298 | 0.0600 | 0.0002 | 5.30 |
| 43 | 1.70 | 0.0107 | 0.0339 | 0.0682 | 0.0002 | 4.66 |
| 44 | 1.72 | 0.0161 | 0.0510 | 0.1025 | 0.0003 | 3.11 |
| 45 | 1.74 | 0.0159 | 0.0506 | 0.1017 | 0.0005 | 3.12 |
| 46 | 1.77 | 0.0154 | 0.0483 | 0.0971 | 0.0003 | 3.27 |
| 47 | 1.81 | 0.0167 | 0.0526 | 0.1057 | 0.0002 | 3.01 |
| 48 | 1.83 | 0.0138 | 0.0435 | 0.0875 | 0.0004 | 3.63 |
| 49 | 1.84 | 0.0197 | 0.0619 | 0.1243 | 0.0002 | 2.56 |
| 50 | 1.86 | 0.0193 | 0.0612 | 0.1230 | 0.0003 | 2.59 |
| 51 | 1.88 | 0.0145 | 0.0463 | 0.0931 | 0.0005 | 3.41 |
| 52 | 1.94 | 0.0200 | 0.0626 | 0.1258 | 0.0003 | 2.53 |
| 53 | 1.96 | 0.0226 | 0.0706 | 0.1418 | 0.0003 | 2.24 |
| 54 | 2.01 | 0.0259 | 0.0801 | 0.1608 | 0.0000 | 1.99 |
| 55 | 2.33 | 0.0544 | 0.1650 | 0.3305 | 0.0000 | 0.964 |
| 56 | 2.48 | 0.0563 | 0.1736 | 0.3481 | 0.0000 | 0.917 |
| 57 | 2.65 | 0.0480 | 0.1489 | 0.2988 | 0.0000 | 1.07 |
| 58 | 2.77 | 0.0372 | 0.1154 | 0.2316 | 0.0000 | 1.38 |
| 59 | 2.83 | 0.0451 | 0.1393 | 0.2794 | 0.0000 | 1.14 |
| 60 | 2.89 | 0.0362 | 0.1125 | 0.2259 | 0.0000 | 1.41 |
| 61 | 2.90 | 0.0338 | 0.1045 | 0.2096 | 0.0000 | 1.52 |
| 62 | 2.95 | 0.0394 | 0.1206 | 0.2417 | 0.0000 | 1.32 |
| 63 | 2.99 | 0.0313 | 0.0957 | 0.1918 | 0.0001 | 1.66 |
| 64 | 3.03 | 0.0288 | 0.0882 | 0.1769 | 0.0001 | 1.80 |
| 65 | 3.09 | 0.0292 | 0.0902 | 0.1809 | 0.0002 | 1.76 |
| 66 | 3.13 | 0.0410 | 0.1256 | 0.2517 | 0.0008 | 1.26 |
| 67 | 3.18 | 0.0337 | 0.1029 | 0.2062 | 0.0009 | 1.53 |
| 68 | 3.18 | 0.0345 | 0.1052 | 0.2108 | 0.0004 | 1.51 |
| 69 | 3.25 | 0.0368 | 0.1112 | 0.2227 | 0.0005 | 1.42 |
| 70 | 3.28 | 0.0269 | 0.0818 | 0.1638 | 0.0003 | 1.94 |
| 71 | 3.30 | 0.0245 | 0.0737 | 0.1475 | 0.0003 | 2.15 |
| 72 | 3.32 | 0.0240 | 0.0724 | 0.1450 | 0.0003 | 2.19 |
| 73 | 3.34 | 0.0188 | 0.0569 | 0.1138 | 0.0002 | 2.79 |
| 74 | 3.40 | 0.0300 | 0.0895 | 0.1790 | 0.0004 | 1.77 |
| 75 | 3.42 | 0.0343 | 0.1030 | 0.2061 | 0.0003 | 1.54 |
| 76 | 3.46 | 0.0306 | 0.0910 | 0.1818 | 0.0007 | 1.74 |
| 77 | 3.51 | 0.0289 | 0.0852 | 0.1701 | 0.0013 | 1.84 |
| 78 | 3.52 | 0.0330 | 0.0983 | 0.1965 | 0.0006 | 1.61 |
| 79 | 3.55 | 0.0312 | 0.0932 | 0.1865 | 0.0013 | 1.68 |
| 80 | 3.57 | 0.0402 | 0.1186 | 0.2369 | 0.0025 | 1.31 |
| 81 | 3.60 | 0.0388 | 0.1146 | 0.2290 | 0.0129 | 1.25 |
| 82 | 3.61 | 0.0376 | 0.1112 | 0.2221 | 0.0036 | 1.39 |
| 83 | 3.63 | 0.0382 | 0.1132 | 0.2261 | 0.0034 | 1.37 |
| 84 | 3.65 | 0.0336 | 0.0983 | 0.1962 | 0.0028 | 1.57 |
| 85 | 3.67 | 0.0315 | 0.0923 | 0.1842 | 0.0009 | 1.71 |
| 86 | 3.71 | 0.0303 | 0.0885 | 0.1766 | 0.0048 | 1.71 |
| 87 | 3.76 | 0.0424 | 0.1236 | 0.2464 | 0.0016 | 1.27 |
| 88 | 3.78 | 0.0350 | 0.1020 | 0.2035 | 0.0002 | 1.56 |
| 89 | 3.83 | 0.0303 | 0.0886 | 0.1767 | 0.0003 | 1.79 |
| 90 | 3.85 | 0.0260 | 0.0766 | 0.1529 | 0.0102 | 1.83 |
| 91 | 3.91 | 0.0373 | 0.1095 | 0.2185 | 0.0008 | 1.44 |
| 92 | 3.92 | 0.0345 | 0.1015 | 0.2027 | 0.0009 | 1.55 |
| 93 | 3.94 | 0.0275 | 0.0813 | 0.1625 | 0.0011 | 1.93 |
| 94 | 4.00 | 0.0282 | 0.0818 | 0.1631 | 0.0000 | 1.95 |
| 95 | 4.03 | 0.0238 | 0.0695 | 0.1386 | 0.0147 | 1.89 |
| 96 | 4.03 | 0.0335 | 0.0982 | 0.1959 | 0.0049 | 1.54 |
| 97 | 4.07 | 0.0315 | 0.0923 | 0.1842 | 0.0024 | 1.68 |
| 98 | 4.10 | 0.0382 | 0.1109 | 0.2212 | 0.0023 | 1.41 |
| 99 | 4.16 | 0.0371 | 0.1075 | 0.2144 | 0.0061 | 1.40 |
| 100 | 4.19 | 0.0322 | 0.0940 | 0.1875 | 0.0009 | 1.68 |
| 101 | 4.20 | 0.0455 | 0.1319 | 0.2630 | 0.0645 | 0.810 |
| 102 | 4.25 | 0.0406 | 0.1167 | 0.2324 | 0.0000 | 1.36 |
| 103 | 4.33 | 0.0557 | 0.1607 | 0.3203 | 0.0052 | 0.959 |
| 104 | 4.38 | 0.0755 | 0.2157 | 0.4293 | 0.0647 | 0.568 |
| 105 | 4.43 | 0.0551 | 0.1573 | 0.3131 | 0.2436 | 0.397 |
| 106 | 4.86 | 0.0744 | 0.2297 | 0.4608 | 0.0002 | 0.692 |
| 107 | 5.08 | 0.0396 | 0.1190 | 0.2381 | 0.0002 | 1.34 |
| 108 | 5.13 | 0.0210 | 0.0613 | 0.1224 | 0.0000 | 2.59 |
| 109 | 5.18 | 0.0173 | 0.0491 | 0.0977 | 0.0949 | 1.10 |
| 110 | 5.20 | 0.0178 | 0.0512 | 0.1021 | 0.0768 | 1.24 |
| 111 | 5.22 | 0.0159 | 0.0451 | 0.0897 | 0.0515 | 1.65 |
| 112 | 5.26 | 0.0172 | 0.0491 | 0.0978 | 0.0289 | 2.04 |
| 113 | 5.31 | 0.0150 | 0.0426 | 0.0847 | 0.0264 | 2.31 |
| 114 | 5.35 | 0.0155 | 0.0432 | 0.0857 | 0.0097 | 3.01 |
| 115 | 5.36 | 0.0151 | 0.0420 | 0.0834 | 0.0542 | 1.65 |
| 116 | 5.38 | 0.0121 | 0.0335 | 0.0664 | 0.0525 | 1.85 |
| 117 | 5.45 | 0.0169 | 0.0475 | 0.0944 | 0.0300 | 2.05 |
| 118 | 5.48 | 0.0142 | 0.0398 | 0.0791 | 0.0446 | 1.88 |
| 119 | 5.52 | 0.0529 | 0.1502 | 0.2988 | 0.0334 | 0.867 |
| 120 | 5.53 | 0.0120 | 0.0331 | 0.0655 | 0.0393 | 2.20 |
| 121 | 5.58 | 0.0559 | 0.1581 | 0.3143 | 0.0054 | 0.974 |
| 122 | 5.64 | 0.0173 | 0.0477 | 0.0947 | 0.0549 | 1.55 |
| 123 | 5.66 | 0.0134 | 0.0369 | 0.0731 | 0.0386 | 2.11 |
| 124 | 5.72 | 0.0150 | 0.0412 | 0.0817 | 0.0846 | 1.27 |
| 125 | 5.78 | 0.0301 | 0.0841 | 0.1669 | 0.0098 | 1.70 |
| 126 | 5.81 | 0.0198 | 0.0552 | 0.1096 | 0.0800 | 1.18 |

Over the whole mesh at 300 K, with the branches numbered by frequency and the means weighted by heat capacity:

| Branch | Mean THz | Heat capacity (kJ/(m³ K)) | Mean speed (km/s) | Mean width (THz) | Particle conductivity (mW/(m K)) |
| --- | --- | --- | --- | --- | --- |
| 1 | 0.45 | 10.0 | 0.940 | 0.0080 | 99.8 |
| 2 | 0.52 | 10.0 | 0.883 | 0.0083 | 99.1 |
| 3 | 0.63 | 9.9 | 0.678 | 0.0117 | 61.3 |
| 4 | 0.68 | 10.0 | 0.422 | 0.0131 | 11.3 |
| 5 | 0.73 | 10.0 | 0.272 | 0.0147 | 5.2 |
| 6 | 0.77 | 10.0 | 0.274 | 0.0152 | 3.5 |
| 7 | 0.80 | 10.0 | 0.258 | 0.0146 | 3.1 |
| 8 | 0.83 | 10.0 | 0.245 | 0.0148 | 3.2 |
| 9 | 0.85 | 10.0 | 0.182 | 0.0150 | 1.6 |
| 10 | 0.88 | 10.0 | 0.210 | 0.0142 | 2.2 |
| 11 | 0.90 | 10.0 | 0.171 | 0.0144 | 1.3 |
| 12 | 0.92 | 10.0 | 0.174 | 0.0145 | 1.4 |
| 13 | 0.94 | 10.0 | 0.161 | 0.0142 | 1.3 |
| 14 | 0.96 | 10.0 | 0.143 | 0.0147 | 0.9 |
| 15 | 0.98 | 10.0 | 0.152 | 0.0138 | 1.1 |
| 16 | 1.00 | 10.0 | 0.157 | 0.0138 | 1.1 |
| 17 | 1.03 | 10.0 | 0.138 | 0.0141 | 0.9 |
| 18 | 1.05 | 10.0 | 0.142 | 0.0139 | 1.1 |
| 19 | 1.07 | 10.0 | 0.151 | 0.0136 | 1.1 |
| 20 | 1.09 | 10.0 | 0.140 | 0.0141 | 0.9 |
| 21 | 1.11 | 10.0 | 0.135 | 0.0142 | 0.9 |
| 22 | 1.13 | 10.0 | 0.135 | 0.0141 | 0.9 |
| 23 | 1.15 | 10.0 | 0.142 | 0.0145 | 1.0 |
| 24 | 1.17 | 10.0 | 0.103 | 0.0150 | 0.5 |
| 25 | 1.19 | 10.0 | 0.141 | 0.0154 | 0.9 |
| 26 | 1.21 | 10.0 | 0.127 | 0.0156 | 0.7 |
| 27 | 1.23 | 10.0 | 0.138 | 0.0165 | 0.8 |
| 28 | 1.26 | 10.0 | 0.130 | 0.0181 | 0.6 |
| 29 | 1.28 | 10.0 | 0.129 | 0.0177 | 0.6 |
| 30 | 1.30 | 10.0 | 0.151 | 0.0177 | 0.8 |
| 31 | 1.32 | 10.0 | 0.137 | 0.0181 | 0.7 |
| 32 | 1.35 | 10.0 | 0.132 | 0.0192 | 0.6 |
| 33 | 1.38 | 10.0 | 0.132 | 0.0197 | 0.6 |
| 34 | 1.41 | 10.0 | 0.148 | 0.0213 | 0.7 |
| 35 | 1.45 | 10.0 | 0.160 | 0.0238 | 0.7 |
| 36 | 1.49 | 10.0 | 0.175 | 0.0243 | 0.8 |
| 37 | 1.52 | 10.0 | 0.165 | 0.0272 | 0.7 |
| 38 | 1.55 | 10.0 | 0.163 | 0.0281 | 0.7 |
| 39 | 1.58 | 10.0 | 0.146 | 0.0292 | 0.5 |
| 40 | 1.60 | 10.0 | 0.137 | 0.0310 | 0.4 |
| 41 | 1.62 | 10.0 | 0.145 | 0.0335 | 0.4 |
| 42 | 1.65 | 10.0 | 0.126 | 0.0347 | 0.3 |
| 43 | 1.68 | 10.0 | 0.147 | 0.0384 | 0.4 |
| 44 | 1.70 | 10.0 | 0.152 | 0.0403 | 0.4 |
| 45 | 1.72 | 10.0 | 0.125 | 0.0422 | 0.2 |
| 46 | 1.75 | 10.0 | 0.141 | 0.0443 | 0.3 |
| 47 | 1.77 | 10.0 | 0.161 | 0.0455 | 0.4 |
| 48 | 1.79 | 10.0 | 0.164 | 0.0480 | 0.4 |
| 49 | 1.82 | 10.0 | 0.159 | 0.0516 | 0.3 |
| 50 | 1.85 | 10.0 | 0.152 | 0.0518 | 0.3 |
| 51 | 1.87 | 10.0 | 0.165 | 0.0541 | 0.3 |
| 52 | 1.90 | 10.0 | 0.167 | 0.0568 | 0.3 |
| 53 | 1.93 | 10.0 | 0.158 | 0.0619 | 0.3 |
| 54 | 1.96 | 10.0 | 0.195 | 0.0696 | 0.3 |
| 55 | 2.33 | 9.9 | 0.109 | 0.1667 | 0.0 |
| 56 | 2.53 | 9.9 | 0.208 | 0.1763 | 0.1 |
| 57 | 2.61 | 9.9 | 0.203 | 0.1557 | 0.2 |
| 58 | 2.69 | 9.9 | 0.347 | 0.1474 | 0.5 |
| 59 | 2.75 | 9.9 | 0.308 | 0.1378 | 0.4 |
| 60 | 2.83 | 9.9 | 0.318 | 0.1333 | 0.5 |
| 61 | 2.93 | 9.9 | 0.172 | 0.1158 | 0.2 |
| 62 | 2.98 | 9.9 | 0.179 | 0.1141 | 0.2 |
| 63 | 3.01 | 9.9 | 0.152 | 0.1054 | 0.1 |
| 64 | 3.04 | 9.9 | 0.170 | 0.1038 | 0.2 |
| 65 | 3.09 | 9.9 | 0.164 | 0.1095 | 0.2 |
| 66 | 3.14 | 9.8 | 0.157 | 0.1083 | 0.2 |
| 67 | 3.18 | 9.8 | 0.160 | 0.0980 | 0.2 |
| 68 | 3.22 | 9.8 | 0.141 | 0.0900 | 0.1 |
| 69 | 3.25 | 9.8 | 0.126 | 0.0911 | 0.1 |
| 70 | 3.29 | 9.8 | 0.111 | 0.0870 | 0.1 |
| 71 | 3.31 | 9.8 | 0.110 | 0.0866 | 0.1 |
| 72 | 3.35 | 9.8 | 0.099 | 0.0872 | 0.1 |
| 73 | 3.38 | 9.8 | 0.127 | 0.0858 | 0.1 |
| 74 | 3.41 | 9.8 | 0.132 | 0.0855 | 0.1 |
| 75 | 3.44 | 9.8 | 0.123 | 0.0894 | 0.1 |
| 76 | 3.47 | 9.8 | 0.091 | 0.0869 | 0.1 |
| 77 | 3.50 | 9.8 | 0.090 | 0.0929 | 0.1 |
| 78 | 3.53 | 9.8 | 0.073 | 0.0931 | 0.0 |
| 79 | 3.55 | 9.8 | 0.059 | 0.0960 | 0.0 |
| 80 | 3.57 | 9.8 | 0.062 | 0.1099 | 0.0 |
| 81 | 3.60 | 9.8 | 0.063 | 0.1128 | 0.0 |
| 82 | 3.62 | 9.8 | 0.070 | 0.1131 | 0.0 |
| 83 | 3.64 | 9.8 | 0.074 | 0.1119 | 0.0 |
| 84 | 3.66 | 9.8 | 0.053 | 0.1218 | 0.0 |
| 85 | 3.69 | 9.8 | 0.088 | 0.0995 | 0.0 |
| 86 | 3.72 | 9.8 | 0.083 | 0.0903 | 0.0 |
| 87 | 3.75 | 9.8 | 0.078 | 0.1061 | 0.0 |
| 88 | 3.77 | 9.8 | 0.049 | 0.1097 | 0.0 |
| 89 | 3.82 | 9.8 | 0.051 | 0.0913 | 0.0 |
| 90 | 3.84 | 9.7 | 0.047 | 0.0942 | 0.0 |
| 91 | 3.90 | 9.7 | 0.090 | 0.1037 | 0.0 |
| 92 | 3.93 | 9.7 | 0.074 | 0.0985 | 0.0 |
| 93 | 3.96 | 9.7 | 0.111 | 0.1209 | 0.1 |
| 94 | 4.02 | 9.7 | 0.048 | 0.0912 | 0.0 |
| 95 | 4.04 | 9.7 | 0.067 | 0.0893 | 0.0 |
| 96 | 4.06 | 9.7 | 0.102 | 0.0928 | 0.1 |
| 97 | 4.09 | 9.7 | 0.084 | 0.0975 | 0.0 |
| 98 | 4.12 | 9.7 | 0.058 | 0.1166 | 0.0 |
| 99 | 4.15 | 9.7 | 0.078 | 0.1020 | 0.0 |
| 100 | 4.18 | 9.7 | 0.049 | 0.1145 | 0.0 |
| 101 | 4.21 | 9.7 | 0.048 | 0.1561 | 0.0 |
| 102 | 4.27 | 9.7 | 0.066 | 0.1417 | 0.0 |
| 103 | 4.34 | 9.7 | 0.068 | 0.2245 | 0.0 |
| 104 | 4.37 | 9.7 | 0.064 | 0.2564 | 0.0 |
| 105 | 4.44 | 9.6 | 0.021 | 0.3468 | 0.0 |
| 106 | 4.86 | 9.6 | 0.041 | 0.2230 | 0.0 |
| 107 | 5.09 | 9.5 | 0.031 | 0.1323 | 0.0 |
| 108 | 5.17 | 9.5 | 0.085 | 0.1509 | 0.1 |
| 109 | 5.20 | 9.5 | 0.105 | 0.1198 | 0.1 |
| 110 | 5.22 | 9.5 | 0.107 | 0.1119 | 0.1 |
| 111 | 5.24 | 9.5 | 0.101 | 0.1038 | 0.1 |
| 112 | 5.27 | 9.5 | 0.080 | 0.1190 | 0.1 |
| 113 | 5.30 | 9.5 | 0.112 | 0.0802 | 0.1 |
| 114 | 5.33 | 9.5 | 0.128 | 0.0777 | 0.1 |
| 115 | 5.37 | 9.5 | 0.127 | 0.0797 | 0.1 |
| 116 | 5.40 | 9.5 | 0.122 | 0.0877 | 0.1 |
| 117 | 5.44 | 9.4 | 0.120 | 0.0785 | 0.1 |
| 118 | 5.47 | 9.4 | 0.101 | 0.0894 | 0.1 |
| 119 | 5.52 | 9.4 | 0.108 | 0.1081 | 0.1 |
| 120 | 5.56 | 9.4 | 0.159 | 0.0940 | 0.2 |
| 121 | 5.61 | 9.4 | 0.139 | 0.1031 | 0.1 |
| 122 | 5.65 | 9.4 | 0.158 | 0.1004 | 0.2 |
| 123 | 5.68 | 9.4 | 0.163 | 0.0924 | 0.2 |
| 124 | 5.73 | 9.4 | 0.182 | 0.0989 | 0.2 |
| 125 | 5.81 | 9.4 | 0.226 | 0.1097 | 0.3 |
| 126 | 5.90 | 9.3 | 0.344 | 0.1263 | 0.6 |

The heat capacity comes to 1.24 MJ/(m³ K), and the last column to 0.327 W/(m K). The mean mode moves at 0.15 km/s and has a width of 0.076 THz, against a mean spacing between branches of 6.00/126 = 0.048 THz. Weighted by the particle conductivity, the median speed is 1.22 km/s, the median lifetime 27 ps and the median mean free path 36 nm.

#### The conductivity

Conductivities are in W/(m K). x, y and z are the Cartesian axes in which the conventional cell's unit vectors are a = (1.000, 0.000, 0.000), b = (0.157, 0.988, 0.000), c = (0.425, 0.074, 0.902).

| T (K) | xx | yy | zz | yz | xz | xy | Mean as particles | Mean between branches | Mean in total | Width ÷ frequency, capped at 100%, mean by heat capacity |
| --- | --- | --- | --- | --- | --- | --- | --- | --- | --- | --- |
| 50 | 2.462 | 2.399 | 2.964 | −0.566 | −0.008 | 0.182 | 2.582 | 0.026 | 2.608 | 0.3% |
| 100 | 1.074 | 1.038 | 1.253 | −0.223 | −0.003 | 0.080 | 1.061 | 0.060 | 1.121 | 0.7% |
| 150 | 0.728 | 0.700 | 0.833 | −0.141 | −0.003 | 0.055 | 0.674 | 0.079 | 0.754 | 1.1% |
| 200 | 0.572 | 0.549 | 0.645 | −0.104 | −0.002 | 0.043 | 0.497 | 0.091 | 0.588 | 1.5% |
| 300 | 0.425 | 0.406 | 0.469 | −0.070 | −0.002 | 0.031 | 0.327 | 0.106 | 0.433 | 2.3% |
| 400 | 0.356 | 0.339 | 0.384 | −0.053 | −0.002 | 0.025 | 0.245 | 0.115 | 0.360 | 3.1% |
| 500 | 0.315 | 0.300 | 0.335 | −0.043 | −0.001 | 0.022 | 0.196 | 0.121 | 0.317 | 3.8% |
| 600 | 0.288 | 0.274 | 0.304 | −0.036 | −0.001 | 0.019 | 0.163 | 0.126 | 0.289 | 4.6% |
| 750 | 0.262 | 0.250 | 0.273 | −0.030 | −0.001 | 0.016 | 0.130 | 0.131 | 0.262 | 5.7% |
| 900 | 0.245 | 0.235 | 0.253 | −0.025 | −0.001 | 0.014 | 0.109 | 0.136 | 0.244 | 6.9% |

At 300 K the principal values are 0.352, 0.430 and 0.518, and the terms between branches give 24% of the mean. From 300 to 600 K the mean goes as T to the power −0.59, where particles with a classical heat capacity would give −1. The value at 50 K hangs on few modes, and is the least sure.

With the heat capacity C, the mean conductivity gives the diffusivity κ/C, which sets how fast a change of temperature spreads, and the effusivity √(κC), which sets how much heat a surface takes up.

| T (K) | κ (W/(m K)) | C (MJ/(m³ K)) | Diffusivity (mm²/s) | Effusivity (W √s/(m² K)) |
| --- | --- | --- | --- | --- |
| 100 | 1.12 | 1.05 | 1.06 | 1090 |
| 300 | 0.433 | 1.24 | 0.350 | 730 |
| 600 | 0.289 | 1.26 | 0.229 | 600 |

#### Which phonons carry it

| Frequency (THz) | Particle conductivity at 300 K (mW/(m K)) |
| --- | --- |
| 0.00 to 0.30 | 54.3 |
| 0.30 to 0.60 | 187.1 |
| 0.60 to 0.90 | 49.6 |
| 0.90 to 1.20 | 14.8 |
| 1.20 to 1.50 | 7.4 |
| 1.50 to 1.80 | 4.9 |
| 1.80 to 2.10 | 1.9 |
| 2.10 to 2.40 | 0.0 |
| 2.40 to 2.70 | 0.6 |
| 2.70 to 3.00 | 1.5 |
| 3.00 to 3.30 | 1.2 |
| 3.30 to 3.60 | 0.7 |
| 3.60 to 3.90 | 0.3 |
| 3.90 to 4.20 | 0.4 |
| 4.20 to 4.50 | 0.1 |
| 4.50 to 4.80 | 0.0 |
| 4.80 to 5.10 | 0.0 |
| 5.10 to 5.40 | 0.7 |
| 5.40 to 5.70 | 1.0 |
| 5.70 to 6.00 | 1.1 |

| Mean free path up to (nm) | Share of the particle conductivity |
| --- | --- |
| 0.24 | 0.6% |
| 0.48 | 1.9% |
| 0.96 | 4.1% |
| 1.9 | 7.8% |
| 3.9 | 13.5% |
| 7.7 | 18.3% |
| 15 | 26.7% |
| 31 | 44.4% |
| 62 | 71.8% |

Walls a distance L apart add a rate of about v/L to each mode. This is the mean conductivity with them, taking the terms between branches as unchanged, beside that of an isotopically pure crystal.

| T (K) | Large crystal | L = 10 nm | L = 30 nm | L = 100 nm | L = 1,000 nm | No isotopes |
| --- | --- | --- | --- | --- | --- | --- |
| 100 | 1.12 | 0.237 | 0.378 | 0.602 | 0.998 | 1.13 |
| 300 | 0.433 | 0.211 | 0.275 | 0.348 | 0.421 | 0.436 |
| 600 | 0.289 | 0.198 | 0.232 | 0.263 | 0.285 | 0.289 |

#### Convergence

At 300 K, as means over directions in W/(m K):

| Run | Wave vectors | Range of the constants (Å) | As particles | Between branches | Total |
| --- | --- | --- | --- | --- | --- |
| Main | 100 | 6.96 | 0.327 | 0.106 | 0.433 |
| Coarser mesh | 48 | 6.96 | 0.288 | 0.106 | 0.394 |
| Coarser mesh and shorter range | 48 | 5.67 | 0.257 | 0.108 | 0.365 |

The bar below also uses the test against r²SCAN+rVV10 that was made for the thermal expansion, in which the potential's harmonic forces were 1.02 times DFT's, and its anharmonic ones 1.04 times.

The runs' differences give an error bar on the mean at 300 K. Where the finer mesh gives more, what a mesh misses is taken to go as its spacing. The particle part goes as the harmonic constants to the power 3.5, over the square of the cubic ones, and the coherence roughly as the root of the harmonic ones. Scaling each set to match DFT's forces gives the last two rows.

| Source | Arithmetic | Change (W/(m K)) |
| --- | --- | --- |
| Mesh, carried on to an endless one | (0.433 − 0.394)/(∛(100/48) − 1) | 0.141 |
| Range of the constants | 0.365 − 0.394 | −0.029 |
| The potential against DFT, in the particle part | 0.327 × (1.04²/1.02^3.5 − 1) | 0.003 |
| The potential against DFT, in the coherence | 0.106 × (1/√1.02 − 1) | −0.001 |

The root of the sum of their squares is 0.144 W/(m K).

A finite mesh misses the longest sound waves, and relaxation times treat collisions that keep the crystal momentum as if they resisted the flow. Both tend to make the value too low, and leaving out four-phonon scattering and defects makes it too high.

### Ordering F3-516

The structure (42 atoms in the primitive cell) is at rest in the potential, and its harmonic constants come from a supercell of 252 atoms.

#### How anharmonic it is

Six supercells were drawn at each temperature from the harmonic phonons' own distribution of displacements, with zero-point motion and without modes under 0.3 THz. The measure is the rms of the force that the harmonic constants miss, over the rms of the whole force. Perturbation theory is taken here to be rough where that passes 0.4.

| T (K) | All atoms | Zn | Ag | Cu | Na | I |
| --- | --- | --- | --- | --- | --- | --- |
| 100 | 0.251 | 0.202 | 0.342 | 0.370 | 0.271 | 0.225 |
| 300 | 0.370 | 0.315 | 0.443 | 0.498 | 0.447 | 0.345 |
| 600 | 0.527 | 0.428 | 0.653 | 0.626 | 0.481 | 0.490 |

#### Third-order force constants

Each atom of the primitive cell was moved by ±0.03 Å along each axis, together with each atom within 6.91 Å of it, in a supercell of 126 atoms. That took 62,352 supercells. From the force F on a third atom, Φ = −[F(+,+) − F(+,−) − F(−,+) + F(−,−)]/(4h²), where h is the step. The constants were kept for the 35,778 ordered sets of three atoms, the first in the primitive cell, that all lie within that range of one another. They should not depend on the order of the three, and averaging over the orders changed them by 0.63%. They should also sum to zero over any one atom, since moving the whole crystal costs nothing. The cut-off breaks that rule slightly, and restoring it changed them by 0.57%.

#### Widths

A mode decays into two others, or merges with one, at a rate given by the golden rule, and its width is that rate over 2π. The sum runs over a mesh of 100 wave vectors, of which 51 are distinct, with tetrahedra for the conservation of energy. Natural isotopes add a width that doesn't depend on temperature. Widths here are full widths in THz, and a lifetime is τ = 1/(2π × width). These are the optical modes at Γ. The rule fails for a mode that is wider than its frequency, and overstates the isotopes' width in a flat branch. No separate long-range electric term is added to the phonons, so the splitting of longitudinal from transverse optical modes is missing at Γ and rough near it.

| Mode | THz | Width at 100 K | 300 K | 600 K | From isotopes | Lifetime at 300 K (ps) |
| --- | --- | --- | --- | --- | --- | --- |
| 4 | 0.68 | 0.0040 | 0.0134 | 0.0271 | 0.0000 | 11.9 |
| 5 | 0.70 | 0.0054 | 0.0180 | 0.0365 | 0.0000 | 8.83 |
| 6 | 0.74 | 0.0046 | 0.0149 | 0.0300 | 0.0000 | 10.7 |
| 7 | 0.78 | 0.0044 | 0.0142 | 0.0287 | 0.0000 | 11.2 |
| 8 | 0.80 | 0.0043 | 0.0140 | 0.0283 | 0.0000 | 11.3 |
| 9 | 0.83 | 0.0055 | 0.0184 | 0.0372 | 0.0000 | 8.64 |
| 10 | 0.83 | 0.0049 | 0.0161 | 0.0326 | 0.0000 | 9.85 |
| 11 | 0.84 | 0.0050 | 0.0163 | 0.0329 | 0.0000 | 9.74 |
| 12 | 0.90 | 0.0066 | 0.0214 | 0.0431 | 0.0000 | 7.43 |
| 13 | 0.93 | 0.0052 | 0.0166 | 0.0335 | 0.0001 | 9.53 |
| 14 | 0.93 | 0.0046 | 0.0150 | 0.0303 | 0.0000 | 10.6 |
| 15 | 0.97 | 0.0049 | 0.0157 | 0.0315 | 0.0000 | 10.1 |
| 16 | 0.97 | 0.0043 | 0.0141 | 0.0283 | 0.0000 | 11.3 |
| 17 | 1.00 | 0.0051 | 0.0165 | 0.0333 | 0.0001 | 9.59 |
| 18 | 1.02 | 0.0049 | 0.0161 | 0.0324 | 0.0000 | 9.88 |
| 19 | 1.05 | 0.0037 | 0.0119 | 0.0239 | 0.0001 | 13.3 |
| 20 | 1.08 | 0.0044 | 0.0143 | 0.0287 | 0.0001 | 11.1 |
| 21 | 1.10 | 0.0073 | 0.0234 | 0.0470 | 0.0000 | 6.80 |
| 22 | 1.14 | 0.0049 | 0.0156 | 0.0314 | 0.0000 | 10.2 |
| 23 | 1.16 | 0.0037 | 0.0119 | 0.0239 | 0.0001 | 13.3 |
| 24 | 1.18 | 0.0048 | 0.0155 | 0.0313 | 0.0001 | 10.2 |
| 25 | 1.19 | 0.0046 | 0.0151 | 0.0306 | 0.0001 | 10.5 |
| 26 | 1.22 | 0.0047 | 0.0151 | 0.0304 | 0.0001 | 10.5 |
| 27 | 1.24 | 0.0051 | 0.0164 | 0.0331 | 0.0001 | 9.64 |
| 28 | 1.28 | 0.0050 | 0.0160 | 0.0321 | 0.0001 | 9.91 |
| 29 | 1.34 | 0.0048 | 0.0153 | 0.0309 | 0.0001 | 10.3 |
| 30 | 1.37 | 0.0061 | 0.0197 | 0.0397 | 0.0001 | 8.06 |
| 31 | 1.39 | 0.0050 | 0.0164 | 0.0330 | 0.0001 | 9.66 |
| 32 | 1.43 | 0.0058 | 0.0187 | 0.0377 | 0.0001 | 8.44 |
| 33 | 1.46 | 0.0079 | 0.0253 | 0.0510 | 0.0001 | 6.25 |
| 34 | 1.47 | 0.0070 | 0.0224 | 0.0452 | 0.0001 | 7.06 |
| 35 | 1.52 | 0.0107 | 0.0340 | 0.0684 | 0.0001 | 4.67 |
| 36 | 1.52 | 0.0065 | 0.0210 | 0.0422 | 0.0001 | 7.55 |
| 37 | 1.55 | 0.0077 | 0.0247 | 0.0497 | 0.0002 | 6.38 |
| 38 | 1.57 | 0.0076 | 0.0243 | 0.0490 | 0.0002 | 6.50 |
| 39 | 1.61 | 0.0129 | 0.0413 | 0.0831 | 0.0002 | 3.84 |
| 40 | 1.64 | 0.0117 | 0.0373 | 0.0751 | 0.0001 | 4.25 |
| 41 | 1.65 | 0.0119 | 0.0384 | 0.0774 | 0.0002 | 4.12 |
| 42 | 1.66 | 0.0113 | 0.0354 | 0.0711 | 0.0002 | 4.48 |
| 43 | 1.68 | 0.0130 | 0.0416 | 0.0838 | 0.0003 | 3.80 |
| 44 | 1.70 | 0.0137 | 0.0434 | 0.0872 | 0.0002 | 3.65 |
| 45 | 1.71 | 0.0133 | 0.0422 | 0.0849 | 0.0003 | 3.75 |
| 46 | 1.75 | 0.0176 | 0.0564 | 0.1135 | 0.0002 | 2.82 |
| 47 | 1.78 | 0.0136 | 0.0431 | 0.0866 | 0.0002 | 3.67 |
| 48 | 1.80 | 0.0153 | 0.0482 | 0.0970 | 0.0003 | 3.28 |
| 49 | 1.85 | 0.0156 | 0.0492 | 0.0989 | 0.0002 | 3.22 |
| 50 | 1.86 | 0.0178 | 0.0562 | 0.1130 | 0.0004 | 2.81 |
| 51 | 1.91 | 0.0185 | 0.0586 | 0.1179 | 0.0004 | 2.70 |
| 52 | 1.96 | 0.0234 | 0.0727 | 0.1460 | 0.0002 | 2.18 |
| 53 | 2.00 | 0.0258 | 0.0804 | 0.1615 | 0.0001 | 1.98 |
| 54 | 2.04 | 0.0306 | 0.0951 | 0.1908 | 0.0000 | 1.67 |
| 55 | 2.38 | 0.0597 | 0.1818 | 0.3642 | 0.0000 | 0.875 |
| 56 | 2.51 | 0.0621 | 0.1922 | 0.3856 | 0.0000 | 0.828 |
| 57 | 2.66 | 0.0507 | 0.1581 | 0.3176 | 0.0000 | 1.01 |
| 58 | 2.76 | 0.0409 | 0.1269 | 0.2548 | 0.0000 | 1.25 |
| 59 | 2.88 | 0.0368 | 0.1134 | 0.2275 | 0.0000 | 1.40 |
| 60 | 2.88 | 0.0404 | 0.1248 | 0.2504 | 0.0000 | 1.27 |
| 61 | 2.92 | 0.0443 | 0.1367 | 0.2742 | 0.0000 | 1.16 |
| 62 | 2.96 | 0.0313 | 0.0961 | 0.1927 | 0.0001 | 1.66 |
| 63 | 2.98 | 0.0384 | 0.1179 | 0.2364 | 0.0001 | 1.35 |
| 64 | 3.02 | 0.0384 | 0.1188 | 0.2384 | 0.0001 | 1.34 |
| 65 | 3.13 | 0.0327 | 0.1004 | 0.2013 | 0.0001 | 1.58 |
| 66 | 3.15 | 0.0332 | 0.1011 | 0.2025 | 0.0005 | 1.57 |
| 67 | 3.21 | 0.0436 | 0.1321 | 0.2646 | 0.0001 | 1.20 |
| 68 | 3.28 | 0.0393 | 0.1187 | 0.2376 | 0.0005 | 1.34 |
| 69 | 3.31 | 0.0296 | 0.0892 | 0.1785 | 0.0009 | 1.77 |
| 70 | 3.33 | 0.0278 | 0.0834 | 0.1668 | 0.0007 | 1.89 |
| 71 | 3.34 | 0.0289 | 0.0869 | 0.1739 | 0.0004 | 1.82 |
| 72 | 3.36 | 0.0302 | 0.0899 | 0.1797 | 0.0005 | 1.76 |
| 73 | 3.36 | 0.0394 | 0.1173 | 0.2344 | 0.0008 | 1.35 |
| 74 | 3.41 | 0.0311 | 0.0921 | 0.1839 | 0.0008 | 1.71 |
| 75 | 3.44 | 0.0338 | 0.1005 | 0.2008 | 0.0005 | 1.58 |
| 76 | 3.50 | 0.0340 | 0.1000 | 0.1996 | 0.0005 | 1.58 |
| 77 | 3.53 | 0.0321 | 0.0941 | 0.1878 | 0.0010 | 1.67 |
| 78 | 3.53 | 0.0303 | 0.0894 | 0.1785 | 0.0030 | 1.72 |
| 79 | 3.55 | 0.0328 | 0.0957 | 0.1909 | 0.0001 | 1.66 |
| 80 | 3.58 | 0.0301 | 0.0888 | 0.1773 | 0.0044 | 1.71 |
| 81 | 3.60 | 0.0436 | 0.1269 | 0.2530 | 0.0005 | 1.25 |
| 82 | 3.60 | 0.0328 | 0.0959 | 0.1913 | 0.0008 | 1.64 |
| 83 | 3.64 | 0.0322 | 0.0938 | 0.1871 | 0.0055 | 1.60 |
| 84 | 3.65 | 0.0280 | 0.0819 | 0.1635 | 0.0021 | 1.89 |
| 85 | 3.70 | 0.0281 | 0.0820 | 0.1635 | 0.0000 | 1.94 |
| 86 | 3.73 | 0.0282 | 0.0824 | 0.1645 | 0.0018 | 1.89 |
| 87 | 3.77 | 0.0321 | 0.0933 | 0.1860 | 0.0037 | 1.64 |
| 88 | 3.79 | 0.0274 | 0.0804 | 0.1606 | 0.0026 | 1.92 |
| 89 | 3.81 | 0.0377 | 0.1096 | 0.2185 | 0.0028 | 1.42 |
| 90 | 3.84 | 0.0371 | 0.1080 | 0.2153 | 0.0016 | 1.45 |
| 91 | 3.87 | 0.0262 | 0.0774 | 0.1547 | 0.0035 | 1.97 |
| 92 | 3.89 | 0.0349 | 0.1025 | 0.2046 | 0.0015 | 1.53 |
| 93 | 3.90 | 0.0230 | 0.0682 | 0.1362 | 0.0026 | 2.25 |
| 94 | 3.95 | 0.0460 | 0.1346 | 0.2685 | 0.0013 | 1.17 |
| 95 | 3.96 | 0.0393 | 0.1151 | 0.2296 | 0.0003 | 1.38 |
| 96 | 4.01 | 0.0320 | 0.0935 | 0.1865 | 0.0099 | 1.54 |
| 97 | 4.04 | 0.0338 | 0.0980 | 0.1955 | 0.0333 | 1.21 |
| 98 | 4.08 | 0.0291 | 0.0847 | 0.1688 | 0.0355 | 1.32 |
| 99 | 4.10 | 0.0279 | 0.0812 | 0.1620 | 0.0000 | 1.96 |
| 100 | 4.14 | 0.0341 | 0.0984 | 0.1960 | 0.0175 | 1.37 |
| 101 | 4.15 | 0.0350 | 0.1017 | 0.2028 | 0.0156 | 1.36 |
| 102 | 4.15 | 0.0334 | 0.0970 | 0.1933 | 0.0165 | 1.40 |
| 103 | 4.22 | 0.0389 | 0.1125 | 0.2243 | 0.0140 | 1.26 |
| 104 | 4.25 | 0.0365 | 0.1054 | 0.2100 | 0.0822 | 0.848 |
| 105 | 4.31 | 0.0401 | 0.1160 | 0.2312 | 0.0000 | 1.37 |
| 106 | 5.04 | 0.0259 | 0.0773 | 0.1547 | 0.0000 | 2.06 |
| 107 | 5.09 | 0.0901 | 0.2826 | 0.5679 | 0.0102 | 0.544 |
| 108 | 5.13 | 0.0165 | 0.0472 | 0.0940 | 0.1051 | 1.04 |
| 109 | 5.15 | 0.0189 | 0.0546 | 0.1089 | 0.0555 | 1.45 |
| 110 | 5.21 | 0.0299 | 0.0903 | 0.1808 | 0.0390 | 1.23 |
| 111 | 5.23 | 0.0166 | 0.0478 | 0.0952 | 0.0361 | 1.90 |
| 112 | 5.26 | 0.0189 | 0.0549 | 0.1095 | 0.1087 | 0.973 |
| 113 | 5.27 | 0.0219 | 0.0635 | 0.1267 | 0.0490 | 1.41 |
| 114 | 5.33 | 0.0188 | 0.0545 | 0.1086 | 0.0665 | 1.32 |
| 115 | 5.34 | 0.0147 | 0.0411 | 0.0817 | 0.0528 | 1.69 |
| 116 | 5.37 | 0.0135 | 0.0376 | 0.0746 | 0.0488 | 1.84 |
| 117 | 5.40 | 0.0146 | 0.0405 | 0.0804 | 0.0359 | 2.08 |
| 118 | 5.43 | 0.0197 | 0.0573 | 0.1142 | 0.0220 | 2.01 |
| 119 | 5.51 | 0.0192 | 0.0537 | 0.1067 | 0.1099 | 0.973 |
| 120 | 5.54 | 0.0193 | 0.0542 | 0.1076 | 0.0705 | 1.28 |
| 121 | 5.56 | 0.0174 | 0.0483 | 0.0958 | 0.0282 | 2.08 |
| 122 | 5.59 | 0.0226 | 0.0637 | 0.1267 | 0.0326 | 1.65 |
| 123 | 5.66 | 0.0246 | 0.0695 | 0.1380 | 0.0091 | 2.03 |
| 124 | 5.76 | 0.0356 | 0.1008 | 0.2004 | 0.0630 | 0.972 |
| 125 | 5.80 | 0.0434 | 0.1226 | 0.2436 | 0.0016 | 1.28 |
| 126 | 5.87 | 0.0980 | 0.2768 | 0.5501 | 0.0000 | 0.575 |

Over the whole mesh at 300 K, with the branches numbered by frequency and the means weighted by heat capacity:

| Branch | Mean THz | Heat capacity (kJ/(m³ K)) | Mean speed (km/s) | Mean width (THz) | Particle conductivity (mW/(m K)) |
| --- | --- | --- | --- | --- | --- |
| 1 | 0.44 | 10.0 | 0.882 | 0.0088 | 92.5 |
| 2 | 0.51 | 10.0 | 0.864 | 0.0086 | 93.2 |
| 3 | 0.62 | 10.0 | 0.683 | 0.0114 | 59.2 |
| 4 | 0.68 | 10.1 | 0.437 | 0.0127 | 11.1 |
| 5 | 0.73 | 10.1 | 0.299 | 0.0145 | 4.6 |
| 6 | 0.76 | 10.1 | 0.256 | 0.0146 | 3.2 |
| 7 | 0.79 | 10.1 | 0.241 | 0.0146 | 3.0 |
| 8 | 0.82 | 10.1 | 0.253 | 0.0147 | 3.0 |
| 9 | 0.84 | 10.1 | 0.211 | 0.0148 | 2.0 |
| 10 | 0.87 | 10.1 | 0.189 | 0.0151 | 1.7 |
| 11 | 0.89 | 10.1 | 0.208 | 0.0154 | 2.0 |
| 12 | 0.92 | 10.1 | 0.192 | 0.0156 | 1.6 |
| 13 | 0.94 | 10.1 | 0.161 | 0.0152 | 1.1 |
| 14 | 0.96 | 10.1 | 0.166 | 0.0156 | 1.1 |
| 15 | 0.98 | 10.1 | 0.149 | 0.0160 | 0.9 |
| 16 | 1.01 | 10.1 | 0.135 | 0.0154 | 0.8 |
| 17 | 1.03 | 10.0 | 0.141 | 0.0153 | 0.9 |
| 18 | 1.05 | 10.0 | 0.165 | 0.0151 | 1.3 |
| 19 | 1.08 | 10.0 | 0.157 | 0.0151 | 1.0 |
| 20 | 1.10 | 10.0 | 0.145 | 0.0151 | 1.0 |
| 21 | 1.12 | 10.0 | 0.147 | 0.0152 | 0.9 |
| 22 | 1.15 | 10.0 | 0.140 | 0.0152 | 0.9 |
| 23 | 1.17 | 10.0 | 0.167 | 0.0158 | 1.3 |
| 24 | 1.20 | 10.0 | 0.152 | 0.0163 | 1.0 |
| 25 | 1.21 | 10.0 | 0.157 | 0.0164 | 1.0 |
| 26 | 1.24 | 10.0 | 0.160 | 0.0168 | 1.0 |
| 27 | 1.26 | 10.0 | 0.161 | 0.0171 | 1.0 |
| 28 | 1.29 | 10.0 | 0.174 | 0.0164 | 1.2 |
| 29 | 1.32 | 10.0 | 0.167 | 0.0166 | 1.1 |
| 30 | 1.35 | 10.0 | 0.164 | 0.0174 | 1.1 |
| 31 | 1.38 | 10.0 | 0.174 | 0.0173 | 1.4 |
| 32 | 1.40 | 10.0 | 0.143 | 0.0188 | 0.8 |
| 33 | 1.43 | 10.0 | 0.186 | 0.0211 | 1.1 |
| 34 | 1.45 | 10.0 | 0.177 | 0.0214 | 1.0 |
| 35 | 1.48 | 10.0 | 0.166 | 0.0236 | 0.9 |
| 36 | 1.50 | 10.0 | 0.193 | 0.0240 | 1.0 |
| 37 | 1.52 | 10.0 | 0.180 | 0.0251 | 0.8 |
| 38 | 1.55 | 10.0 | 0.158 | 0.0274 | 0.6 |
| 39 | 1.57 | 10.0 | 0.186 | 0.0293 | 0.8 |
| 40 | 1.60 | 10.0 | 0.168 | 0.0320 | 0.6 |
| 41 | 1.62 | 10.0 | 0.141 | 0.0352 | 0.4 |
| 42 | 1.65 | 10.0 | 0.159 | 0.0371 | 0.5 |
| 43 | 1.67 | 10.0 | 0.156 | 0.0402 | 0.4 |
| 44 | 1.69 | 10.0 | 0.124 | 0.0417 | 0.2 |
| 45 | 1.71 | 10.0 | 0.114 | 0.0427 | 0.2 |
| 46 | 1.74 | 10.0 | 0.099 | 0.0468 | 0.1 |
| 47 | 1.76 | 10.0 | 0.114 | 0.0491 | 0.2 |
| 48 | 1.78 | 10.0 | 0.109 | 0.0508 | 0.2 |
| 49 | 1.81 | 10.0 | 0.156 | 0.0502 | 0.3 |
| 50 | 1.84 | 10.0 | 0.157 | 0.0558 | 0.3 |
| 51 | 1.88 | 10.0 | 0.182 | 0.0609 | 0.4 |
| 52 | 1.92 | 10.0 | 0.182 | 0.0646 | 0.3 |
| 53 | 1.95 | 10.0 | 0.192 | 0.0740 | 0.3 |
| 54 | 1.99 | 10.0 | 0.189 | 0.0824 | 0.3 |
| 55 | 2.40 | 9.9 | 0.086 | 0.1799 | 0.0 |
| 56 | 2.55 | 9.9 | 0.164 | 0.1738 | 0.1 |
| 57 | 2.63 | 9.9 | 0.197 | 0.1626 | 0.1 |
| 58 | 2.71 | 9.9 | 0.337 | 0.1476 | 0.5 |
| 59 | 2.78 | 9.9 | 0.276 | 0.1460 | 0.3 |
| 60 | 2.85 | 9.9 | 0.235 | 0.1395 | 0.2 |
| 61 | 2.95 | 9.9 | 0.138 | 0.1202 | 0.1 |
| 62 | 2.98 | 9.9 | 0.187 | 0.1142 | 0.2 |
| 63 | 3.03 | 9.9 | 0.172 | 0.1112 | 0.2 |
| 64 | 3.06 | 9.9 | 0.208 | 0.1046 | 0.3 |
| 65 | 3.11 | 9.9 | 0.173 | 0.1051 | 0.2 |
| 66 | 3.16 | 9.9 | 0.199 | 0.0994 | 0.2 |
| 67 | 3.22 | 9.9 | 0.148 | 0.1091 | 0.1 |
| 68 | 3.28 | 9.8 | 0.138 | 0.1001 | 0.1 |
| 69 | 3.31 | 9.8 | 0.090 | 0.0997 | 0.1 |
| 70 | 3.34 | 9.8 | 0.099 | 0.0961 | 0.1 |
| 71 | 3.36 | 9.8 | 0.098 | 0.0901 | 0.1 |
| 72 | 3.38 | 9.8 | 0.102 | 0.0942 | 0.1 |
| 73 | 3.40 | 9.8 | 0.109 | 0.0938 | 0.1 |
| 74 | 3.43 | 9.8 | 0.104 | 0.0943 | 0.1 |
| 75 | 3.46 | 9.8 | 0.074 | 0.0972 | 0.0 |
| 76 | 3.48 | 9.8 | 0.067 | 0.0954 | 0.0 |
| 77 | 3.51 | 9.8 | 0.094 | 0.0933 | 0.1 |
| 78 | 3.53 | 9.8 | 0.078 | 0.0995 | 0.0 |
| 79 | 3.56 | 9.8 | 0.096 | 0.0985 | 0.1 |
| 80 | 3.58 | 9.8 | 0.088 | 0.0959 | 0.1 |
| 81 | 3.61 | 9.8 | 0.065 | 0.1026 | 0.0 |
| 82 | 3.62 | 9.8 | 0.084 | 0.0977 | 0.0 |
| 83 | 3.65 | 9.8 | 0.070 | 0.0925 | 0.0 |
| 84 | 3.67 | 9.8 | 0.092 | 0.0888 | 0.1 |
| 85 | 3.72 | 9.8 | 0.091 | 0.0888 | 0.1 |
| 86 | 3.75 | 9.8 | 0.097 | 0.0896 | 0.1 |
| 87 | 3.77 | 9.8 | 0.068 | 0.0964 | 0.0 |
| 88 | 3.80 | 9.8 | 0.098 | 0.0917 | 0.1 |
| 89 | 3.82 | 9.8 | 0.075 | 0.0987 | 0.0 |
| 90 | 3.84 | 9.8 | 0.083 | 0.1057 | 0.0 |
| 91 | 3.87 | 9.8 | 0.070 | 0.0991 | 0.0 |
| 92 | 3.89 | 9.8 | 0.071 | 0.0909 | 0.0 |
| 93 | 3.92 | 9.7 | 0.099 | 0.1047 | 0.1 |
| 94 | 3.94 | 9.7 | 0.071 | 0.1217 | 0.0 |
| 95 | 3.97 | 9.7 | 0.082 | 0.1022 | 0.0 |
| 96 | 4.01 | 9.7 | 0.076 | 0.0989 | 0.0 |
| 97 | 4.04 | 9.7 | 0.056 | 0.1126 | 0.0 |
| 98 | 4.09 | 9.7 | 0.043 | 0.1058 | 0.0 |
| 99 | 4.12 | 9.7 | 0.055 | 0.1004 | 0.0 |
| 100 | 4.14 | 9.7 | 0.043 | 0.1137 | 0.0 |
| 101 | 4.15 | 9.7 | 0.040 | 0.1162 | 0.0 |
| 102 | 4.16 | 9.7 | 0.045 | 0.1207 | 0.0 |
| 103 | 4.22 | 9.7 | 0.021 | 0.1589 | 0.0 |
| 104 | 4.26 | 9.7 | 0.026 | 0.1948 | 0.0 |
| 105 | 4.30 | 9.7 | 0.018 | 0.2093 | 0.0 |
| 106 | 5.05 | 9.5 | 0.068 | 0.2577 | 0.0 |
| 107 | 5.10 | 9.5 | 0.060 | 0.2416 | 0.0 |
| 108 | 5.14 | 9.5 | 0.151 | 0.1139 | 0.1 |
| 109 | 5.17 | 9.5 | 0.133 | 0.1089 | 0.1 |
| 110 | 5.21 | 9.5 | 0.085 | 0.1289 | 0.1 |
| 111 | 5.24 | 9.5 | 0.093 | 0.1214 | 0.1 |
| 112 | 5.26 | 9.5 | 0.075 | 0.1265 | 0.0 |
| 113 | 5.29 | 9.5 | 0.109 | 0.1071 | 0.1 |
| 114 | 5.33 | 9.5 | 0.114 | 0.0849 | 0.1 |
| 115 | 5.35 | 9.5 | 0.122 | 0.0828 | 0.1 |
| 116 | 5.39 | 9.5 | 0.132 | 0.0768 | 0.1 |
| 117 | 5.42 | 9.5 | 0.122 | 0.0714 | 0.1 |
| 118 | 5.47 | 9.5 | 0.138 | 0.0716 | 0.2 |
| 119 | 5.51 | 9.4 | 0.106 | 0.1041 | 0.1 |
| 120 | 5.54 | 9.4 | 0.106 | 0.0984 | 0.1 |
| 121 | 5.57 | 9.4 | 0.124 | 0.1127 | 0.1 |
| 122 | 5.62 | 9.4 | 0.145 | 0.0931 | 0.1 |
| 123 | 5.70 | 9.4 | 0.136 | 0.1165 | 0.1 |
| 124 | 5.76 | 9.4 | 0.163 | 0.1355 | 0.1 |
| 125 | 5.83 | 9.4 | 0.143 | 0.1992 | 0.1 |
| 126 | 5.95 | 9.3 | 0.265 | 0.2749 | 0.2 |

The heat capacity comes to 1.24 MJ/(m³ K), and the last column to 0.315 W/(m K). The mean mode moves at 0.15 km/s and has a width of 0.078 THz, against a mean spacing between branches of 6.04/126 = 0.048 THz. Weighted by the particle conductivity, the median speed is 1.20 km/s, the median lifetime 26 ps and the median mean free path 34 nm.

#### The conductivity

Conductivities are in W/(m K). x, y and z are the Cartesian axes in which the conventional cell's unit vectors are a = (−0.142, −0.990, 0.001), b = (−1.000, 0.003, 0.003), c = (−0.415, −0.080, −0.906).

| T (K) | xx | yy | zz | yz | xz | xy | Mean as particles | Mean between branches | Mean in total | Width ÷ frequency, capped at 100%, mean by heat capacity |
| --- | --- | --- | --- | --- | --- | --- | --- | --- | --- | --- |
| 50 | 2.401 | 2.282 | 2.837 | −0.652 | 0.015 | 0.296 | 2.479 | 0.027 | 2.507 | 0.3% |
| 100 | 1.047 | 0.990 | 1.216 | −0.268 | 0.011 | 0.141 | 1.023 | 0.062 | 1.085 | 0.8% |
| 150 | 0.710 | 0.668 | 0.812 | −0.171 | 0.009 | 0.100 | 0.649 | 0.081 | 0.730 | 1.2% |
| 200 | 0.558 | 0.524 | 0.631 | −0.128 | 0.008 | 0.081 | 0.478 | 0.093 | 0.571 | 1.5% |
| 300 | 0.417 | 0.389 | 0.461 | −0.086 | 0.007 | 0.062 | 0.315 | 0.108 | 0.422 | 2.3% |
| 400 | 0.349 | 0.326 | 0.381 | −0.066 | 0.006 | 0.052 | 0.235 | 0.117 | 0.352 | 3.1% |
| 500 | 0.310 | 0.289 | 0.334 | −0.054 | 0.006 | 0.046 | 0.188 | 0.123 | 0.311 | 3.9% |
| 600 | 0.285 | 0.265 | 0.304 | −0.046 | 0.006 | 0.042 | 0.156 | 0.128 | 0.285 | 4.7% |
| 750 | 0.260 | 0.243 | 0.274 | −0.039 | 0.005 | 0.038 | 0.125 | 0.134 | 0.259 | 5.8% |
| 900 | 0.244 | 0.229 | 0.255 | −0.033 | 0.005 | 0.035 | 0.104 | 0.138 | 0.243 | 7.0% |

At 300 K the principal values are 0.304, 0.436 and 0.527, and the terms between branches give 25% of the mean. From 300 to 600 K the mean goes as T to the power −0.57, where particles with a classical heat capacity would give −1. The value at 50 K hangs on few modes, and is the least sure.

With the heat capacity C, the mean conductivity gives the diffusivity κ/C, which sets how fast a change of temperature spreads, and the effusivity √(κC), which sets how much heat a surface takes up.

| T (K) | κ (W/(m K)) | C (MJ/(m³ K)) | Diffusivity (mm²/s) | Effusivity (W √s/(m² K)) |
| --- | --- | --- | --- | --- |
| 100 | 1.08 | 1.05 | 1.03 | 1070 |
| 300 | 0.422 | 1.24 | 0.341 | 720 |
| 600 | 0.285 | 1.26 | 0.226 | 600 |

#### Which phonons carry it

| Frequency (THz) | Particle conductivity at 300 K (mW/(m K)) |
| --- | --- |
| 0.00 to 0.30 | 59.1 |
| 0.30 to 0.60 | 171.8 |
| 0.60 to 0.90 | 44.7 |
| 0.90 to 1.21 | 13.9 |
| 1.21 to 1.51 | 12.4 |
| 1.51 to 1.81 | 5.0 |
| 1.81 to 2.11 | 1.7 |
| 2.11 to 2.41 | 0.0 |
| 2.41 to 2.71 | 0.5 |
| 2.71 to 3.02 | 1.1 |
| 3.02 to 3.32 | 1.1 |
| 3.32 to 3.62 | 0.7 |
| 3.62 to 3.92 | 0.5 |
| 3.92 to 4.22 | 0.2 |
| 4.22 to 4.52 | 0.0 |
| 4.52 to 4.83 | 0.0 |
| 4.83 to 5.13 | 0.1 |
| 5.13 to 5.43 | 0.9 |
| 5.43 to 5.73 | 0.7 |
| 5.73 to 6.03 | 0.3 |

| Mean free path up to (nm) | Share of the particle conductivity |
| --- | --- |
| 0.24 | 0.7% |
| 0.48 | 2.0% |
| 0.96 | 3.6% |
| 1.9 | 7.7% |
| 3.9 | 15.0% |
| 7.7 | 21.5% |
| 15 | 30.0% |
| 31 | 46.0% |
| 62 | 67.5% |

Walls a distance L apart add a rate of about v/L to each mode. This is the mean conductivity with them, taking the terms between branches as unchanged, beside that of an isotopically pure crystal.

| T (K) | Large crystal | L = 10 nm | L = 30 nm | L = 100 nm | L = 1,000 nm | No isotopes |
| --- | --- | --- | --- | --- | --- | --- |
| 100 | 1.08 | 0.242 | 0.382 | 0.594 | 0.967 | 1.09 |
| 300 | 0.422 | 0.213 | 0.273 | 0.342 | 0.410 | 0.424 |
| 600 | 0.285 | 0.199 | 0.231 | 0.260 | 0.282 | 0.285 |

#### Convergence

At 300 K, as means over directions in W/(m K):

| Run | Wave vectors | Range of the constants (Å) | As particles | Between branches | Total |
| --- | --- | --- | --- | --- | --- |
| Main | 100 | 6.91 | 0.315 | 0.108 | 0.422 |
| Coarser mesh | 48 | 6.91 | 0.270 | 0.110 | 0.380 |
| Coarser mesh and shorter range | 48 | 5.67 | 0.242 | 0.112 | 0.353 |

The bar below also uses the test against r²SCAN+rVV10 that was made for the thermal expansion, in which the potential's harmonic forces were 1.03 times DFT's, and its anharmonic ones 1.04 times.

The runs' differences give an error bar on the mean at 300 K. Where the finer mesh gives more, what a mesh misses is taken to go as its spacing. The particle part goes as the harmonic constants to the power 3.5, over the square of the cubic ones, and the coherence roughly as the root of the harmonic ones. Scaling each set to match DFT's forces gives the last two rows.

| Source | Arithmetic | Change (W/(m K)) |
| --- | --- | --- |
| Mesh, carried on to an endless one | (0.422 − 0.380)/(∛(100/48) − 1) | 0.152 |
| Range of the constants | 0.353 − 0.380 | −0.027 |
| The potential against DFT, in the particle part | 0.315 × (1.04²/1.03^3.5 − 1) | −0.008 |
| The potential against DFT, in the coherence | 0.108 × (1/√1.03 − 1) | −0.002 |

The root of the sum of their squares is 0.155 W/(m K).

A finite mesh misses the longest sound waves, and relaxation times treat collisions that keep the crystal momentum as if they resisted the flow. Both tend to make the value too low, and leaving out four-phonon scattering and defects makes it too high.

### The polymorph's values

| T (K) | Mean over directions (W/(m K)) | Share from coherence between branches | Spread among orderings |
| --- | --- | --- | --- |
| 100 | 1.15 | 5% | 0.034 |
| 200 | 0.602 | 15% | 0.015 |
| 300 | 0.443 | 24% | 0.010 |
| 600 | 0.294 | 43% | 0.0056 |
| 900 | 0.249 | 55% | 0.0042 |

At 300 K the mean is 0.44 ± 0.15 W/(m K). That bar is the mean's alone, and covers the mesh and the range of the third-order constants, and the potential's difference from DFT. It doesn't cover the harmonic supercell's size, four-phonon scattering, the shift of frequencies with temperature or defects, which may matter more.

At 300 K ordering F3-150 conducts 0.444, 0.425 and 0.511 W/(m K) along its conventional axes a, b and c. Half of its particle part comes from mean free paths under 38 nm, and grains of 30 nm would bring the average over the orderings down to 0.278 W/(m K).

The error bar is the weighted mean of the orderings' own, which are 0.151 for ordering F3-150, 0.144 for ordering F3-1 and 0.155 for ordering F3-516. In ordering F3-150 49% of the rms force at 600 K isn't harmonic, so its values at that temperature and above are rough. For Ag in ordering F3-150 47% of the rms force isn't harmonic at 300 K, so that element's motion is rough from there. In ordering F3-1 48% of the rms force at 600 K isn't harmonic, so its values at that temperature and above are rough. For Cu in ordering F3-1 48% of the rms force isn't harmonic at 300 K, so that element's motion is rough from there. In ordering F3-516 53% of the rms force at 600 K isn't harmonic, so its values at that temperature and above are rough. For Cu in ordering F3-516 50% of the rms force isn't harmonic at 300 K, so that element's motion is rough from there. No separate long-range electric term is added to the phonons, so the splitting of longitudinal from transverse optical modes is missing at Γ and rough near it. The values are for a perfect crystal, and assume that the phase survives at each temperature.



Further known sources of error: the mesh of k-points or wave vectors.

## Inelastic neutron scattering of polymorph F3

The phonons here are calculated in the learned interatomic potential that was used for the structure search.

A neutron that creates a phonon loses that phonon's energy, so the scattering at each momentum transfer Q maps the spectrum. For one mode of angular frequency ω and eigenvector e, the strength is |Σ b·exp(−Q·U·Q/2)·(Q·e)/√m|²·(n + 1)·ħ/(2ω). Σ runs over the primitive cell's N atoms, b is the natural element's coherent scattering length in pymatgen's table, U the atom's mean square displacement, m its mass and n the mode's occupation. The dynamical matrix is taken at Q with the atoms' positions in its phases, so e already holds the phase factor through which the atoms interfere. S(Q, E) is the sum of the strengths in an energy bin, averaged over the directions of Q, and divided by N and by the bin's width. Modes under 0.1 THz are left out.

Polymorph F3 is an ensemble of orderings. This covers ordering F3-150 (P1, 42 atoms), ordering F3-1 (P1, 42 atoms) and ordering F3-516 (P1, 42 atoms), which stand for 55%, 38% and 7% of its weight at 300 K, each for itself and for any uncalculated orderings that are assigned to it.

### Ordering F3-150

The phonons are the learned potential's, from a supercell of 252 atoms. In each of 40 shells of Q, 0.25 1/Å thick, 100 vectors were drawn at random. The table gives S(Q, E) in thousandths of fm² per meV and atom, averaged over ranges of Q in 1/Å. Empty rows are skipped. Below the optical modes the scattering comes from few of the vectors, and is the least sure. Warming fills the low modes, but its thermal factor also weakens every one-phonon line, so the warm spectrum can lie under the cold one at high energies.

| Energy (meV) | 20 K, Q 0 to 2 | 20 K, Q 2 to 4 | 20 K, Q 4 to 6 | 20 K, Q 6 to 8 | 20 K, Q 8 to 10 | 300 K, Q 2 to 10 |
| --- | --- | --- | --- | --- | --- | --- |
| 0.0 to 0.6 | 0.2 | 6.7 | 19.2 | 75.8 | 39.0 | 130.2 |
| 0.6 to 1.3 | 1.1 | 11.6 | 86.1 | 227.2 | 202.1 | 444.8 |
| 1.3 to 1.9 | 3.2 | 22.8 | 81.4 | 238.6 | 262.1 | 392.1 |
| 1.9 to 2.5 | 7.1 | 56.1 | 186.9 | 275.5 | 399.0 | 573.8 |
| 2.5 to 3.2 | 12.8 | 105.1 | 261.2 | 441.8 | 662.5 | 766.4 |
| 3.2 to 3.8 | 15.2 | 166.2 | 398.1 | 711.1 | 1064.7 | 1042.4 |
| 3.8 to 4.4 | 11.8 | 149.1 | 373.5 | 678.5 | 938.2 | 878.5 |
| 4.4 to 5.1 | 9.5 | 125.7 | 303.4 | 539.4 | 774.5 | 671.6 |
| 5.1 to 5.7 | 7.8 | 107.3 | 270.2 | 477.0 | 692.6 | 554.8 |
| 5.7 to 6.4 | 6.1 | 96.1 | 244.3 | 425.9 | 615.5 | 461.8 |
| 6.4 to 7.0 | 5.5 | 86.1 | 227.2 | 383.5 | 567.5 | 405.8 |
| 7.0 to 7.6 | 4.7 | 72.7 | 192.2 | 331.9 | 510.5 | 332.4 |
| 7.6 to 8.3 | 3.1 | 44.4 | 113.7 | 194.7 | 281.7 | 184.8 |
| 8.3 to 8.9 | 0.7 | 9.0 | 23.2 | 35.0 | 63.6 | 34.8 |
| 9.5 to 10.2 | 0.6 | 6.5 | 16.4 | 29.6 | 43.3 | 20.3 |
| 10.2 to 10.8 | 0.6 | 5.1 | 12.8 | 21.9 | 34.2 | 17.0 |
| 10.8 to 11.4 | 1.5 | 11.9 | 27.8 | 52.7 | 73.9 | 36.8 |
| 11.4 to 12.1 | 1.7 | 15.1 | 34.5 | 57.0 | 92.4 | 41.4 |
| 12.1 to 12.7 | 2.5 | 18.6 | 45.1 | 81.8 | 122.8 | 51.2 |
| 12.7 to 13.3 | 3.5 | 21.3 | 53.5 | 93.7 | 142.9 | 52.5 |
| 13.3 to 14.0 | 4.3 | 23.4 | 61.8 | 112.7 | 160.6 | 57.9 |
| 14.0 to 14.6 | 5.3 | 26.8 | 70.3 | 124.5 | 189.2 | 63.7 |
| 14.6 to 15.2 | 7.1 | 36.6 | 91.9 | 159.4 | 238.1 | 80.4 |
| 15.2 to 15.9 | 8.2 | 37.7 | 99.6 | 178.0 | 271.8 | 86.1 |
| 15.9 to 16.5 | 7.5 | 37.1 | 96.6 | 171.9 | 251.3 | 83.4 |
| 16.5 to 17.2 | 5.6 | 28.5 | 70.6 | 132.7 | 187.7 | 60.6 |
| 17.2 to 17.8 | 8.6 | 38.6 | 103.4 | 189.3 | 270.9 | 83.1 |
| 17.8 to 18.4 | 1.5 | 7.1 | 17.5 | 34.6 | 49.5 | 14.9 |
| 19.7 to 20.3 | 0.8 | 4.6 | 11.2 | 20.2 | 24.9 | 5.4 |
| 20.3 to 21.0 | 1.2 | 4.9 | 13.8 | 24.2 | 37.2 | 10.7 |
| 21.0 to 21.6 | 3.5 | 15.2 | 42.3 | 75.0 | 113.5 | 35.6 |
| 21.6 to 22.2 | 3.9 | 19.0 | 47.1 | 90.2 | 131.0 | 39.2 |
| 22.2 to 22.9 | 3.7 | 17.5 | 45.8 | 86.2 | 127.8 | 39.0 |
| 22.9 to 23.5 | 3.5 | 16.6 | 42.7 | 78.4 | 117.3 | 32.9 |
| 23.5 to 24.1 | 2.1 | 11.1 | 28.0 | 48.8 | 69.6 | 20.9 |
| 24.1 to 24.8 | 0.2 | 1.9 | 3.9 | 7.8 | 10.5 | 3.2 |

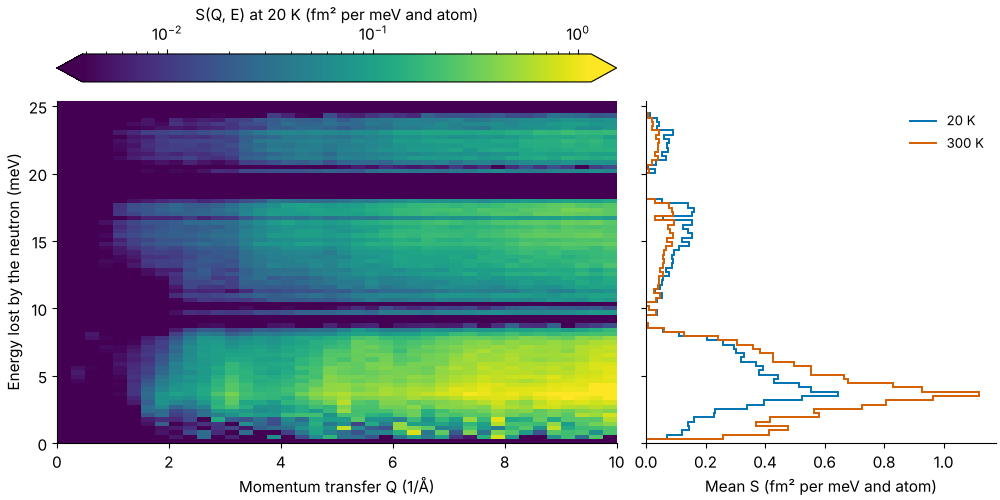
The coherent one-phonon scattering by a powder of ordering F3-150 at 20 K (left, on a logarithmic scale), and its mean over Q from 2 to 10 1/Å at two temperatures (right). The speckle comes from sampling 100 vectors in each shell of Q.

These are the peaks of the mean spectrum at 20 K. A peak is a bin, 0.32 meV wide, that stands over three combined standard errors above the dip between it and any higher one. The search starts after the first bin that lies wholly above 0.1 THz, and at most the ten highest are listed.

| Energy (meV) | THz | S (fm² per meV and atom) | Standard error of S over ten batches of directions |
| --- | --- | --- | --- |
| 3.7 | 0.88 | 0.6464 | ±0.0113 |
| 11.0 | 2.65 | 0.0524 | ±0.0012 |
| 12.5 | 3.03 | 0.0778 | ±0.0017 |
| 14.8 | 3.57 | 0.1435 | ±0.0016 |
| 15.4 | 3.73 | 0.1536 | ±0.0017 |
| 16.4 | 3.96 | 0.1557 | ±0.0017 |
| 17.3 | 4.19 | 0.1607 | ±0.0028 |
| 21.1 | 5.11 | 0.0687 | ±0.0015 |
| 22.4 | 5.42 | 0.0776 | ±0.0012 |
| 23.0 | 5.57 | 0.0892 | ±0.0012 |

### Ordering F3-1

The phonons are the learned potential's, from a supercell of 252 atoms. In each of 40 shells of Q, 0.25 1/Å thick, 100 vectors were drawn at random. The table gives S(Q, E) in thousandths of fm² per meV and atom, averaged over ranges of Q in 1/Å. Empty rows are skipped. Below the optical modes the scattering comes from few of the vectors, and is the least sure. Warming fills the low modes, but its thermal factor also weakens every one-phonon line, so the warm spectrum can lie under the cold one at high energies.

| Energy (meV) | 20 K, Q 0 to 2 | 20 K, Q 2 to 4 | 20 K, Q 4 to 6 | 20 K, Q 6 to 8 | 20 K, Q 8 to 10 | 300 K, Q 2 to 10 |
| --- | --- | --- | --- | --- | --- | --- |
| 0.0 to 0.6 | 0.2 | 1.8 | 32.2 | 52.9 | 38.7 | 137.0 |
| 0.6 to 1.3 | 1.5 | 12.3 | 94.4 | 202.0 | 201.4 | 422.6 |
| 1.3 to 1.9 | 2.7 | 28.3 | 88.7 | 223.7 | 214.2 | 394.9 |
| 1.9 to 2.6 | 6.8 | 62.0 | 178.4 | 276.1 | 408.6 | 557.3 |
| 2.6 to 3.2 | 14.6 | 116.0 | 277.0 | 505.7 | 694.4 | 820.7 |
| 3.2 to 3.9 | 14.8 | 162.1 | 397.4 | 723.4 | 1022.7 | 1023.7 |
| 3.9 to 4.5 | 12.9 | 159.2 | 398.9 | 704.5 | 1012.2 | 908.1 |
| 4.5 to 5.2 | 11.0 | 149.4 | 364.8 | 639.9 | 933.7 | 764.1 |
| 5.2 to 5.8 | 7.4 | 111.3 | 287.7 | 502.2 | 706.2 | 553.7 |
| 5.8 to 6.5 | 4.4 | 67.9 | 175.8 | 294.9 | 424.9 | 323.8 |
| 6.5 to 7.1 | 4.9 | 80.4 | 205.4 | 348.2 | 525.7 | 371.6 |
| 7.1 to 7.7 | 4.9 | 72.8 | 203.4 | 323.0 | 505.7 | 326.4 |
| 7.7 to 8.4 | 2.8 | 37.2 | 94.3 | 165.8 | 251.7 | 151.7 |
| 9.0 to 9.7 | 0.5 | 4.7 | 11.5 | 21.5 | 29.8 | 14.4 |
| 9.7 to 10.3 | 0.3 | 2.6 | 5.8 | 10.2 | 15.7 | 7.4 |
| 10.3 to 11.0 | 1.5 | 12.6 | 30.6 | 54.0 | 80.5 | 39.7 |
| 11.0 to 11.6 | 1.4 | 12.5 | 29.6 | 51.0 | 80.2 | 36.2 |
| 11.6 to 12.3 | 1.5 | 11.3 | 26.2 | 49.1 | 71.9 | 30.9 |
| 12.3 to 12.9 | 3.0 | 21.3 | 53.1 | 96.1 | 144.5 | 57.2 |
| 12.9 to 13.6 | 3.6 | 20.7 | 51.6 | 91.8 | 142.2 | 50.0 |
| 13.6 to 14.2 | 5.0 | 26.6 | 68.7 | 119.8 | 178.5 | 62.2 |
| 14.2 to 14.8 | 6.5 | 32.8 | 83.5 | 144.5 | 221.8 | 72.7 |
| 14.8 to 15.5 | 8.4 | 40.0 | 101.1 | 180.2 | 265.6 | 85.7 |
| 15.5 to 16.1 | 5.5 | 27.8 | 69.0 | 132.5 | 182.4 | 60.0 |
| 16.1 to 16.8 | 5.9 | 30.1 | 77.8 | 141.6 | 209.5 | 64.9 |
| 16.8 to 17.4 | 7.9 | 37.9 | 98.1 | 180.0 | 264.4 | 78.0 |
| 17.4 to 18.1 | 4.0 | 17.1 | 46.6 | 84.2 | 126.0 | 35.1 |
| 18.1 to 18.7 | 2.7 | 12.4 | 34.8 | 65.3 | 90.6 | 25.7 |
| 20.0 to 20.6 | 1.0 | 5.8 | 12.9 | 22.2 | 29.4 | 5.4 |
| 20.6 to 21.3 | 1.0 | 5.4 | 13.1 | 22.3 | 28.3 | 7.0 |
| 21.3 to 21.9 | 5.0 | 22.3 | 61.3 | 112.6 | 169.2 | 53.7 |
| 21.9 to 22.6 | 4.0 | 18.0 | 47.8 | 87.6 | 134.7 | 41.0 |
| 22.6 to 23.2 | 3.1 | 14.7 | 36.4 | 69.8 | 104.5 | 30.3 |
| 23.2 to 23.9 | 2.8 | 14.1 | 34.6 | 66.5 | 97.2 | 29.4 |
| 23.9 to 24.5 | 1.3 | 7.0 | 18.5 | 32.2 | 46.4 | 14.3 |
| 24.5 to 25.2 | 0.2 | 1.1 | 3.7 | 6.1 | 7.7 | 2.6 |

These are the peaks of the mean spectrum at 20 K. A peak is a bin, 0.32 meV wide, that stands over three combined standard errors above the dip between it and any higher one. The search starts after the first bin that lies wholly above 0.1 THz, and at most the ten highest are listed.

| Energy (meV) | THz | S (fm² per meV and atom) | Standard error of S over ten batches of directions |
| --- | --- | --- | --- |
| 3.7 | 0.90 | 0.5771 | ±0.0102 |
| 7.3 | 1.76 | 0.2996 | ±0.0037 |
| 12.4 | 3.00 | 0.0927 | ±0.0015 |
| 13.7 | 3.32 | 0.1032 | ±0.0014 |
| 15.0 | 3.63 | 0.1833 | ±0.0026 |
| 15.6 | 3.78 | 0.1302 | ±0.0014 |
| 16.9 | 4.10 | 0.1451 | ±0.0041 |
| 18.2 | 4.41 | 0.1015 | ±0.0021 |
| 21.5 | 5.19 | 0.0937 | ±0.0016 |
| 23.4 | 5.66 | 0.0692 | ±0.0011 |

### Ordering F3-516

The phonons are the learned potential's, from a supercell of 252 atoms. In each of 40 shells of Q, 0.25 1/Å thick, 100 vectors were drawn at random. The table gives S(Q, E) in thousandths of fm² per meV and atom, averaged over ranges of Q in 1/Å. Empty rows are skipped. Below the optical modes the scattering comes from few of the vectors, and is the least sure. Warming fills the low modes, but its thermal factor also weakens every one-phonon line, so the warm spectrum can lie under the cold one at high energies.

| Energy (meV) | 20 K, Q 0 to 2 | 20 K, Q 2 to 4 | 20 K, Q 4 to 6 | 20 K, Q 6 to 8 | 20 K, Q 8 to 10 | 300 K, Q 2 to 10 |
| --- | --- | --- | --- | --- | --- | --- |
| 0.0 to 0.6 | 0.3 | 8.7 | 24.0 | 255.8 | 25.1 | 302.1 |
| 0.6 to 1.3 | 1.2 | 15.9 | 81.1 | 211.7 | 257.3 | 437.2 |
| 1.3 to 1.9 | 3.3 | 31.7 | 112.2 | 275.4 | 263.4 | 471.4 |
| 1.9 to 2.6 | 8.0 | 63.0 | 177.3 | 285.6 | 436.9 | 571.7 |
| 2.6 to 3.2 | 14.1 | 123.8 | 310.2 | 497.7 | 766.8 | 862.7 |
| 3.2 to 3.9 | 14.3 | 155.2 | 378.2 | 661.7 | 1006.7 | 964.6 |
| 3.9 to 4.5 | 10.9 | 148.8 | 348.4 | 655.9 | 905.1 | 823.6 |
| 4.5 to 5.2 | 9.9 | 130.5 | 335.1 | 569.0 | 835.5 | 698.4 |
| 5.2 to 5.8 | 7.2 | 100.8 | 257.0 | 450.1 | 653.2 | 505.5 |
| 5.8 to 6.5 | 6.7 | 99.6 | 259.8 | 453.7 | 650.3 | 476.4 |
| 6.5 to 7.1 | 5.3 | 83.6 | 219.0 | 364.5 | 553.3 | 382.5 |
| 7.1 to 7.8 | 4.1 | 62.4 | 166.2 | 275.1 | 424.4 | 272.7 |
| 7.8 to 8.4 | 2.7 | 32.8 | 85.3 | 157.0 | 221.4 | 138.6 |
| 8.4 to 9.1 | 0.0 | 0.3 | 0.3 | 0.4 | 0.8 | 0.6 |
| 9.7 to 10.4 | 0.7 | 6.1 | 14.2 | 26.0 | 39.7 | 17.5 |
| 10.4 to 11.0 | 1.4 | 13.5 | 31.5 | 54.0 | 90.8 | 41.9 |
| 11.0 to 11.7 | 1.4 | 11.5 | 28.8 | 49.5 | 73.1 | 34.8 |
| 11.7 to 12.3 | 1.8 | 13.7 | 32.1 | 57.5 | 91.4 | 37.9 |
| 12.3 to 13.0 | 2.9 | 21.0 | 51.1 | 93.8 | 141.1 | 55.8 |
| 13.0 to 13.6 | 2.9 | 15.0 | 39.2 | 70.3 | 110.4 | 37.9 |
| 13.6 to 14.3 | 6.1 | 33.8 | 86.6 | 151.2 | 222.2 | 77.1 |
| 14.3 to 14.9 | 8.3 | 41.0 | 104.1 | 184.8 | 265.3 | 90.6 |
| 14.9 to 15.6 | 7.1 | 34.2 | 91.3 | 162.6 | 230.0 | 77.1 |
| 15.6 to 16.2 | 7.7 | 37.2 | 94.4 | 175.6 | 255.2 | 82.3 |
| 16.2 to 16.9 | 5.2 | 26.7 | 66.1 | 120.1 | 180.1 | 56.1 |
| 16.9 to 17.5 | 9.1 | 42.1 | 111.5 | 203.4 | 300.3 | 90.0 |
| 17.5 to 18.2 | 3.0 | 14.3 | 36.6 | 70.5 | 98.9 | 29.6 |
| 20.8 to 21.4 | 3.5 | 15.5 | 42.1 | 74.5 | 107.6 | 32.3 |
| 21.4 to 22.1 | 4.8 | 22.0 | 57.3 | 104.8 | 160.7 | 48.9 |
| 22.1 to 22.7 | 3.5 | 16.5 | 43.3 | 79.0 | 115.3 | 34.7 |
| 22.7 to 23.4 | 3.4 | 16.8 | 43.6 | 80.9 | 118.3 | 33.9 |
| 23.4 to 24.0 | 1.7 | 8.7 | 21.5 | 39.5 | 57.3 | 15.6 |
| 24.0 to 24.7 | 1.3 | 6.0 | 16.1 | 28.8 | 40.1 | 10.5 |
| 24.7 to 25.3 | 0.3 | 2.5 | 5.2 | 9.3 | 10.0 | 3.4 |

These are the peaks of the mean spectrum at 20 K. A peak is a bin, 0.32 meV wide, that stands over three combined standard errors above the dip between it and any higher one. The search starts after the first bin that lies wholly above 0.1 THz, and at most the ten highest are listed.

| Energy (meV) | THz | S (fm² per meV and atom) | Standard error of S over ten batches of directions |
| --- | --- | --- | --- |
| 3.4 | 0.82 | 0.5630 | ±0.0080 |
| 10.9 | 2.63 | 0.0518 | ±0.0012 |
| 11.5 | 2.79 | 0.0471 | ±0.0014 |
| 12.5 | 3.02 | 0.0799 | ±0.0023 |
| 14.8 | 3.57 | 0.1555 | ±0.0022 |
| 15.7 | 3.81 | 0.1527 | ±0.0015 |
| 17.0 | 4.12 | 0.2272 | ±0.0023 |
| 17.7 | 4.28 | 0.1102 | ±0.0019 |
| 21.6 | 5.22 | 0.0890 | ±0.0010 |
| 22.9 | 5.53 | 0.0776 | ±0.0015 |

### Limits

As a test, six supercells were drawn from the harmonic phonons' own distribution of displacements, with zero-point motion. This is the rms force that the harmonic constants miss in them, as a share of the whole, at the first of 100, 300 and 600 K where it passes 40%. A large share need not shift an element's mean frequency much.

| T (K) | All atoms of ordering F3-150 | Cu | Na | Ag | Zn | I |
| --- | --- | --- | --- | --- | --- | --- |
| 300 | 37% | 47% | 40% | 47% | 34% | 35% |
| 600 | 49% | 60% | 48% | 62% | 40% | 45% |

| T (K) | All atoms of ordering F3-1 | Na | Cu | Zn | Ag | I |
| --- | --- | --- | --- | --- | --- | --- |
| 300 | 37% | 38% | 48% | 29% | 46% | 34% |
| 600 | 48% | 48% | 59% | 43% | 58% | 45% |

| T (K) | All atoms of ordering F3-516 | Zn | Ag | Cu | Na | I |
| --- | --- | --- | --- | --- | --- | --- |
| 300 | 37% | 31% | 44% | 50% | 45% | 35% |
| 600 | 53% | 43% | 65% | 63% | 48% | 49% |

The bars cover the sampling alone. Incoherent scattering, absorption, scattering by several phonons and the modes' widths are left out, as is which Q and E an instrument can reach. In ordering F3-150 49% of the rms force at 600 K isn't harmonic, so its values at that temperature and above are rough. For Ag in ordering F3-150 47% of the rms force isn't harmonic at 300 K, so that element's motion is rough from there. In ordering F3-1 48% of the rms force at 600 K isn't harmonic, so its values at that temperature and above are rough. For Cu in ordering F3-1 48% of the rms force isn't harmonic at 300 K, so that element's motion is rough from there. In ordering F3-516 53% of the rms force at 600 K isn't harmonic, so its values at that temperature and above are rough. For Cu in ordering F3-516 50% of the rms force isn't harmonic at 300 K, so that element's motion is rough from there. No separate long-range electric term is added to the phonons, so the splitting of longitudinal from transverse optical modes is missing at Γ and rough near it.

## Powder patterns and thermal motion of polymorph F3

DFT here is VASP in r²SCAN+rVV10.

The phonons here are calculated in the learned interatomic potential that was used for the structure search.

A powder pattern is how a laboratory would recognise the phase. The lines' places follow from the cell by Bragg's law, λ = 2d sin θ, and their strengths from the structure factor F = Σ f·exp(−2π² g·U·g)·exp(2πi g·r), summed over the atoms. Here g is the reciprocal vector of length 1/d, r an atom's place, U its tensor of mean square displacements, and f its scattering strength. For X-rays f starts at the atomic number and falls with sin θ/λ, and for neutrons it's a fixed length, which doesn't grow with the atomic number. Both come from standard tables for neutral, natural atoms. The wavelength is set to λ = 1.5406 Å (copper Kα₁) throughout.

Polymorph F3 is an ensemble of orderings. Patterns were simulated for ordering F3-150 (P1, 42 atoms), ordering F3-1 (P1, 42 atoms) and ordering F3-516 (P1, 42 atoms), which stand for 55%, 38% and 7% of its weight at 300 K, each for itself and for any uncalculated orderings that are assigned to it. The drawn pattern is their sum with those weights. Each is a periodic ordering, so disorder within a crystal isn't included.

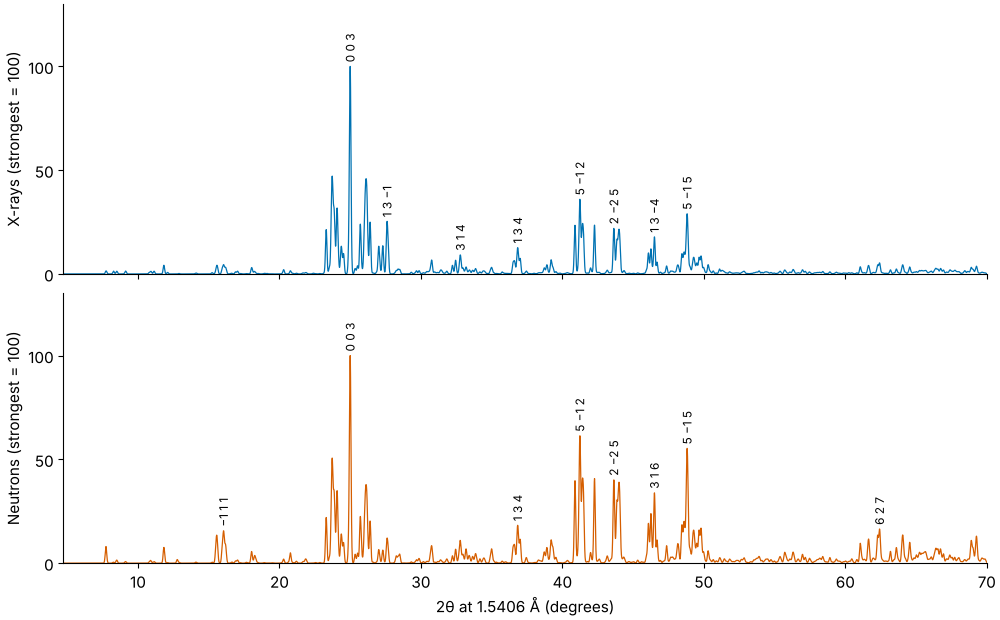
The calculated powder pattern of ordering F3-150, ordering F3-1 and ordering F3-516, added by their weights as separate crystallites, for X-rays (top) and neutrons (bottom). Lines are given a full width of 0.12°, and some strong peaks are labelled, in the conventional cell of ordering F3-150, by the reflection that adds the most at their top.

### Ordering F3-150

DFT's static cell, in P1, has a = 11.381, b = 11.467 and c = 11.739 Å, with α = 82.6°, β = 65.5° and γ = 83.8°. The thermal strain comes from the learned potential's phonons in twelve strained cells. To first order it is the elastic compliance times Σ E·γ/V, where E is a mode's energy with its zero-point part, γ its Grüneisen tensor and V the volume. At 300 K that gives 0.54%, 0.65% and 0.41% along a, b and c. The cell then has a = 11.443, b = 11.542 and c = 11.787 Å, with α = 82.7°, β = 65.5° and γ = 83.9°, which is 1.7% larger in volume. The fractional coordinates are left as DFT's.

#### Thermal motion

An atom of mass m has U = Σ E·e·e*/(m·ω²), averaged over the mesh's wave vectors and summed over the branches, where E is a mode's energy with its zero-point part and e the atom's part of its eigenvector. These come from the learned potential's harmonic phonons, on a mesh of 8×6×8. A finite mesh misses a little of the longest waves' motion. At 300 K the distinct sites have the following, in Å², with B = 8π²U for the mean.

| Element and Wyckoff letter | x | y | z | Least U | Middle | Greatest | Mean U | B |
| --- | --- | --- | --- | --- | --- | --- | --- | --- |
| Cu a | 0.4006 | 0.8233 | 0.0410 | 0.0303 | 0.0316 | 0.0371 | 0.0330 | 2.61 |
| Cu a | 0.0466 | 0.7717 | 0.3793 | 0.0301 | 0.0308 | 0.0354 | 0.0321 | 2.53 |
| Cu a | 0.3250 | 0.8218 | 0.7114 | 0.0296 | 0.0327 | 0.0355 | 0.0326 | 2.57 |
| Na a | 0.5480 | 0.2636 | 0.3760 | 0.0464 | 0.0536 | 0.0598 | 0.0533 | 4.20 |
| Cu a | 0.9042 | 0.3244 | 0.0499 | 0.0334 | 0.0366 | 0.0391 | 0.0364 | 2.87 |
| Ag a | 0.2754 | 0.1975 | 0.0463 | 0.0363 | 0.0432 | 0.0435 | 0.0410 | 3.24 |
| Ag a | 0.8161 | 0.3158 | 0.7249 | 0.0379 | 0.0401 | 0.0481 | 0.0421 | 3.32 |
| Zn a | 0.6988 | 0.7021 | 0.7028 | 0.0213 | 0.0228 | 0.0251 | 0.0231 | 1.82 |
| Zn a | 0.4163 | 0.6541 | 0.3767 | 0.0222 | 0.0244 | 0.0267 | 0.0244 | 1.93 |
| Zn a | 0.1445 | 0.5866 | 0.0465 | 0.0221 | 0.0237 | 0.0271 | 0.0243 | 1.92 |
| Zn a | 0.1952 | 0.1881 | 0.7184 | 0.0243 | 0.0263 | 0.0273 | 0.0260 | 2.05 |
| Zn a | 0.9322 | 0.1289 | 0.3793 | 0.0238 | 0.0242 | 0.0281 | 0.0254 | 2.00 |
| Zn a | 0.6543 | 0.0685 | 0.0462 | 0.0236 | 0.0250 | 0.0266 | 0.0251 | 1.98 |
| Cu a | 0.6796 | 0.8796 | 0.3827 | 0.0293 | 0.0315 | 0.0402 | 0.0337 | 2.66 |
| Ag a | 0.7698 | 0.7021 | 0.0465 | 0.0359 | 0.0394 | 0.0431 | 0.0395 | 3.11 |
| Cu a | 0.9528 | 0.9461 | 0.7036 | 0.0313 | 0.0338 | 0.0354 | 0.0335 | 2.64 |
| Ag a | 0.1580 | 0.3951 | 0.3780 | 0.0353 | 0.0410 | 0.0510 | 0.0425 | 3.35 |
| Ag a | 0.4356 | 0.4572 | 0.7112 | 0.0363 | 0.0434 | 0.0448 | 0.0415 | 3.28 |
| I a | 0.5666 | 0.8713 | 0.6258 | 0.0191 | 0.0209 | 0.0245 | 0.0215 | 1.70 |
| I a | 0.0257 | 0.5806 | 0.2925 | 0.0189 | 0.0229 | 0.0288 | 0.0236 | 1.86 |
| I a | 0.9454 | 0.7447 | 0.6244 | 0.0179 | 0.0203 | 0.0270 | 0.0218 | 1.72 |
| I a | 0.7031 | 0.5020 | 0.6137 | 0.0209 | 0.0263 | 0.0279 | 0.0251 | 1.98 |
| I a | 0.2901 | 0.8179 | 0.2862 | 0.0198 | 0.0204 | 0.0257 | 0.0220 | 1.73 |
| I a | 0.5895 | 0.6670 | 0.9492 | 0.0189 | 0.0240 | 0.0287 | 0.0239 | 1.89 |
| I a | 0.6633 | 0.6791 | 0.3102 | 0.0200 | 0.0247 | 0.0285 | 0.0244 | 1.93 |
| I a | 0.4182 | 0.4632 | 0.2777 | 0.0215 | 0.0329 | 0.0409 | 0.0317 | 2.51 |
| I a | 0.8604 | 0.9287 | 0.9490 | 0.0211 | 0.0251 | 0.0270 | 0.0244 | 1.93 |
| I a | 0.2988 | 0.6352 | 0.6229 | 0.0199 | 0.0239 | 0.0263 | 0.0234 | 1.85 |
| I a | 0.2234 | 0.8011 | 0.9565 | 0.0194 | 0.0196 | 0.0248 | 0.0213 | 1.68 |
| I a | 0.9824 | 0.5354 | 0.9547 | 0.0193 | 0.0252 | 0.0278 | 0.0241 | 1.90 |
| I a | 0.0777 | 0.3701 | 0.6424 | 0.0228 | 0.0268 | 0.0321 | 0.0272 | 2.15 |
| I a | 0.5452 | 0.0305 | 0.2910 | 0.0212 | 0.0263 | 0.0372 | 0.0282 | 2.23 |
| I a | 0.4388 | 0.2237 | 0.6559 | 0.0230 | 0.0292 | 0.0410 | 0.0311 | 2.45 |
| I a | 0.1967 | 0.9903 | 0.6256 | 0.0197 | 0.0208 | 0.0231 | 0.0212 | 1.67 |
| I a | 0.8250 | 0.3120 | 0.2933 | 0.0220 | 0.0259 | 0.0395 | 0.0291 | 2.30 |
| I a | 0.0838 | 0.1596 | 0.9647 | 0.0222 | 0.0259 | 0.0268 | 0.0250 | 1.97 |
| I a | 0.1760 | 0.1643 | 0.3116 | 0.0238 | 0.0264 | 0.0274 | 0.0259 | 2.04 |
| I a | 0.9200 | 0.9338 | 0.2896 | 0.0195 | 0.0228 | 0.0251 | 0.0225 | 1.77 |
| I a | 0.3433 | 0.4345 | 0.9771 | 0.0230 | 0.0273 | 0.0297 | 0.0267 | 2.10 |
| I a | 0.8158 | 0.1041 | 0.6255 | 0.0207 | 0.0244 | 0.0277 | 0.0243 | 1.92 |
| I a | 0.7109 | 0.2925 | 0.9904 | 0.0213 | 0.0260 | 0.0273 | 0.0249 | 1.96 |
| I a | 0.4890 | 0.0335 | 0.9520 | 0.0196 | 0.0236 | 0.0280 | 0.0237 | 1.87 |

| T (K) | Mean U of Cu | Mean U of Na | Mean U of Ag | Mean U of Zn | Mean U of I |
| --- | --- | --- | --- | --- | --- |
| 0 | 0.0037 | 0.0066 | 0.0032 | 0.0028 | 0.0022 |
| 100 | 0.0117 | 0.0192 | 0.0141 | 0.0087 | 0.0086 |
| 200 | 0.0225 | 0.0360 | 0.0276 | 0.0166 | 0.0167 |
| 300 | 0.0335 | 0.0533 | 0.0413 | 0.0247 | 0.0249 |
| 400 | 0.0446 | 0.0707 | 0.0550 | 0.0328 | 0.0331 |
| 600 | 0.0667 | 0.1056 | 0.0824 | 0.0491 | 0.0496 |
| 900 | 0.1000 | 0.1582 | 0.1236 | 0.0735 | 0.0743 |

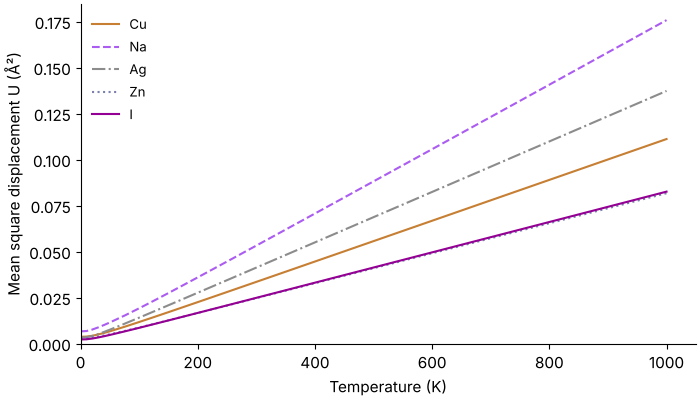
The harmonic mean square displacement along one direction in ordering F3-150, averaged over directions and over each element's atoms. What remains at 0 K is zero-point motion.

#### The strongest X-ray line, worked through

For 0 0 3, d = 3.5612 Å, so 2θ = 24.98° and sin θ/λ = 0.1404 per Å. Each element's sum is over its atoms in the calculated cell of 42, and holds their phases and thermal factors.

| Element | f (electrons) | Sum, real part | Imaginary part |
| --- | --- | --- | --- |
| Cu | 25.70 | 3.788 | 4.238 |
| Na | 9.15 | 0.633 | 0.657 |
| Ag | 41.72 | 2.883 | 3.677 |
| Zn | 26.47 | 3.810 | 4.316 |
| I | 46.37 | 16.841 | −14.897 |

Adding f times each sum gives |F| = 1147.4 electrons. The line's strength is |F|² times the number of equivalent reflections, 2, times the Lorentz and polarisation factor (1 + cos²2θ)/(sin²θ·cos θ) = 39.9. Neutrons have the same form without the factor 1 + cos²2θ.

#### Lines

From 2θ = 3.1° to 70°, 202 distinct reflections reach 1% of the strongest for X-rays or for neutrons. These are the 150 strongest. Reflections that overlap are listed apart.

| h k l | d (Å) | 2θ (°) | Equivalents | X-ray F (electrons) | X-ray strength (strongest = 100) | Neutron F (fm) | Neutron strength (strongest = 100) |
| --- | --- | --- | --- | --- | --- | --- | --- |
| 0 1 0 | 11.4279 | 7.73 | 2 | 37.2 | 1.2 | 16.1 | 10.3 |
| 1 0 0 | 10.3979 | 8.50 | 2 | 43.7 | 1.3 | 7.1 | 1.6 |
| 1 0 1 | 9.6677 | 9.14 | 2 | 49.5 | 1.5 | 3.6 | 0.4 |
| 1 −1 0 | 7.4749 | 11.83 | 2 | 124.6 | 5.5 | 21.8 | 8.1 |
| 0 1 −1 | 7.4678 | 11.84 | 2 | 47.1 | 0.8 | 12.7 | 2.7 |
| 1 −1 1 | 6.9236 | 12.78 | 2 | 6.0 | 0.0 | 13.7 | 2.7 |
| 0 2 0 | 5.7140 | 15.50 | 2 | 79.2 | 1.3 | 25.4 | 6.4 |
| 2 0 1 | 5.6672 | 15.62 | 2 | 99.2 | 2.0 | 21.1 | 4.4 |
| −1 1 1 | 5.5507 | 15.95 | 2 | 136.4 | 3.6 | 31.7 | 9.5 |
| 1 1 2 | 5.4790 | 16.16 | 2 | 108.0 | 2.2 | 27.3 | 6.9 |
| 1 1 −1 | 5.4635 | 16.21 | 2 | 112.6 | 2.4 | 28.0 | 7.2 |
| 0 2 1 | 5.2441 | 16.89 | 2 | 91.9 | 1.4 | 9.5 | 0.8 |
| 1 −1 2 | 4.9179 | 18.02 | 2 | 151.2 | 3.4 | 32.5 | 7.9 |
| 2 0 2 | 4.8338 | 18.34 | 2 | 40.6 | 0.2 | 16.5 | 2.0 |
| 2 2 1 | 4.2728 | 20.77 | 2 | 144.9 | 2.3 | 37.2 | 7.8 |
| 2 0 −1 | 4.0696 | 21.82 | 2 | 64.5 | 0.4 | 20.1 | 2.1 |
| 2 −2 1 | 3.8137 | 23.31 | 2 | 616.7 | 33.4 | 87.4 | 34.5 |
| 2 −2 0 | 3.7374 | 23.79 | 2 | 423.2 | 15.1 | 57.5 | 14.3 |
| 1 3 1 | 3.7242 | 23.87 | 2 | 673.5 | 37.9 | 100.3 | 43.3 |
| 3 1 1 | 3.6951 | 24.07 | 2 | 713.7 | 41.9 | 104.4 | 46.2 |
| 1 3 0 | 3.6469 | 24.39 | 2 | 427.0 | 14.6 | 60.4 | 15.1 |
| 3 1 2 | 3.6255 | 24.53 | 2 | 434.4 | 14.9 | 60.4 | 14.9 |
| 0 0 3 | 3.5612 | 24.98 | 2 | 1147.4 | 100.0 | 159.2 | 100.0 |
| 1 −3 0 | 3.5107 | 25.35 | 2 | 237.1 | 4.1 | 42.1 | 6.8 |
| 3 −1 1 | 3.4876 | 25.52 | 2 | 250.4 | 4.6 | 41.3 | 6.5 |
| 2 −2 2 | 3.4618 | 25.71 | 2 | 715.0 | 36.5 | 92.6 | 32.0 |
| 1 3 2 | 3.3994 | 26.19 | 2 | 770.7 | 40.8 | 96.0 | 33.2 |
| 3 1 0 | 3.3724 | 26.41 | 2 | 756.6 | 38.7 | 94.6 | 31.7 |
| −2 2 1 | 3.2978 | 27.02 | 2 | 556.2 | 19.9 | 54.0 | 9.9 |
| 1 3 −1 | 3.2308 | 27.59 | 2 | 558.5 | 19.2 | 50.4 | 8.3 |
| 3 1 3 | 3.2201 | 27.68 | 2 | 530.2 | 17.2 | 48.1 | 7.5 |
| 0 2 3 | 3.1560 | 28.25 | 2 | 190.6 | 2.1 | 39.1 | 4.8 |
| 2 0 −2 | 3.1421 | 28.38 | 2 | 245.8 | 3.5 | 38.4 | 4.6 |
| 1 −3 2 | 3.0064 | 29.69 | 2 | 159.6 | 1.3 | 23.7 | 1.6 |
| 0 2 −3 | 2.9043 | 30.76 | 2 | 222.2 | 2.4 | 40.2 | 4.3 |
| 2 0 4 | 2.9027 | 30.78 | 2 | 266.9 | 3.5 | 40.8 | 4.4 |
| 2 −3 2 | 2.8090 | 31.83 | 2 | 200.5 | 1.8 | 32.0 | 2.6 |
| −2 2 2 | 2.7753 | 32.23 | 2 | 364.4 | 5.9 | 44.5 | 4.8 |
| 2 2 4 | 2.7395 | 32.66 | 2 | 99.2 | 0.4 | 32.3 | 2.5 |
| 1 3 −2 | 2.7324 | 32.75 | 2 | 355.0 | 5.4 | 51.9 | 6.4 |
| 2 2 −2 | 2.7318 | 32.76 | 2 | 124.5 | 0.7 | 35.1 | 2.9 |
| 3 1 4 | 2.7285 | 32.80 | 2 | 383.2 | 6.2 | 51.9 | 6.4 |
| 1 −4 0 | 2.7143 | 32.97 | 2 | 210.5 | 1.9 | 19.7 | 0.9 |
| 0 4 −1 | 2.6985 | 33.17 | 2 | 176.7 | 1.3 | 38.5 | 3.4 |
| 4 0 3 | 2.6812 | 33.39 | 2 | 194.2 | 1.5 | 41.4 | 3.9 |
| 2 4 1 | 2.6758 | 33.46 | 2 | 182.9 | 1.4 | 30.4 | 2.1 |
| 4 2 2 | 2.6613 | 33.65 | 2 | 208.4 | 1.7 | 40.3 | 3.6 |
| 3 3 3 | 2.6475 | 33.83 | 2 | 263.1 | 2.8 | 45.1 | 4.5 |
| 3 3 0 | 2.6422 | 33.90 | 2 | 236.8 | 2.2 | 43.8 | 4.2 |
| 0 4 2 | 2.6220 | 34.17 | 2 | 115.1 | 0.5 | 30.8 | 2.1 |
| 4 0 0 | 2.5995 | 34.47 | 2 | 112.7 | 0.5 | 30.5 | 2.0 |
| 1 −3 3 | 2.5677 | 34.91 | 2 | 223.7 | 1.9 | 40.5 | 3.4 |
| 3 −1 4 | 2.5618 | 35.00 | 2 | 224.5 | 1.9 | 38.8 | 3.1 |
| 3 −3 1 | 2.5612 | 35.01 | 2 | 149.7 | 0.8 | 34.0 | 2.4 |
| 2 −2 4 | 2.4590 | 36.51 | 2 | 466.4 | 7.3 | 70.7 | 9.7 |
| 1 3 4 | 2.4400 | 36.81 | 2 | 518.8 | 8.9 | 84.1 | 13.5 |
| −1 3 3 | 2.4376 | 36.84 | 2 | 189.0 | 1.2 | 37.7 | 2.7 |
| −3 1 2 | 2.4271 | 37.01 | 2 | 217.8 | 1.5 | 39.1 | 2.9 |
| 3 1 −2 | 2.4263 | 37.02 | 2 | 541.2 | 9.6 | 86.7 | 14.2 |
| −1 1 4 | 2.3488 | 38.29 | 2 | 124.1 | 0.5 | 32.3 | 1.9 |
| −2 4 1 | 2.3264 | 38.67 | 2 | 108.5 | 0.3 | 30.1 | 1.6 |
| −2 2 3 | 2.3235 | 38.72 | 2 | 359.7 | 3.8 | 56.8 | 5.6 |
| 2 −4 2 | 2.3228 | 38.74 | 2 | 101.6 | 0.3 | 29.6 | 1.5 |
| 4 −2 0 | 2.3153 | 38.87 | 2 | 192.3 | 1.1 | 36.1 | 2.3 |
| 4 −2 3 | 2.3141 | 38.89 | 2 | 198.2 | 1.1 | 34.5 | 2.0 |
| 1 3 −3 | 2.2966 | 39.19 | 2 | 375.7 | 4.1 | 60.7 | 6.3 |
| 3 1 5 | 2.2958 | 39.21 | 2 | 399.3 | 4.6 | 64.0 | 7.0 |
| 1 −5 0 | 2.2052 | 40.89 | 2 | 1184.5 | 36.7 | 198.2 | 61.9 |
| 1 −1 5 | 2.1930 | 41.13 | 2 | 147.0 | 0.6 | 32.6 | 1.7 |
| 5 −1 2 | 2.1884 | 41.22 | 2 | 1198.5 | 36.9 | 201.0 | 62.8 |
| 4 2 −1 | 2.1733 | 41.52 | 2 | 158.9 | 0.6 | 31.6 | 1.5 |
| 4 4 2 | 2.1364 | 42.27 | 2 | 1210.5 | 35.6 | 204.8 | 62.3 |
| 2 4 −2 | 2.0944 | 43.16 | 2 | 222.7 | 1.2 | 37.6 | 2.0 |
| 4 2 5 | 2.0926 | 43.20 | 2 | 186.5 | 0.8 | 39.1 | 2.2 |
| −3 3 2 | 2.0810 | 43.45 | 2 | 156.2 | 0.6 | 38.8 | 2.1 |
| 2 −2 5 | 2.0733 | 43.62 | 2 | 942.1 | 20.1 | 163.6 | 37.6 |
| 1 3 5 | 2.0630 | 43.85 | 2 | 970.0 | 21.1 | 165.1 | 38.0 |
| 3 1 −3 | 2.0536 | 44.06 | 2 | 940.3 | 19.6 | 161.1 | 35.9 |
| 5 −2 2 | 2.0423 | 44.32 | 2 | 206.4 | 0.9 | 43.1 | 2.5 |
| 3 5 3 | 1.9994 | 45.32 | 2 | 129.6 | 0.3 | 33.4 | 1.5 |
| −2 2 4 | 1.9682 | 46.08 | 2 | 882.8 | 15.6 | 150.6 | 29.0 |
| 1 5 −2 | 1.9592 | 46.30 | 2 | 174.9 | 0.6 | 35.3 | 1.6 |
| 5 3 4 | 1.9571 | 46.36 | 2 | 159.2 | 0.5 | 35.6 | 1.6 |
| 5 1 5 | 1.9514 | 46.50 | 2 | 224.1 | 1.0 | 44.1 | 2.4 |
| 3 1 6 | 1.9512 | 46.50 | 2 | 817.3 | 13.1 | 140.1 | 24.7 |
| 1 3 −4 | 1.9508 | 46.52 | 2 | 828.6 | 13.5 | 140.8 | 24.9 |
| 4 −4 1 | 1.9177 | 47.37 | 2 | 534.6 | 5.4 | 97.8 | 11.7 |
| 4 −4 2 | 1.9068 | 47.65 | 2 | 288.2 | 1.5 | 51.0 | 3.1 |
| 1 5 4 | 1.9021 | 47.78 | 2 | 192.9 | 0.7 | 38.2 | 1.8 |
| 2 −3 5 | 1.8882 | 48.15 | 2 | 268.6 | 1.3 | 51.4 | 3.1 |
| 5 1 −1 | 1.8873 | 48.18 | 2 | 200.6 | 0.7 | 37.1 | 1.6 |
| −1 5 3 | 1.8774 | 48.45 | 2 | 786.5 | 11.1 | 132.1 | 20.5 |
| 1 −5 3 | 1.8724 | 48.59 | 2 | 775.3 | 10.7 | 131.2 | 20.1 |
| 2 6 1 | 1.8705 | 48.64 | 2 | 467.0 | 3.9 | 79.4 | 7.4 |
| 4 −4 0 | 1.8687 | 48.69 | 2 | 541.2 | 5.2 | 77.0 | 6.9 |
| 0 4 −4 | 1.8669 | 48.74 | 2 | 193.1 | 0.7 | 43.4 | 2.2 |
| −5 1 1 | 1.8645 | 48.80 | 2 | 782.3 | 10.8 | 132.3 | 20.3 |
| 5 −1 5 | 1.8645 | 48.81 | 2 | 801.2 | 11.3 | 134.6 | 21.0 |
| 4 0 6 | 1.8636 | 48.83 | 2 | 175.6 | 0.5 | 41.3 | 2.0 |
| 2 6 2 | 1.8621 | 48.87 | 2 | 276.1 | 1.3 | 46.4 | 2.5 |
| 6 2 3 | 1.8573 | 49.01 | 2 | 417.6 | 3.0 | 74.2 | 6.3 |
| 1 −6 0 | 1.8542 | 49.09 | 2 | 236.8 | 1.0 | 48.2 | 2.7 |
| 6 2 2 | 1.8475 | 49.28 | 2 | 289.2 | 1.4 | 49.3 | 2.8 |
| 4 −4 3 | 1.8392 | 49.52 | 2 | 381.4 | 2.5 | 39.4 | 1.8 |
| 4 4 5 | 1.8344 | 49.66 | 2 | 815.1 | 11.2 | 137.7 | 21.3 |
| 4 4 −1 | 1.8297 | 49.80 | 2 | 780.7 | 10.2 | 134.1 | 20.2 |
| 2 6 0 | 1.8234 | 49.98 | 2 | 477.1 | 3.8 | 76.3 | 6.5 |
| 6 2 4 | 1.8127 | 50.29 | 2 | 512.8 | 4.3 | 81.1 | 7.3 |
| 2 6 3 | 1.8004 | 50.66 | 2 | 355.5 | 2.0 | 43.7 | 2.1 |
| 6 2 1 | 1.7858 | 51.11 | 2 | 412.7 | 2.7 | 47.1 | 2.4 |
| 0 0 6 | 1.7806 | 51.27 | 2 | 359.2 | 2.0 | 7.8 | 0.1 |
| 4 −4 4 | 1.7309 | 52.85 | 2 | 307.7 | 1.4 | 56.3 | 3.2 |
| 2 6 4 | 1.6997 | 53.90 | 2 | 302.2 | 1.3 | 41.3 | 1.7 |
| 6 2 0 | 1.6862 | 54.36 | 2 | 258.0 | 0.9 | 39.7 | 1.5 |
| 2 0 7 | 1.6576 | 55.38 | 2 | 259.3 | 0.9 | 45.9 | 2.0 |
| 0 2 −6 | 1.6571 | 55.40 | 2 | 181.3 | 0.4 | 39.2 | 1.4 |
| −4 4 2 | 1.6489 | 55.70 | 2 | 413.3 | 2.2 | 80.0 | 6.0 |
| 2 6 −2 | 1.6154 | 56.96 | 2 | 360.8 | 1.6 | 62.8 | 3.6 |
| 6 2 6 | 1.6101 | 57.17 | 2 | 330.1 | 1.3 | 59.2 | 3.1 |
| 4 −4 5 | 1.6024 | 57.46 | 2 | 307.0 | 1.1 | 58.3 | 3.0 |
| 2 6 5 | 1.5786 | 58.41 | 2 | 266.3 | 0.8 | 49.9 | 2.2 |
| 6 2 −1 | 1.5668 | 58.90 | 2 | 248.0 | 0.7 | 46.1 | 1.8 |
| 3 7 2 | 1.5663 | 58.92 | 2 | 255.1 | 0.7 | 49.0 | 2.1 |
| 7 3 3 | 1.5560 | 59.35 | 2 | 234.5 | 0.6 | 44.1 | 1.6 |
| −4 4 3 | 1.5166 | 61.05 | 2 | 684.0 | 4.9 | 130.4 | 13.8 |
| 2 6 −3 | 1.4895 | 62.28 | 2 | 666.5 | 4.5 | 134.4 | 14.2 |
| 6 2 7 | 1.4862 | 62.44 | 2 | 718.4 | 5.2 | 143.9 | 16.2 |
| 4 −4 6 | 1.4702 | 63.19 | 2 | 551.1 | 3.0 | 105.9 | 8.6 |
| 2 6 6 | 1.4525 | 64.05 | 2 | 632.5 | 3.8 | 125.3 | 11.9 |
| 3 −7 1 | 1.4484 | 64.26 | 2 | 293.1 | 0.8 | 53.1 | 2.1 |
| 6 2 −2 | 1.4426 | 64.55 | 2 | 665.3 | 4.1 | 129.4 | 12.5 |
| 7 −3 3 | 1.4406 | 64.65 | 2 | 276.6 | 0.7 | 51.3 | 2.0 |
| 0 8 1 | 1.4334 | 65.01 | 2 | 367.8 | 1.2 | 78.7 | 4.6 |
| 3 −7 2 | 1.4262 | 65.38 | 2 | 317.0 | 0.9 | 57.5 | 2.4 |
| 8 0 3 | 1.4209 | 65.66 | 2 | 409.5 | 1.5 | 85.2 | 5.3 |
| 7 −3 4 | 1.4191 | 65.75 | 2 | 336.5 | 1.0 | 60.4 | 2.7 |
| 0 8 2 | 1.4130 | 66.07 | 2 | 412.2 | 1.5 | 65.4 | 3.1 |
| −4 5 3 | 1.4098 | 66.24 | 2 | 214.3 | 0.4 | 45.0 | 1.5 |
| 7 −3 1 | 1.4071 | 66.38 | 2 | 324.8 | 0.9 | 45.5 | 1.5 |
| 5 7 3 | 1.4014 | 66.69 | 2 | 333.9 | 1.0 | 71.1 | 3.6 |
| 8 0 2 | 1.4003 | 66.75 | 2 | 412.2 | 1.5 | 65.4 | 3.1 |
| 7 5 3 | 1.3968 | 66.94 | 2 | 390.6 | 1.3 | 78.7 | 4.4 |
| 5 7 4 | 1.3823 | 67.73 | 2 | 412.9 | 1.4 | 69.7 | 3.4 |
| 7 5 2 | 1.3768 | 68.04 | 2 | 392.2 | 1.3 | 66.4 | 3.1 |
| 2 −2 8 | 1.3614 | 68.92 | 2 | 558.7 | 2.5 | 116.6 | 9.3 |
| 1 3 8 | 1.3594 | 69.03 | 2 | 571.8 | 2.7 | 115.5 | 9.1 |
| 2 −8 0 | 1.3572 | 69.16 | 2 | 239.7 | 0.5 | 47.4 | 1.5 |
| 3 1 −6 | 1.3558 | 69.24 | 2 | 550.5 | 2.4 | 113.3 | 8.7 |
| 0 8 −2 | 1.3492 | 69.63 | 2 | 219.3 | 0.4 | 48.4 | 1.6 |
| 2 7 −3 | 1.3450 | 69.88 | 2 | 245.7 | 0.5 | 53.2 | 1.9 |

### Ordering F3-1

DFT's static cell, in P1, has a = 11.455, b = 11.482 and c = 11.761 Å, with α = 82.3°, β = 64.9° and γ = 81.6°. The thermal strain comes from the learned potential's phonons in twelve strained cells. To first order it is the elastic compliance times Σ E·γ/V, where E is a mode's energy with its zero-point part, γ its Grüneisen tensor and V the volume. At 300 K that gives 0.62%, 0.62% and 0.54% along a, b and c. The cell then has a = 11.526, b = 11.553 and c = 11.825 Å, with α = 82.2°, β = 64.8° and γ = 81.5°, which is 1.7% larger in volume. The fractional coordinates are left as DFT's.

#### Thermal motion

An atom of mass m has U = Σ E·e·e*/(m·ω²), averaged over the mesh's wave vectors and summed over the branches, where E is a mode's energy with its zero-point part and e the atom's part of its eigenvector. These come from the learned potential's harmonic phonons, on a mesh of 8×6×8. A finite mesh misses a little of the longest waves' motion. At 300 K the distinct sites have the following, in Å², with B = 8π²U for the mean.

| Element and Wyckoff letter | x | y | z | Least U | Middle | Greatest | Mean U | B |
| --- | --- | --- | --- | --- | --- | --- | --- | --- |
| Na a | 0.3924 | 0.8467 | 0.0332 | 0.0419 | 0.0525 | 0.0624 | 0.0522 | 4.13 |
| Cu a | 0.0451 | 0.7625 | 0.3839 | 0.0356 | 0.0372 | 0.0402 | 0.0377 | 2.98 |
| Cu a | 0.3229 | 0.8107 | 0.7115 | 0.0343 | 0.0376 | 0.0407 | 0.0375 | 2.96 |
| Cu a | 0.5522 | 0.2672 | 0.3757 | 0.0309 | 0.0348 | 0.0368 | 0.0342 | 2.70 |
| Cu a | 0.9074 | 0.3173 | 0.0441 | 0.0294 | 0.0309 | 0.0357 | 0.0320 | 2.52 |
| Cu a | 0.2656 | 0.2138 | 0.0460 | 0.0309 | 0.0339 | 0.0389 | 0.0346 | 2.73 |
| Cu a | 0.8325 | 0.3134 | 0.7131 | 0.0303 | 0.0364 | 0.0377 | 0.0348 | 2.74 |
| Zn a | 0.7023 | 0.6838 | 0.7087 | 0.0242 | 0.0256 | 0.0271 | 0.0256 | 2.02 |
| Zn a | 0.4183 | 0.6365 | 0.3868 | 0.0241 | 0.0252 | 0.0268 | 0.0254 | 2.00 |
| Zn a | 0.1380 | 0.5766 | 0.0476 | 0.0228 | 0.0244 | 0.0268 | 0.0247 | 1.95 |
| Zn a | 0.2078 | 0.1893 | 0.7091 | 0.0225 | 0.0227 | 0.0245 | 0.0232 | 1.83 |
| Zn a | 0.9252 | 0.1394 | 0.3750 | 0.0217 | 0.0230 | 0.0244 | 0.0231 | 1.82 |
| Zn a | 0.6470 | 0.0949 | 0.0448 | 0.0227 | 0.0240 | 0.0242 | 0.0236 | 1.87 |
| Ag a | 0.6645 | 0.8984 | 0.3862 | 0.0362 | 0.0408 | 0.0469 | 0.0413 | 3.26 |
| Ag a | 0.7677 | 0.7034 | 0.0514 | 0.0405 | 0.0464 | 0.0486 | 0.0451 | 3.56 |
| Ag a | 0.9514 | 0.9456 | 0.7099 | 0.0380 | 0.0394 | 0.0422 | 0.0398 | 3.15 |
| Ag a | 0.1744 | 0.3903 | 0.3753 | 0.0354 | 0.0395 | 0.0428 | 0.0392 | 3.10 |
| Ag a | 0.4510 | 0.4432 | 0.7170 | 0.0375 | 0.0390 | 0.0402 | 0.0389 | 3.07 |
| I a | 0.5570 | 0.8617 | 0.6533 | 0.0214 | 0.0276 | 0.0296 | 0.0262 | 2.07 |
| I a | 0.0266 | 0.5730 | 0.2945 | 0.0192 | 0.0258 | 0.0301 | 0.0250 | 1.98 |
| I a | 0.9448 | 0.7267 | 0.6278 | 0.0208 | 0.0245 | 0.0305 | 0.0252 | 1.99 |
| I a | 0.7151 | 0.4846 | 0.6160 | 0.0215 | 0.0222 | 0.0264 | 0.0234 | 1.85 |
| I a | 0.2820 | 0.8103 | 0.3164 | 0.0216 | 0.0304 | 0.0388 | 0.0303 | 2.39 |
| I a | 0.5995 | 0.6466 | 0.9534 | 0.0230 | 0.0314 | 0.0430 | 0.0325 | 2.56 |
| I a | 0.6603 | 0.6722 | 0.3163 | 0.0215 | 0.0296 | 0.0312 | 0.0274 | 2.17 |
| I a | 0.4345 | 0.4411 | 0.2864 | 0.0209 | 0.0242 | 0.0284 | 0.0245 | 1.94 |
| I a | 0.8441 | 0.9340 | 0.9762 | 0.0205 | 0.0285 | 0.0345 | 0.0278 | 2.20 |
| I a | 0.3010 | 0.6193 | 0.6325 | 0.0219 | 0.0255 | 0.0295 | 0.0256 | 2.02 |
| I a | 0.1913 | 0.7920 | 0.9551 | 0.0211 | 0.0260 | 0.0352 | 0.0274 | 2.16 |
| I a | 0.9800 | 0.5286 | 0.9560 | 0.0199 | 0.0251 | 0.0292 | 0.0248 | 1.96 |
| I a | 0.0692 | 0.3627 | 0.6406 | 0.0201 | 0.0239 | 0.0281 | 0.0240 | 1.90 |
| I a | 0.5270 | 0.0776 | 0.2910 | 0.0192 | 0.0252 | 0.0283 | 0.0242 | 1.91 |
| I a | 0.4529 | 0.2294 | 0.6189 | 0.0190 | 0.0212 | 0.0289 | 0.0230 | 1.82 |
| I a | 0.2140 | 0.9912 | 0.6169 | 0.0197 | 0.0246 | 0.0261 | 0.0235 | 1.85 |
| I a | 0.7950 | 0.3082 | 0.2888 | 0.0193 | 0.0202 | 0.0284 | 0.0226 | 1.79 |
| I a | 0.1081 | 0.1627 | 0.9583 | 0.0185 | 0.0220 | 0.0262 | 0.0222 | 1.76 |
| I a | 0.1705 | 0.1727 | 0.2889 | 0.0193 | 0.0240 | 0.0288 | 0.0240 | 1.90 |
| I a | 0.9290 | 0.9369 | 0.2922 | 0.0201 | 0.0250 | 0.0309 | 0.0253 | 2.00 |
| I a | 0.3429 | 0.4237 | 0.9825 | 0.0224 | 0.0252 | 0.0265 | 0.0247 | 1.95 |
| I a | 0.8108 | 0.1282 | 0.6214 | 0.0184 | 0.0252 | 0.0286 | 0.0241 | 1.90 |
| I a | 0.7340 | 0.3019 | 0.9583 | 0.0197 | 0.0201 | 0.0274 | 0.0224 | 1.77 |
| I a | 0.4870 | 0.0834 | 0.9415 | 0.0202 | 0.0241 | 0.0355 | 0.0266 | 2.10 |

| T (K) | Mean U of Na | Mean U of Cu | Mean U of Zn | Mean U of Ag | Mean U of I |
| --- | --- | --- | --- | --- | --- |
| 0 | 0.0067 | 0.0038 | 0.0028 | 0.0032 | 0.0023 |
| 100 | 0.0188 | 0.0122 | 0.0086 | 0.0140 | 0.0087 |
| 200 | 0.0353 | 0.0236 | 0.0163 | 0.0274 | 0.0169 |
| 300 | 0.0522 | 0.0351 | 0.0243 | 0.0409 | 0.0253 |
| 400 | 0.0693 | 0.0467 | 0.0322 | 0.0544 | 0.0337 |
| 600 | 0.1036 | 0.0699 | 0.0482 | 0.0816 | 0.0504 |
| 900 | 0.1552 | 0.1048 | 0.0723 | 0.1223 | 0.0756 |

#### The strongest X-ray line, worked through

For 0 0 3, d = 3.5558 Å, so 2θ = 25.02° and sin θ/λ = 0.1406 per Å. Each element's sum is over its atoms in the calculated cell of 42, and holds their phases and thermal factors.

| Element | f (electrons) | Sum, real part | Imaginary part |
| --- | --- | --- | --- |
| Na | 9.15 | 0.741 | 0.535 |
| Cu | 25.70 | 3.705 | 4.316 |
| Zn | 26.46 | 3.786 | 4.343 |
| Ag | 41.71 | 2.891 | 3.675 |
| I | 46.36 | 16.889 | −14.883 |

Adding f times each sum gives |F| = 1147.2 electrons. The line's strength is |F|² times the number of equivalent reflections, 2, times the Lorentz and polarisation factor (1 + cos²2θ)/(sin²θ·cos θ) = 39.7. Neutrons have the same form without the factor 1 + cos²2θ.

#### Lines

From 2θ = 3.1° to 70°, 191 distinct reflections reach 1% of the strongest for X-rays or for neutrons. These are the 150 strongest. Reflections that overlap are listed apart.

| h k l | d (Å) | 2θ (°) | Equivalents | X-ray F (electrons) | X-ray strength (strongest = 100) | Neutron F (fm) | Neutron strength (strongest = 100) |
| --- | --- | --- | --- | --- | --- | --- | --- |
| 0 1 0 | 11.3889 | 7.76 | 2 | 45.3 | 1.7 | 10.1 | 4.0 |
| 0 1 1 | 8.1182 | 10.89 | 2 | 45.4 | 0.9 | 10.6 | 2.3 |
| 0 1 −1 | 7.4907 | 11.80 | 2 | 42.1 | 0.6 | 10.0 | 1.7 |
| 1 −1 0 | 7.3117 | 12.09 | 2 | 70.9 | 1.7 | 6.1 | 0.6 |
| 0 2 0 | 5.6944 | 15.55 | 2 | 104.3 | 2.2 | 35.6 | 12.7 |
| 2 0 1 | 5.6815 | 15.58 | 2 | 150.0 | 4.6 | 34.6 | 11.9 |
| 1 1 2 | 5.5182 | 16.05 | 2 | 148.8 | 4.2 | 40.7 | 15.6 |
| 1 1 −1 | 5.5159 | 16.06 | 2 | 149.4 | 4.2 | 41.2 | 15.9 |
| 1 −1 2 | 4.9052 | 18.07 | 2 | 127.0 | 2.4 | 14.8 | 1.6 |
| 0 2 −1 | 4.8636 | 18.23 | 2 | 107.6 | 1.7 | 18.0 | 2.4 |
| 2 0 2 | 4.8565 | 18.25 | 2 | 40.6 | 0.2 | 20.6 | 3.1 |
| 2 2 1 | 4.3717 | 20.30 | 2 | 201.4 | 4.8 | 25.1 | 3.7 |
| 0 2 2 | 4.0591 | 21.88 | 2 | 104.4 | 1.1 | 17.8 | 1.6 |
| 2 0 −1 | 4.0532 | 21.91 | 2 | 24.6 | 0.1 | 17.1 | 1.5 |
| 1 3 1 | 3.7561 | 23.67 | 2 | 670.6 | 38.4 | 95.9 | 40.4 |
| 3 1 1 | 3.7482 | 23.72 | 2 | 671.2 | 38.3 | 97.4 | 41.5 |
| 2 −2 1 | 3.7447 | 23.74 | 2 | 687.8 | 40.1 | 100.7 | 44.3 |
| 1 3 0 | 3.6876 | 24.11 | 2 | 397.2 | 13.0 | 57.4 | 14.0 |
| 3 1 2 | 3.6810 | 24.16 | 2 | 388.0 | 12.3 | 55.6 | 13.1 |
| 2 −2 0 | 3.6559 | 24.33 | 2 | 380.7 | 11.7 | 54.2 | 12.3 |
| 0 0 3 | 3.5558 | 25.02 | 2 | 1147.2 | 100.0 | 159.1 | 100.0 |
| 1 −1 3 | 3.5499 | 25.06 | 2 | 203.6 | 3.1 | 19.0 | 1.4 |
| 1 −3 0 | 3.4543 | 25.77 | 2 | 182.1 | 2.4 | 39.1 | 5.7 |
| 3 −1 1 | 3.4484 | 25.82 | 2 | 232.5 | 3.8 | 39.1 | 5.7 |
| 2 −2 2 | 3.4223 | 26.02 | 2 | 759.3 | 40.4 | 94.2 | 32.5 |
| 1 3 2 | 3.4140 | 26.08 | 2 | 804.0 | 45.0 | 101.9 | 37.9 |
| 3 1 0 | 3.4073 | 26.13 | 2 | 782.9 | 42.5 | 98.1 | 35.0 |
| 1 3 −1 | 3.2656 | 27.29 | 2 | 500.7 | 15.9 | 44.4 | 6.6 |
| 3 1 3 | 3.2617 | 27.32 | 2 | 518.5 | 17.0 | 48.0 | 7.7 |
| −2 2 1 | 3.2291 | 27.60 | 2 | 525.3 | 17.0 | 49.9 | 8.1 |
| 3 −1 0 | 3.2208 | 27.67 | 2 | 53.1 | 0.2 | 22.8 | 1.7 |
| 0 2 3 | 3.1314 | 28.48 | 2 | 116.0 | 0.8 | 33.6 | 3.5 |
| 2 0 −2 | 3.1284 | 28.51 | 2 | 269.4 | 4.2 | 46.1 | 6.5 |
| 1 −3 2 | 2.9886 | 29.87 | 2 | 216.1 | 2.4 | 33.5 | 3.2 |
| −1 1 3 | 2.9331 | 30.45 | 2 | 188.3 | 1.8 | 24.0 | 1.6 |
| 0 2 −3 | 2.9126 | 30.67 | 2 | 192.9 | 1.8 | 44.7 | 5.4 |
| 2 0 4 | 2.9116 | 30.68 | 2 | 196.4 | 1.9 | 33.6 | 3.0 |
| 1 3 3 | 2.9075 | 30.73 | 2 | 209.7 | 2.2 | 24.5 | 1.6 |
| 3 1 −1 | 2.9030 | 30.78 | 2 | 192.1 | 1.8 | 18.2 | 0.9 |
| 0 4 0 | 2.8472 | 31.39 | 2 | 196.5 | 1.8 | 19.7 | 1.0 |
| 4 0 2 | 2.8408 | 31.47 | 2 | 220.9 | 2.3 | 22.9 | 1.3 |
| 2 2 4 | 2.7591 | 32.42 | 2 | 245.2 | 2.6 | 32.5 | 2.6 |
| 2 2 −2 | 2.7580 | 32.44 | 2 | 281.6 | 3.5 | 37.1 | 3.3 |
| 1 3 −2 | 2.7568 | 32.45 | 2 | 345.7 | 5.2 | 47.3 | 5.4 |
| 3 1 4 | 2.7548 | 32.48 | 2 | 342.0 | 5.1 | 46.2 | 5.2 |
| −2 2 2 | 2.7260 | 32.83 | 2 | 326.0 | 4.5 | 44.7 | 4.7 |
| 2 4 1 | 2.7182 | 32.93 | 2 | 183.0 | 1.4 | 38.1 | 3.4 |
| 4 2 2 | 2.7139 | 32.98 | 2 | 202.9 | 1.7 | 45.7 | 4.9 |
| 3 3 3 | 2.6972 | 33.19 | 2 | 262.8 | 2.9 | 54.3 | 6.8 |
| 3 3 0 | 2.6964 | 33.20 | 2 | 118.3 | 0.6 | 28.5 | 1.9 |
| 4 0 3 | 2.6922 | 33.25 | 2 | 208.1 | 1.8 | 28.1 | 1.8 |
| 1 −3 3 | 2.5616 | 35.00 | 2 | 212.1 | 1.7 | 46.5 | 4.5 |
| 3 −1 4 | 2.5596 | 35.03 | 2 | 156.2 | 0.9 | 29.2 | 1.8 |
| 2 −2 4 | 2.4526 | 36.61 | 2 | 552.5 | 10.2 | 87.3 | 14.7 |
| 1 3 4 | 2.4371 | 36.85 | 2 | 502.7 | 8.4 | 77.7 | 11.5 |
| 3 1 −2 | 2.4342 | 36.90 | 2 | 509.4 | 8.6 | 80.2 | 12.3 |
| −1 3 3 | 2.4015 | 37.42 | 2 | 106.4 | 0.4 | 29.3 | 1.6 |
| −3 1 2 | 2.3991 | 37.46 | 2 | 246.3 | 1.9 | 45.8 | 3.9 |
| 1 3 −3 | 2.3127 | 38.91 | 2 | 318.2 | 3.0 | 53.5 | 5.0 |
| 3 1 5 | 2.3117 | 38.93 | 2 | 337.7 | 3.3 | 57.3 | 5.7 |
| 1 5 1 | 2.3053 | 39.04 | 2 | 136.2 | 0.5 | 31.6 | 1.7 |
| 2 −4 2 | 2.2939 | 39.24 | 2 | 67.2 | 0.1 | 30.9 | 1.6 |
| 4 −2 3 | 2.2915 | 39.29 | 2 | 206.2 | 1.2 | 48.0 | 3.9 |
| −2 2 3 | 2.2893 | 39.32 | 2 | 367.1 | 3.9 | 61.8 | 6.5 |
| 1 1 5 | 2.2882 | 39.35 | 2 | 207.4 | 1.2 | 48.1 | 3.9 |
| −2 4 1 | 2.2785 | 39.52 | 2 | 104.9 | 0.3 | 35.9 | 2.2 |
| 4 −2 0 | 2.2758 | 39.57 | 2 | 129.4 | 0.5 | 35.7 | 2.1 |
| 1 5 2 | 2.2336 | 40.35 | 2 | 111.3 | 0.3 | 30.9 | 1.5 |
| 2 4 4 | 2.2009 | 40.97 | 2 | 162.1 | 0.7 | 34.9 | 1.9 |
| 4 2 −1 | 2.1978 | 41.03 | 2 | 180.9 | 0.9 | 45.7 | 3.3 |
| 4 4 2 | 2.1858 | 41.27 | 2 | 1205.8 | 37.4 | 202.7 | 64.0 |
| 1 −5 0 | 2.1792 | 41.40 | 2 | 1192.6 | 36.3 | 200.0 | 61.9 |
| 5 −1 2 | 2.1747 | 41.49 | 2 | 1210.4 | 37.3 | 203.2 | 63.7 |
| 2 4 −2 | 2.1203 | 42.61 | 2 | 189.7 | 0.9 | 39.8 | 2.3 |
| 4 2 5 | 2.1190 | 42.63 | 2 | 133.5 | 0.4 | 32.9 | 1.6 |
| 2 −2 5 | 2.0715 | 43.66 | 2 | 973.6 | 21.5 | 163.8 | 37.8 |
| 1 3 5 | 2.0584 | 43.95 | 2 | 999.5 | 22.3 | 169.8 | 40.2 |
| 3 1 −3 | 2.0565 | 44.00 | 2 | 978.5 | 21.4 | 165.7 | 38.2 |
| −1 3 4 | 2.0480 | 44.19 | 2 | 159.8 | 0.6 | 34.2 | 1.6 |
| −3 3 2 | 2.0396 | 44.38 | 2 | 320.4 | 2.2 | 45.1 | 2.8 |
| 1 5 −2 | 1.9733 | 45.95 | 2 | 198.6 | 0.8 | 35.9 | 1.7 |
| 1 3 −4 | 1.9614 | 46.25 | 2 | 818.4 | 13.3 | 141.9 | 25.7 |
| 3 1 6 | 1.9610 | 46.26 | 2 | 833.6 | 13.8 | 144.1 | 26.5 |
| −2 2 4 | 1.9440 | 46.69 | 2 | 810.1 | 12.8 | 140.0 | 24.6 |
| 5 1 −1 | 1.8941 | 47.99 | 2 | 159.5 | 0.5 | 40.3 | 1.9 |
| 2 6 1 | 1.8897 | 48.11 | 2 | 488.0 | 4.3 | 87.2 | 9.1 |
| 6 2 3 | 1.8859 | 48.22 | 2 | 493.8 | 4.4 | 86.8 | 8.9 |
| 4 −4 1 | 1.8782 | 48.43 | 2 | 450.3 | 3.6 | 77.8 | 7.1 |
| 2 6 2 | 1.8781 | 48.43 | 2 | 220.7 | 0.9 | 40.4 | 1.9 |
| 6 2 2 | 1.8741 | 48.54 | 2 | 272.9 | 1.3 | 48.5 | 2.8 |
| 4 −4 2 | 1.8724 | 48.59 | 2 | 280.0 | 1.4 | 48.8 | 2.8 |
| 1 −5 3 | 1.8662 | 48.76 | 2 | 809.5 | 11.6 | 136.5 | 21.7 |
| 5 −1 5 | 1.8638 | 48.82 | 2 | 819.5 | 11.8 | 138.2 | 22.2 |
| 4 4 5 | 1.8625 | 48.86 | 2 | 793.7 | 11.1 | 134.6 | 21.1 |
| 4 4 −1 | 1.8618 | 48.88 | 2 | 797.8 | 11.2 | 135.8 | 21.4 |
| −1 5 3 | 1.8499 | 49.22 | 2 | 768.1 | 10.2 | 130.4 | 19.5 |
| −5 1 1 | 1.8468 | 49.30 | 2 | 775.6 | 10.4 | 131.9 | 19.9 |
| 2 6 0 | 1.8438 | 49.39 | 2 | 511.1 | 4.5 | 77.7 | 6.9 |
| 6 2 4 | 1.8405 | 49.48 | 2 | 540.5 | 5.0 | 83.1 | 7.9 |
| 6 0 4 | 1.8396 | 49.51 | 2 | 161.6 | 0.4 | 42.4 | 2.0 |
| 5 −3 2 | 1.8395 | 49.51 | 2 | 121.9 | 0.3 | 38.5 | 1.7 |
| 3 3 −3 | 1.8386 | 49.54 | 2 | 161.4 | 0.4 | 37.6 | 1.6 |
| 0 6 2 | 1.8355 | 49.63 | 2 | 164.8 | 0.5 | 43.0 | 2.1 |
| 4 −4 0 | 1.8279 | 49.85 | 2 | 567.9 | 5.4 | 88.8 | 8.9 |
| 2 6 3 | 1.8120 | 50.32 | 2 | 356.2 | 2.1 | 39.2 | 1.7 |
| 4 −4 3 | 1.8119 | 50.32 | 2 | 335.2 | 1.8 | 33.4 | 1.2 |
| 6 2 1 | 1.8082 | 50.43 | 2 | 343.9 | 1.9 | 38.5 | 1.6 |
| 0 0 6 | 1.7779 | 51.35 | 2 | 360.5 | 2.0 | 8.1 | 0.1 |
| 0 2 6 | 1.7373 | 52.64 | 2 | 165.3 | 0.4 | 44.2 | 2.0 |
| 4 −4 4 | 1.7112 | 53.51 | 2 | 257.0 | 0.9 | 40.4 | 1.6 |
| 2 −4 5 | 1.7009 | 53.86 | 2 | 182.4 | 0.5 | 45.5 | 2.0 |
| 5 5 4 | 1.6983 | 53.95 | 2 | 181.6 | 0.5 | 45.0 | 2.0 |
| 2 0 7 | 1.6595 | 55.31 | 2 | 237.6 | 0.7 | 48.3 | 2.2 |
| −3 5 2 | 1.6469 | 55.78 | 2 | 183.5 | 0.4 | 42.7 | 1.7 |
| 2 6 −2 | 1.6328 | 56.30 | 2 | 450.1 | 2.6 | 83.3 | 6.4 |
| 6 2 6 | 1.6308 | 56.37 | 2 | 418.3 | 2.2 | 75.6 | 5.3 |
| −4 4 2 | 1.6145 | 56.99 | 2 | 336.9 | 1.4 | 60.6 | 3.3 |
| 3 7 2 | 1.5868 | 58.08 | 2 | 231.7 | 0.6 | 46.8 | 1.9 |
| 2 6 5 | 1.5823 | 58.26 | 2 | 237.3 | 0.7 | 48.6 | 2.1 |
| 6 2 −1 | 1.5796 | 58.37 | 2 | 249.0 | 0.7 | 48.8 | 2.1 |
| 4 6 −1 | 1.5221 | 60.81 | 2 | 166.4 | 0.3 | 43.3 | 1.5 |
| 2 6 −3 | 1.5043 | 61.60 | 2 | 685.1 | 4.9 | 132.6 | 14.1 |
| 6 2 7 | 1.5029 | 61.67 | 2 | 735.9 | 5.6 | 143.2 | 16.5 |
| 7 1 0 | 1.4896 | 62.28 | 2 | 279.2 | 0.8 | 45.7 | 1.6 |
| 6 0 7 | 1.4891 | 62.30 | 2 | 196.3 | 0.4 | 49.5 | 1.9 |
| −4 4 3 | 1.4872 | 62.39 | 2 | 724.4 | 5.3 | 142.4 | 16.0 |
| 3 7 −1 | 1.4651 | 63.44 | 2 | 224.1 | 0.5 | 50.6 | 2.0 |
| 4 −4 6 | 1.4616 | 63.61 | 2 | 607.9 | 3.6 | 120.1 | 11.1 |
| 2 6 6 | 1.4538 | 63.99 | 2 | 597.6 | 3.4 | 116.8 | 10.4 |
| 6 2 −2 | 1.4515 | 64.11 | 2 | 585.3 | 3.3 | 116.7 | 10.3 |
| 5 1 8 | 1.4371 | 64.82 | 2 | 197.6 | 0.4 | 47.6 | 1.7 |
| 7 3 0 | 1.4310 | 65.14 | 2 | 223.4 | 0.5 | 47.9 | 1.7 |
| 5 7 3 | 1.4298 | 65.20 | 2 | 345.6 | 1.1 | 67.4 | 3.4 |
| 7 5 3 | 1.4285 | 65.27 | 2 | 343.0 | 1.1 | 70.0 | 3.6 |
| 0 8 1 | 1.4262 | 65.38 | 2 | 323.5 | 1.0 | 62.4 | 2.9 |
| 3 −7 1 | 1.4243 | 65.48 | 2 | 355.8 | 1.2 | 73.7 | 4.0 |
| 8 0 3 | 1.4229 | 65.55 | 2 | 322.0 | 0.9 | 65.3 | 3.1 |
| 7 −3 3 | 1.4223 | 65.58 | 2 | 363.0 | 1.2 | 74.7 | 4.1 |
| 5 7 4 | 1.4085 | 66.31 | 2 | 449.2 | 1.8 | 80.8 | 4.7 |
| 5 5 7 | 1.4075 | 66.36 | 2 | 192.1 | 0.3 | 48.5 | 1.7 |
| 7 5 2 | 1.4071 | 66.38 | 2 | 415.4 | 1.5 | 72.2 | 3.8 |
| 8 2 5 | 1.4069 | 66.39 | 2 | 203.7 | 0.4 | 48.7 | 1.7 |
| 3 −7 2 | 1.4056 | 66.46 | 2 | 372.5 | 1.2 | 63.1 | 2.9 |
| 1 1 8 | 1.4040 | 66.55 | 2 | 238.9 | 0.5 | 54.7 | 2.2 |
| 0 8 2 | 1.4039 | 66.55 | 2 | 452.1 | 1.8 | 81.3 | 4.7 |
| 7 −3 4 | 1.4037 | 66.56 | 2 | 378.3 | 1.3 | 63.6 | 2.9 |
| 8 0 2 | 1.4006 | 66.73 | 2 | 442.8 | 1.7 | 77.4 | 4.3 |
| 2 −2 8 | 1.3622 | 68.87 | 2 | 568.0 | 2.6 | 115.0 | 9.1 |
| 1 3 8 | 1.3553 | 69.27 | 2 | 569.8 | 2.6 | 116.3 | 9.2 |
| 3 1 −6 | 1.3546 | 69.31 | 2 | 560.2 | 2.5 | 114.9 | 9.0 |

### Ordering F3-516

DFT's static cell, in P1, has a = 11.377, b = 11.459 and c = 11.747 Å, with α = 65.8°, β = 82.4° and γ = 82.9°. The thermal strain comes from the learned potential's phonons in twelve strained cells. To first order it is the elastic compliance times Σ E·γ/V, where E is a mode's energy with its zero-point part, γ its Grüneisen tensor and V the volume. At 300 K that gives 0.65%, 0.57% and 0.46% along a, b and c. The cell then has a = 11.451, b = 11.525 and c = 11.802 Å, with α = 65.8°, β = 82.4° and γ = 83.1°, which is 1.7% larger in volume. The fractional coordinates are left as DFT's.

#### Thermal motion

An atom of mass m has U = Σ E·e·e*/(m·ω²), averaged over the mesh's wave vectors and summed over the branches, where E is a mode's energy with its zero-point part and e the atom's part of its eigenvector. These come from the learned potential's harmonic phonons, on a mesh of 8×8×8. A finite mesh misses a little of the longest waves' motion. At 300 K the distinct sites have the following, in Å², with B = 8π²U for the mean.

| Element and Wyckoff letter | x | y | z | Least U | Middle | Greatest | Mean U | B |
| --- | --- | --- | --- | --- | --- | --- | --- | --- |
| Zn a | 0.1690 | 0.6028 | 0.9531 | 0.0231 | 0.0247 | 0.0275 | 0.0251 | 1.98 |
| Ag a | 0.2377 | 0.9589 | 0.6219 | 0.0370 | 0.0390 | 0.0480 | 0.0413 | 3.26 |
| Ag a | 0.1689 | 0.6776 | 0.2801 | 0.0363 | 0.0399 | 0.0493 | 0.0419 | 3.31 |
| Ag a | 0.7408 | 0.4512 | 0.6151 | 0.0361 | 0.0382 | 0.0508 | 0.0417 | 3.29 |
| Zn a | 0.6677 | 0.0993 | 0.9501 | 0.0229 | 0.0245 | 0.0245 | 0.0240 | 1.89 |
| Cu a | 0.7944 | 0.7380 | 0.9536 | 0.0309 | 0.0331 | 0.0357 | 0.0332 | 2.62 |
| Ag a | 0.6763 | 0.1726 | 0.2884 | 0.0379 | 0.0394 | 0.0448 | 0.0407 | 3.22 |
| Cu a | 0.3005 | 0.3054 | 0.2832 | 0.0320 | 0.0346 | 0.0374 | 0.0347 | 2.74 |
| Na a | 0.3722 | 0.5635 | 0.6181 | 0.0444 | 0.0557 | 0.0646 | 0.0549 | 4.33 |
| Cu a | 0.4306 | 0.8535 | 0.9508 | 0.0320 | 0.0333 | 0.0358 | 0.0337 | 2.66 |
| Cu a | 0.7978 | 0.8056 | 0.2869 | 0.0308 | 0.0341 | 0.0374 | 0.0341 | 2.69 |
| Cu a | 0.8623 | 0.0752 | 0.6203 | 0.0323 | 0.0329 | 0.0367 | 0.0340 | 2.68 |
| Ag a | 0.9268 | 0.3549 | 0.9547 | 0.0397 | 0.0418 | 0.0443 | 0.0419 | 3.31 |
| Zn a | 0.1142 | 0.3166 | 0.6244 | 0.0244 | 0.0257 | 0.0279 | 0.0260 | 2.05 |
| Cu a | 0.2902 | 0.2208 | 0.9636 | 0.0328 | 0.0355 | 0.0380 | 0.0355 | 2.80 |
| Zn a | 0.0553 | 0.0498 | 0.2942 | 0.0229 | 0.0238 | 0.0257 | 0.0241 | 1.90 |
| Zn a | 0.6240 | 0.8247 | 0.6277 | 0.0232 | 0.0242 | 0.0265 | 0.0246 | 1.95 |
| Zn a | 0.5564 | 0.5589 | 0.2760 | 0.0233 | 0.0244 | 0.0275 | 0.0251 | 1.98 |
| I a | 0.1268 | 0.4161 | 0.3781 | 0.0209 | 0.0245 | 0.0278 | 0.0244 | 1.93 |
| I a | 0.4574 | 0.9598 | 0.7071 | 0.0202 | 0.0234 | 0.0286 | 0.0241 | 1.90 |
| I a | 0.2654 | 0.0615 | 0.3583 | 0.0201 | 0.0223 | 0.0275 | 0.0233 | 1.84 |
| I a | 0.4955 | 0.3195 | 0.3734 | 0.0207 | 0.0257 | 0.0280 | 0.0248 | 1.96 |
| I a | 0.1725 | 0.7042 | 0.7099 | 0.0233 | 0.0290 | 0.0450 | 0.0324 | 2.56 |
| I a | 0.3224 | 0.4006 | 0.0381 | 0.0199 | 0.0232 | 0.0279 | 0.0237 | 1.87 |
| I a | 0.3147 | 0.2935 | 0.7210 | 0.0217 | 0.0268 | 0.0357 | 0.0281 | 2.22 |
| I a | 0.5807 | 0.5837 | 0.7315 | 0.0218 | 0.0305 | 0.0466 | 0.0330 | 2.60 |
| I a | 0.0821 | 0.1335 | 0.0488 | 0.0202 | 0.0244 | 0.0298 | 0.0248 | 1.96 |
| I a | 0.3941 | 0.7027 | 0.3445 | 0.0243 | 0.0306 | 0.0377 | 0.0309 | 2.44 |
| I a | 0.2103 | 0.7882 | 0.0166 | 0.0194 | 0.0266 | 0.0287 | 0.0249 | 1.96 |
| I a | 0.4522 | 0.0256 | 0.0396 | 0.0199 | 0.0214 | 0.0237 | 0.0217 | 1.71 |
| I a | 0.6231 | 0.9152 | 0.3837 | 0.0204 | 0.0251 | 0.0273 | 0.0243 | 1.92 |
| I a | 0.9605 | 0.4704 | 0.6909 | 0.0231 | 0.0288 | 0.0305 | 0.0275 | 2.17 |
| I a | 0.7625 | 0.5636 | 0.3530 | 0.0203 | 0.0221 | 0.0269 | 0.0231 | 1.82 |
| I a | 0.9932 | 0.8116 | 0.3816 | 0.0198 | 0.0243 | 0.0263 | 0.0235 | 1.85 |
| I a | 0.6846 | 0.1953 | 0.7036 | 0.0204 | 0.0244 | 0.0269 | 0.0239 | 1.89 |
| I a | 0.8262 | 0.9058 | 0.0427 | 0.0192 | 0.0218 | 0.0263 | 0.0224 | 1.77 |
| I a | 0.8251 | 0.8330 | 0.7096 | 0.0206 | 0.0221 | 0.0254 | 0.0227 | 1.79 |
| I a | 0.0491 | 0.0821 | 0.7212 | 0.0212 | 0.0245 | 0.0321 | 0.0260 | 2.05 |
| I a | 0.5829 | 0.6546 | 0.0307 | 0.0191 | 0.0226 | 0.0274 | 0.0230 | 1.82 |
| I a | 0.8912 | 0.1842 | 0.3779 | 0.0212 | 0.0247 | 0.0268 | 0.0242 | 1.91 |
| I a | 0.6888 | 0.2821 | 0.0251 | 0.0206 | 0.0267 | 0.0314 | 0.0263 | 2.07 |
| I a | 0.9513 | 0.5415 | 0.0487 | 0.0208 | 0.0234 | 0.0269 | 0.0237 | 1.87 |

| T (K) | Mean U of Zn | Mean U of Ag | Mean U of Cu | Mean U of Na | Mean U of I |
| --- | --- | --- | --- | --- | --- |
| 0 | 0.0028 | 0.0032 | 0.0037 | 0.0066 | 0.0022 |
| 100 | 0.0088 | 0.0142 | 0.0119 | 0.0197 | 0.0087 |
| 200 | 0.0167 | 0.0278 | 0.0230 | 0.0371 | 0.0169 |
| 300 | 0.0248 | 0.0415 | 0.0342 | 0.0549 | 0.0253 |
| 400 | 0.0330 | 0.0553 | 0.0455 | 0.0728 | 0.0336 |
| 600 | 0.0493 | 0.0828 | 0.0681 | 0.1089 | 0.0504 |
| 900 | 0.0739 | 0.1242 | 0.1020 | 0.1631 | 0.0755 |

#### The strongest X-ray line, worked through

For 0 0 3, d = 3.5737 Å, so 2θ = 24.90° and sin θ/λ = 0.1399 per Å. Each element's sum is over its atoms in the calculated cell of 42, and holds their phases and thermal factors.

| Element | f (electrons) | Sum, real part | Imaginary part |
| --- | --- | --- | --- |
| Zn | 26.49 | 3.731 | −4.355 |
| Ag | 41.75 | 2.899 | −3.685 |
| Cu | 25.72 | 3.689 | −4.320 |
| Na | 9.16 | 0.562 | −0.731 |
| I | 46.41 | 16.629 | 15.069 |

Adding f times each sum gives |F| = 1135.4 electrons. The line's strength is |F|² times the number of equivalent reflections, 2, times the Lorentz and polarisation factor (1 + cos²2θ)/(sin²θ·cos θ) = 40.2. Neutrons have the same form without the factor 1 + cos²2θ.

#### Lines

From 2θ = 3.1° to 70°, 190 distinct reflections reach 1% of the strongest for X-rays or for neutrons. These are the 150 strongest. Reflections that overlap are listed apart.

| h k l | d (Å) | 2θ (°) | Equivalents | X-ray F (electrons) | X-ray strength (strongest = 100) | Neutron F (fm) | Neutron strength (strongest = 100) |
| --- | --- | --- | --- | --- | --- | --- | --- |
| 1 0 0 | 11.3188 | 7.80 | 2 | 46.6 | 1.8 | 4.1 | 0.7 |
| 0 0 1 | 10.7212 | 8.24 | 2 | 27.5 | 0.6 | 8.1 | 2.4 |
| 0 1 0 | 10.4851 | 8.43 | 2 | 40.2 | 1.1 | 8.8 | 2.7 |
| 0 1 1 | 9.6767 | 9.13 | 2 | 37.2 | 0.8 | 9.7 | 2.8 |
| 1 0 1 | 8.1662 | 10.83 | 2 | 42.1 | 0.8 | 10.2 | 2.2 |
| 1 1 0 | 7.9913 | 11.06 | 2 | 52.6 | 1.1 | 13.8 | 3.8 |
| 1 −1 0 | 7.4240 | 11.91 | 2 | 22.1 | 0.2 | 18.6 | 6.0 |
| −1 1 1 | 6.8621 | 12.89 | 2 | 84.1 | 2.1 | 12.6 | 2.3 |
| 0 2 1 | 5.6933 | 15.55 | 2 | 141.0 | 4.1 | 24.0 | 5.9 |
| 2 0 0 | 5.6594 | 15.65 | 2 | 147.2 | 4.4 | 28.0 | 7.9 |
| 1 −1 1 | 5.5512 | 15.95 | 2 | 73.6 | 1.1 | 28.6 | 7.9 |
| 1 1 −1 | 5.5060 | 16.08 | 2 | 158.8 | 4.8 | 31.4 | 9.4 |
| 1 1 2 | 5.4877 | 16.14 | 2 | 161.9 | 5.0 | 30.8 | 9.0 |
| 0 2 0 | 5.2425 | 16.90 | 2 | 62.3 | 0.7 | 17.0 | 2.5 |
| −1 1 2 | 4.8953 | 18.11 | 2 | 68.1 | 0.7 | 27.2 | 5.6 |
| 0 2 2 | 4.8383 | 18.32 | 2 | 64.8 | 0.6 | 14.5 | 1.5 |
| 2 2 1 | 4.3000 | 20.64 | 2 | 92.2 | 1.0 | 34.0 | 6.8 |
| 0 2 −1 | 4.1059 | 21.63 | 2 | 116.3 | 1.4 | 20.7 | 2.3 |
| 2 0 2 | 4.0831 | 21.75 | 2 | 123.7 | 1.6 | 16.1 | 1.4 |
| −2 2 1 | 3.7780 | 23.53 | 2 | 623.9 | 34.0 | 88.2 | 35.3 |
| 1 3 1 | 3.7324 | 23.82 | 2 | 687.8 | 40.3 | 98.7 | 43.2 |
| 2 −2 0 | 3.7120 | 23.95 | 2 | 422.7 | 15.0 | 64.4 | 18.2 |
| 3 1 1 | 3.7095 | 23.97 | 2 | 738.8 | 45.8 | 106.3 | 49.5 |
| 1 3 2 | 3.6509 | 24.36 | 2 | 403.4 | 13.2 | 60.9 | 15.7 |
| 3 1 0 | 3.6365 | 24.46 | 2 | 405.1 | 13.2 | 61.7 | 16.1 |
| 0 0 3 | 3.5737 | 24.90 | 2 | 1135.4 | 100.0 | 156.7 | 100.0 |
| −1 3 1 | 3.4867 | 25.53 | 2 | 280.7 | 5.8 | 40.9 | 6.5 |
| 3 −1 0 | 3.4696 | 25.66 | 2 | 221.3 | 3.6 | 39.7 | 6.1 |
| −2 2 2 | 3.4310 | 25.95 | 2 | 776.0 | 42.8 | 97.2 | 35.5 |
| 1 3 0 | 3.4111 | 26.10 | 2 | 738.8 | 38.3 | 91.4 | 31.1 |
| 3 1 2 | 3.3879 | 26.28 | 2 | 733.5 | 37.2 | 89.7 | 29.5 |
| 2 −2 1 | 3.2882 | 27.10 | 2 | 575.0 | 21.4 | 55.4 | 10.6 |
| 3 −1 1 | 3.2554 | 27.37 | 2 | 173.7 | 1.9 | 21.3 | 1.5 |
| 1 3 3 | 3.2331 | 27.57 | 2 | 556.3 | 19.4 | 54.5 | 9.9 |
| 3 1 −1 | 3.2281 | 27.61 | 2 | 542.9 | 18.4 | 52.8 | 9.3 |
| 0 2 −2 | 3.1678 | 28.15 | 2 | 261.8 | 4.1 | 37.3 | 4.5 |
| 2 0 3 | 3.1550 | 28.26 | 2 | 221.9 | 2.9 | 38.8 | 4.8 |
| −2 2 3 | 2.9206 | 30.58 | 2 | 196.5 | 1.9 | 21.0 | 1.2 |
| 1 3 −1 | 2.9173 | 30.62 | 2 | 169.2 | 1.4 | 8.9 | 0.2 |
| 2 0 −3 | 2.9040 | 30.76 | 2 | 197.3 | 1.9 | 37.7 | 3.9 |
| 0 2 4 | 2.9031 | 30.77 | 2 | 312.8 | 4.8 | 47.0 | 6.0 |
| 2 −2 2 | 2.7756 | 32.23 | 2 | 312.5 | 4.4 | 46.2 | 5.3 |
| 2 2 −2 | 2.7530 | 32.50 | 2 | 89.2 | 0.3 | 33.6 | 2.8 |
| 2 2 4 | 2.7438 | 32.61 | 2 | 113.9 | 0.6 | 36.0 | 3.2 |
| 1 3 4 | 2.7348 | 32.72 | 2 | 326.6 | 4.6 | 46.9 | 5.3 |
| 3 1 −2 | 2.7348 | 32.72 | 2 | 328.9 | 4.7 | 49.5 | 5.9 |
| 0 4 3 | 2.6877 | 33.31 | 2 | 42.0 | 0.1 | 26.0 | 1.6 |
| 2 4 2 | 2.6856 | 33.34 | 2 | 238.2 | 2.4 | 44.6 | 4.7 |
| 4 0 −1 | 2.6762 | 33.46 | 2 | 36.7 | 0.1 | 26.3 | 1.6 |
| 4 2 1 | 2.6749 | 33.47 | 2 | 247.9 | 2.5 | 37.7 | 3.3 |
| 3 3 0 | 2.6638 | 33.62 | 2 | 299.7 | 3.7 | 46.8 | 5.1 |
| 3 3 3 | 2.6575 | 33.70 | 2 | 208.2 | 1.8 | 39.9 | 3.7 |
| 0 4 0 | 2.6213 | 34.18 | 2 | 137.1 | 0.7 | 37.7 | 3.2 |
| 4 0 2 | 2.6028 | 34.43 | 2 | 104.6 | 0.4 | 34.1 | 2.6 |
| −1 3 4 | 2.5546 | 35.10 | 2 | 287.4 | 3.1 | 42.4 | 3.8 |
| −3 1 3 | 2.5515 | 35.14 | 2 | 205.7 | 1.6 | 41.3 | 3.6 |
| −3 3 1 | 2.5386 | 35.33 | 2 | 135.1 | 0.7 | 36.6 | 2.8 |
| 1 3 −2 | 2.4510 | 36.63 | 2 | 576.4 | 11.2 | 87.2 | 15.0 |
| −2 2 4 | 2.4476 | 36.69 | 2 | 517.6 | 9.0 | 75.5 | 11.2 |
| 1 −3 2 | 2.4406 | 36.80 | 2 | 211.1 | 1.5 | 35.9 | 2.5 |
| 3 1 4 | 2.4381 | 36.84 | 2 | 626.5 | 13.1 | 94.7 | 17.5 |
| 3 −1 3 | 2.4316 | 36.94 | 2 | 203.8 | 1.4 | 38.2 | 2.8 |
| 1 −1 4 | 2.3585 | 38.13 | 2 | 147.0 | 0.7 | 37.8 | 2.6 |
| 2 −2 3 | 2.3280 | 38.64 | 2 | 304.2 | 2.8 | 53.3 | 5.1 |
| 2 −4 0 | 2.3144 | 38.88 | 2 | 238.5 | 1.7 | 41.6 | 3.1 |
| 4 −2 1 | 2.3057 | 39.03 | 2 | 206.0 | 1.2 | 38.9 | 2.7 |
| −2 4 3 | 2.3023 | 39.09 | 2 | 125.4 | 0.5 | 28.8 | 1.5 |
| 3 1 −3 | 2.3011 | 39.12 | 2 | 367.2 | 3.9 | 64.8 | 7.3 |
| 1 3 5 | 2.2993 | 39.15 | 2 | 332.9 | 3.2 | 60.4 | 6.4 |
| 1 1 −4 | 2.2980 | 39.17 | 2 | 207.1 | 1.3 | 34.6 | 2.1 |
| −4 2 2 | 2.2965 | 39.20 | 2 | 172.0 | 0.9 | 30.0 | 1.6 |
| 2 4 −1 | 2.1979 | 41.03 | 2 | 132.2 | 0.5 | 32.6 | 1.7 |
| −1 5 2 | 2.1923 | 41.14 | 2 | 1227.7 | 39.5 | 205.0 | 67.2 |
| 5 −1 0 | 2.1799 | 41.39 | 2 | 1213.7 | 38.1 | 203.1 | 65.2 |
| 4 4 2 | 2.1500 | 41.99 | 2 | 1194.9 | 35.7 | 202.0 | 62.9 |
| 4 2 −2 | 2.1004 | 43.03 | 2 | 298.8 | 2.1 | 47.2 | 3.3 |
| 2 4 5 | 2.0994 | 43.05 | 2 | 286.6 | 1.9 | 49.2 | 3.6 |
| 1 3 −3 | 2.0725 | 43.64 | 2 | 902.6 | 18.7 | 153.8 | 34.1 |
| −2 2 5 | 2.0672 | 43.76 | 2 | 949.4 | 20.6 | 162.4 | 37.8 |
| 3 1 5 | 2.0633 | 43.84 | 2 | 896.5 | 18.2 | 151.9 | 33.0 |
| −3 3 4 | 2.0619 | 43.87 | 2 | 143.2 | 0.5 | 39.8 | 2.3 |
| 2 −2 4 | 1.9740 | 45.94 | 2 | 924.9 | 17.5 | 158.1 | 32.9 |
| 1 5 5 | 1.9573 | 46.35 | 2 | 242.4 | 1.2 | 43.6 | 2.5 |
| 3 1 −4 | 1.9559 | 46.39 | 2 | 853.8 | 14.6 | 146.9 | 28.0 |
| 1 3 6 | 1.9537 | 46.44 | 2 | 889.9 | 15.8 | 152.4 | 30.0 |
| 5 1 −2 | 1.9531 | 46.46 | 2 | 284.5 | 1.6 | 45.6 | 2.7 |
| −4 4 1 | 1.9015 | 47.80 | 2 | 575.5 | 6.2 | 100.8 | 12.5 |
| −4 4 2 | 1.8890 | 48.13 | 2 | 281.1 | 1.5 | 50.8 | 3.1 |
| 1 −5 1 | 1.8758 | 48.49 | 2 | 800.3 | 11.6 | 134.2 | 21.6 |
| 2 6 3 | 1.8734 | 48.56 | 2 | 483.6 | 4.2 | 83.4 | 8.3 |
| 2 6 2 | 1.8662 | 48.76 | 2 | 284.6 | 1.4 | 54.4 | 3.5 |
| 5 −1 3 | 1.8652 | 48.79 | 2 | 798.1 | 11.4 | 133.0 | 21.0 |
| 6 2 1 | 1.8638 | 48.82 | 2 | 411.0 | 3.0 | 70.7 | 5.9 |
| 0 4 6 | 1.8636 | 48.83 | 2 | 130.2 | 0.3 | 39.6 | 1.9 |
| 4 0 −4 | 1.8626 | 48.86 | 2 | 101.0 | 0.2 | 35.4 | 1.5 |
| −1 5 5 | 1.8616 | 48.89 | 2 | 807.6 | 11.6 | 135.1 | 21.6 |
| −5 1 3 | 1.8568 | 49.02 | 2 | 791.8 | 11.1 | 133.0 | 20.9 |
| 4 −4 0 | 1.8560 | 49.04 | 2 | 501.1 | 4.4 | 70.9 | 5.9 |
| 6 2 2 | 1.8548 | 49.08 | 2 | 263.5 | 1.2 | 49.9 | 2.9 |
| 4 4 −1 | 1.8451 | 49.35 | 2 | 770.2 | 10.3 | 131.4 | 20.1 |
| 4 4 5 | 1.8395 | 49.51 | 2 | 791.5 | 10.8 | 133.7 | 20.7 |
| 2 6 4 | 1.8254 | 49.92 | 2 | 524.7 | 4.7 | 79.5 | 7.2 |
| −4 4 3 | 1.8217 | 50.03 | 2 | 390.7 | 2.6 | 45.3 | 2.3 |
| 6 2 0 | 1.8183 | 50.13 | 2 | 517.4 | 4.5 | 79.4 | 7.2 |
| 2 6 1 | 1.8055 | 50.51 | 2 | 380.6 | 2.4 | 44.6 | 2.2 |
| 6 2 3 | 1.7935 | 50.87 | 2 | 409.8 | 2.7 | 49.9 | 2.8 |
| 0 0 6 | 1.7869 | 51.07 | 2 | 355.1 | 2.0 | 10.3 | 0.1 |
| 1 3 −4 | 1.7773 | 51.37 | 2 | 261.5 | 1.1 | 46.7 | 2.4 |
| 3 1 6 | 1.7707 | 51.57 | 2 | 263.7 | 1.1 | 48.2 | 2.5 |
| −4 4 4 | 1.7155 | 53.36 | 2 | 268.9 | 1.1 | 45.7 | 2.1 |
| 2 6 0 | 1.7055 | 53.70 | 2 | 249.2 | 0.9 | 44.4 | 2.0 |
| 6 2 4 | 1.6939 | 54.10 | 2 | 254.6 | 0.9 | 43.1 | 1.9 |
| 4 −4 2 | 1.6441 | 55.88 | 2 | 506.3 | 3.4 | 90.2 | 7.7 |
| −3 5 5 | 1.6254 | 56.58 | 2 | 208.3 | 0.6 | 41.5 | 1.6 |
| −5 3 4 | 1.6230 | 56.67 | 2 | 289.6 | 1.1 | 49.4 | 2.3 |
| 2 6 6 | 1.6166 | 56.91 | 2 | 414.9 | 2.2 | 70.4 | 4.6 |
| 6 2 −2 | 1.6140 | 57.01 | 2 | 329.3 | 1.4 | 55.2 | 2.8 |
| −4 4 5 | 1.5898 | 57.96 | 2 | 304.1 | 1.1 | 63.1 | 3.6 |
| 2 6 −1 | 1.5847 | 58.17 | 2 | 247.0 | 0.7 | 50.1 | 2.2 |
| 3 7 3 | 1.5711 | 58.72 | 2 | 236.0 | 0.7 | 41.2 | 1.5 |
| 7 3 2 | 1.5633 | 59.04 | 2 | 233.9 | 0.6 | 48.2 | 2.0 |
| 4 6 0 | 1.5384 | 60.09 | 2 | 260.9 | 0.8 | 44.7 | 1.7 |
| 4 −4 3 | 1.5147 | 61.14 | 2 | 639.2 | 4.4 | 122.0 | 12.3 |
| 2 6 7 | 1.4907 | 62.23 | 2 | 690.6 | 4.9 | 135.6 | 14.9 |
| 6 2 −3 | 1.4896 | 62.28 | 2 | 686.1 | 4.8 | 136.5 | 15.0 |
| −4 4 6 | 1.4603 | 63.67 | 2 | 620.6 | 3.8 | 120.3 | 11.3 |
| 2 6 −2 | 1.4586 | 63.75 | 2 | 652.9 | 4.2 | 128.7 | 12.9 |
| 6 2 6 | 1.4496 | 64.20 | 2 | 702.2 | 4.7 | 137.4 | 14.6 |
| −3 7 3 | 1.4367 | 64.85 | 2 | 306.5 | 0.9 | 57.7 | 2.5 |
| −3 7 2 | 1.4340 | 64.98 | 2 | 227.8 | 0.5 | 48.9 | 1.8 |
| −7 3 1 | 1.4310 | 65.14 | 2 | 272.1 | 0.7 | 51.4 | 2.0 |
| 0 8 3 | 1.4291 | 65.23 | 2 | 387.6 | 1.4 | 78.1 | 4.6 |
| 7 −3 0 | 1.4280 | 65.29 | 2 | 210.6 | 0.4 | 45.5 | 1.6 |
| 8 0 1 | 1.4197 | 65.72 | 2 | 450.3 | 1.9 | 90.4 | 6.1 |
| −3 7 4 | 1.4141 | 66.01 | 2 | 430.8 | 1.7 | 73.0 | 4.0 |
| 1 1 −7 | 1.4109 | 66.18 | 2 | 258.2 | 0.6 | 50.9 | 1.9 |
| 0 8 2 | 1.4099 | 66.24 | 2 | 380.9 | 1.3 | 60.0 | 2.7 |
| 5 7 3 | 1.4092 | 66.27 | 2 | 335.2 | 1.0 | 67.0 | 3.3 |
| −7 3 2 | 1.4091 | 66.28 | 2 | 422.7 | 1.6 | 70.7 | 3.7 |
| 7 5 3 | 1.4055 | 66.47 | 2 | 410.3 | 1.5 | 82.5 | 5.0 |
| 2 8 2 | 1.4025 | 66.63 | 2 | 243.2 | 0.5 | 45.0 | 1.5 |
| 7 −3 1 | 1.4004 | 66.74 | 2 | 347.3 | 1.1 | 46.1 | 1.6 |
| 8 0 2 | 1.4000 | 66.76 | 2 | 362.2 | 1.2 | 55.6 | 2.3 |
| 5 7 2 | 1.3902 | 67.30 | 2 | 365.9 | 1.2 | 61.6 | 2.7 |
| −6 4 4 | 1.3895 | 67.33 | 2 | 245.4 | 0.5 | 44.9 | 1.5 |
| 4 −4 4 | 1.3878 | 67.43 | 2 | 247.6 | 0.5 | 52.1 | 2.0 |
| 7 5 4 | 1.3854 | 67.56 | 2 | 361.8 | 1.1 | 58.0 | 2.4 |
| 1 3 −6 | 1.3655 | 68.68 | 2 | 493.9 | 2.0 | 103.5 | 7.5 |
| 3 1 8 | 1.3618 | 68.90 | 2 | 509.8 | 2.1 | 104.9 | 7.7 |
| −2 2 8 | 1.3613 | 68.93 | 2 | 522.6 | 2.3 | 109.2 | 8.4 |

### Limits

As a test, six supercells were drawn from the harmonic phonons' own distribution of displacements, with zero-point motion. This is the rms force that the harmonic constants miss in them, as a share of the whole, at the first of 100, 300 and 600 K where it passes 40%. A large share need not shift an element's mean frequency much.

| T (K) | All atoms of ordering F3-150 | Cu | Na | Ag | Zn | I |
| --- | --- | --- | --- | --- | --- | --- |
| 300 | 37% | 47% | 40% | 47% | 34% | 35% |
| 600 | 49% | 60% | 48% | 62% | 40% | 45% |

| T (K) | All atoms of ordering F3-1 | Na | Cu | Zn | Ag | I |
| --- | --- | --- | --- | --- | --- | --- |
| 300 | 37% | 38% | 48% | 29% | 46% | 34% |
| 600 | 48% | 48% | 59% | 43% | 58% | 45% |

| T (K) | All atoms of ordering F3-516 | Zn | Ag | Cu | Na | I |
| --- | --- | --- | --- | --- | --- | --- |
| 300 | 37% | 31% | 44% | 50% | 45% | 35% |
| 600 | 53% | 43% | 65% | 63% | 48% | 49% |

Texture, absorption, anomalous scattering and diffuse scattering are left out. Each ordering is periodic, so lines that come only from its order would be weaker, broader or absent in a disordered sample. In ordering F3-150 49% of the rms force at 600 K isn't harmonic, so its values at that temperature and above are rough. For Ag in ordering F3-150 47% of the rms force isn't harmonic at 300 K, so that element's motion is rough from there. In ordering F3-1 48% of the rms force at 600 K isn't harmonic, so its values at that temperature and above are rough. For Cu in ordering F3-1 48% of the rms force isn't harmonic at 300 K, so that element's motion is rough from there. In ordering F3-516 53% of the rms force at 600 K isn't harmonic, so its values at that temperature and above are rough. For Cu in ordering F3-516 50% of the rms force isn't harmonic at 300 K, so that element's motion is rough from there. No separate long-range electric term is added to the phonons, so the splitting of longitudinal from transverse optical modes is missing at Γ and rough near it.

## Local structure and the atoms' vibrations of polymorph F3

The phonons here are calculated in the learned interatomic potential that was used for the structure search.

Total scattering and X-ray absorption fine structure see distances between atoms, blurred by vibration. Neighbours tend to move together, so the blur is less than their separate motions would give. For two atoms joined by the unit vector d, the mean square relative displacement is σ² = d·U₁·d + d·U₂·d − 2⟨(d·u₁)(d·u₂)⟩, where U is an atom's own mean square displacement and the last term is summed over all the phonons with their phases.

Polymorph F3 is an ensemble of orderings. This covers ordering F3-150 (P1, 42 atoms), ordering F3-1 (P1, 42 atoms) and ordering F3-516 (P1, 42 atoms), which stand for 55%, 38% and 7% of its weight at 300 K, each for itself and for any uncalculated orderings that are assigned to it.

### Ordering F3-150

The phonons are the learned potential's, from a supercell of 252 atoms and a mesh of 8×6×8 wave vectors. Distances are those of its static structure, with no thermal expansion.

#### Near contacts

Each row is a set of contacts that symmetry makes equal, in the first shell of its two elements. Two elements are listed if their shortest distance is within 1.25 times the larger of their nearest-neighbour distances. A shell ends at the widest gap in their distances that begins within 1.35 times the shortest. σ² is in Å². The last column is the share of the two atoms' separate motion at 300 K that their moving together removes.

| Pair | Length (Å) | In the primitive cell | σ² at 20 K | σ² at 100 K | σ² at 200 K | σ² at 300 K | σ² at 450 K | σ² at 600 K | Correlation |
| --- | --- | --- | --- | --- | --- | --- | --- | --- | --- |
| Na–I | 2.958 | 1 | 0.0050 | 0.0062 | 0.0096 | 0.0136 | 0.0199 | 0.0262 | 85% |
| Na–I | 2.975 | 1 | 0.0052 | 0.0066 | 0.0104 | 0.0148 | 0.0216 | 0.0286 | 84% |
| Na–I | 2.978 | 1 | 0.0052 | 0.0066 | 0.0105 | 0.0149 | 0.0218 | 0.0288 | 83% |
| Na–I | 2.988 | 1 | 0.0055 | 0.0071 | 0.0115 | 0.0164 | 0.0240 | 0.0318 | 84% |
| Cu–I | 2.604 | 1 | 0.0030 | 0.0041 | 0.0069 | 0.0099 | 0.0147 | 0.0194 | 83% |
| Cu–I | 2.609 | 1 | 0.0030 | 0.0042 | 0.0071 | 0.0102 | 0.0151 | 0.0200 | 82% |
| Cu–I | 2.612 | 1 | 0.0030 | 0.0042 | 0.0071 | 0.0103 | 0.0152 | 0.0202 | 81% |
| Cu–I | 2.616 | 1 | 0.0031 | 0.0044 | 0.0075 | 0.0108 | 0.0160 | 0.0212 | 79% |
| Cu–I | 2.617 | 1 | 0.0031 | 0.0044 | 0.0075 | 0.0108 | 0.0160 | 0.0211 | 79% |
| Cu–I | 2.617 | 1 | 0.0031 | 0.0044 | 0.0075 | 0.0109 | 0.0160 | 0.0213 | 79% |
| Cu–I | 2.621 | 1 | 0.0031 | 0.0045 | 0.0076 | 0.0110 | 0.0163 | 0.0216 | 81% |
| Cu–I | 2.621 | 1 | 0.0031 | 0.0046 | 0.0078 | 0.0113 | 0.0167 | 0.0221 | 79% |
| Cu–I | 2.622 | 1 | 0.0031 | 0.0045 | 0.0077 | 0.0112 | 0.0165 | 0.0219 | 79% |
| Cu–I | 2.624 | 1 | 0.0032 | 0.0046 | 0.0078 | 0.0114 | 0.0168 | 0.0223 | 79% |
| Cu–I | 2.626 | 1 | 0.0032 | 0.0046 | 0.0079 | 0.0115 | 0.0170 | 0.0225 | 78% |
| Cu–I | 2.626 | 1 | 0.0032 | 0.0046 | 0.0078 | 0.0114 | 0.0168 | 0.0223 | 82% |
| Cu–I | 2.626 | 1 | 0.0032 | 0.0046 | 0.0080 | 0.0115 | 0.0170 | 0.0226 | 82% |
| Cu–I | 2.626 | 1 | 0.0032 | 0.0045 | 0.0078 | 0.0113 | 0.0166 | 0.0220 | 81% |
| Cu–I | 2.629 | 1 | 0.0032 | 0.0046 | 0.0079 | 0.0115 | 0.0170 | 0.0225 | 78% |
| Cu–I | 2.631 | 1 | 0.0032 | 0.0047 | 0.0081 | 0.0118 | 0.0175 | 0.0232 | 79% |
| Cu–I | 2.635 | 1 | 0.0033 | 0.0048 | 0.0083 | 0.0121 | 0.0179 | 0.0237 | 79% |
| Cu–I | 2.638 | 1 | 0.0033 | 0.0050 | 0.0086 | 0.0126 | 0.0186 | 0.0247 | 77% |
| Cu–I | 2.639 | 1 | 0.0034 | 0.0051 | 0.0089 | 0.0130 | 0.0192 | 0.0254 | 79% |
| Cu–I | 2.640 | 1 | 0.0033 | 0.0050 | 0.0086 | 0.0126 | 0.0186 | 0.0247 | 77% |
| Cu–I | 2.647 | 1 | 0.0034 | 0.0052 | 0.0090 | 0.0131 | 0.0193 | 0.0257 | 78% |
| Cu–I | 2.647 | 1 | 0.0034 | 0.0051 | 0.0089 | 0.0129 | 0.0191 | 0.0253 | 75% |
| Cu–I | 2.658 | 1 | 0.0036 | 0.0056 | 0.0098 | 0.0143 | 0.0212 | 0.0282 | 74% |
| Cu–I | 2.664 | 1 | 0.0037 | 0.0060 | 0.0106 | 0.0155 | 0.0230 | 0.0306 | 75% |
| Zn–I | 2.602 | 1 | 0.0022 | 0.0026 | 0.0041 | 0.0057 | 0.0083 | 0.0110 | 88% |
| Zn–I | 2.605 | 1 | 0.0022 | 0.0026 | 0.0041 | 0.0057 | 0.0083 | 0.0110 | 88% |
| Zn–I | 2.607 | 1 | 0.0022 | 0.0027 | 0.0041 | 0.0058 | 0.0084 | 0.0111 | 88% |
| Zn–I | 2.607 | 1 | 0.0022 | 0.0027 | 0.0041 | 0.0058 | 0.0085 | 0.0112 | 88% |
| Zn–I | 2.608 | 1 | 0.0022 | 0.0027 | 0.0041 | 0.0058 | 0.0084 | 0.0111 | 88% |
| Zn–I | 2.609 | 1 | 0.0022 | 0.0027 | 0.0041 | 0.0058 | 0.0084 | 0.0111 | 88% |
| Zn–I | 2.610 | 1 | 0.0022 | 0.0027 | 0.0042 | 0.0059 | 0.0085 | 0.0113 | 89% |
| Zn–I | 2.613 | 1 | 0.0023 | 0.0027 | 0.0042 | 0.0059 | 0.0086 | 0.0114 | 88% |
| Zn–I | 2.615 | 1 | 0.0022 | 0.0027 | 0.0042 | 0.0059 | 0.0086 | 0.0114 | 86% |
| Zn–I | 2.617 | 1 | 0.0023 | 0.0027 | 0.0042 | 0.0060 | 0.0087 | 0.0115 | 86% |
| Zn–I | 2.617 | 1 | 0.0023 | 0.0028 | 0.0043 | 0.0060 | 0.0088 | 0.0116 | 86% |
| Zn–I | 2.617 | 1 | 0.0023 | 0.0027 | 0.0043 | 0.0060 | 0.0088 | 0.0116 | 87% |
| Zn–I | 2.618 | 1 | 0.0023 | 0.0028 | 0.0043 | 0.0061 | 0.0088 | 0.0116 | 88% |
| Zn–I | 2.619 | 1 | 0.0023 | 0.0028 | 0.0043 | 0.0060 | 0.0088 | 0.0116 | 85% |
| Zn–I | 2.620 | 1 | 0.0023 | 0.0028 | 0.0043 | 0.0061 | 0.0089 | 0.0117 | 86% |
| Zn–I | 2.622 | 1 | 0.0023 | 0.0028 | 0.0043 | 0.0061 | 0.0089 | 0.0118 | 86% |
| Zn–I | 2.623 | 1 | 0.0023 | 0.0028 | 0.0044 | 0.0063 | 0.0091 | 0.0121 | 86% |
| Zn–I | 2.624 | 1 | 0.0023 | 0.0028 | 0.0044 | 0.0062 | 0.0091 | 0.0120 | 86% |
| Zn–I | 2.627 | 1 | 0.0023 | 0.0029 | 0.0045 | 0.0064 | 0.0093 | 0.0123 | 86% |
| Zn–I | 2.628 | 1 | 0.0023 | 0.0029 | 0.0045 | 0.0064 | 0.0094 | 0.0123 | 86% |
| Zn–I | 2.629 | 1 | 0.0023 | 0.0029 | 0.0045 | 0.0064 | 0.0094 | 0.0124 | 86% |
| Zn–I | 2.632 | 1 | 0.0023 | 0.0029 | 0.0045 | 0.0064 | 0.0093 | 0.0123 | 84% |
| Zn–I | 2.638 | 1 | 0.0024 | 0.0030 | 0.0046 | 0.0066 | 0.0096 | 0.0127 | 85% |
| Zn–I | 2.647 | 1 | 0.0024 | 0.0031 | 0.0049 | 0.0070 | 0.0103 | 0.0135 | 86% |
| Ag–I | 2.789 | 1 | 0.0025 | 0.0041 | 0.0071 | 0.0104 | 0.0154 | 0.0205 | 83% |
| Ag–I | 2.792 | 1 | 0.0025 | 0.0040 | 0.0071 | 0.0104 | 0.0154 | 0.0204 | 83% |
| Ag–I | 2.797 | 1 | 0.0026 | 0.0042 | 0.0074 | 0.0107 | 0.0159 | 0.0212 | 82% |
| Ag–I | 2.799 | 1 | 0.0026 | 0.0043 | 0.0076 | 0.0111 | 0.0164 | 0.0218 | 82% |
| Ag–I | 2.799 | 1 | 0.0026 | 0.0043 | 0.0075 | 0.0110 | 0.0164 | 0.0217 | 84% |
| Ag–I | 2.803 | 1 | 0.0026 | 0.0043 | 0.0076 | 0.0111 | 0.0164 | 0.0218 | 83% |
| Ag–I | 2.804 | 1 | 0.0027 | 0.0044 | 0.0078 | 0.0114 | 0.0169 | 0.0224 | 83% |
| Ag–I | 2.805 | 1 | 0.0027 | 0.0045 | 0.0079 | 0.0116 | 0.0172 | 0.0229 | 84% |
| Ag–I | 2.810 | 1 | 0.0027 | 0.0045 | 0.0080 | 0.0118 | 0.0175 | 0.0232 | 82% |
| Ag–I | 2.814 | 1 | 0.0027 | 0.0046 | 0.0082 | 0.0120 | 0.0178 | 0.0236 | 85% |
| Ag–I | 2.814 | 1 | 0.0028 | 0.0047 | 0.0083 | 0.0122 | 0.0181 | 0.0240 | 82% |
| Ag–I | 2.817 | 1 | 0.0027 | 0.0046 | 0.0082 | 0.0121 | 0.0179 | 0.0238 | 82% |
| Ag–I | 2.817 | 1 | 0.0028 | 0.0047 | 0.0084 | 0.0123 | 0.0182 | 0.0242 | 82% |
| Ag–I | 2.819 | 1 | 0.0028 | 0.0046 | 0.0083 | 0.0122 | 0.0180 | 0.0240 | 83% |
| Ag–I | 2.822 | 1 | 0.0028 | 0.0047 | 0.0084 | 0.0123 | 0.0183 | 0.0243 | 82% |
| Ag–I | 2.826 | 1 | 0.0028 | 0.0049 | 0.0088 | 0.0129 | 0.0192 | 0.0255 | 81% |
| Ag–I | 2.829 | 1 | 0.0029 | 0.0050 | 0.0090 | 0.0131 | 0.0195 | 0.0259 | 81% |
| Ag–I | 2.831 | 1 | 0.0029 | 0.0051 | 0.0091 | 0.0134 | 0.0200 | 0.0265 | 81% |
| Ag–I | 2.831 | 1 | 0.0029 | 0.0049 | 0.0089 | 0.0130 | 0.0193 | 0.0257 | 84% |
| Ag–I | 2.831 | 1 | 0.0029 | 0.0051 | 0.0091 | 0.0134 | 0.0199 | 0.0264 | 81% |

Where a shell is narrow, a measurement sees its thermal σ² and the static variance of its lengths added together. By kind, and split at any gap of over 0.2 Å, these are:

| Pair | Contacts in the primitive cell | Mean length (Å) | Static variance (Å²) | Thermal σ² at 20 K (Å²) | At 300 K | Range of lengths (Å) | Range of σ² at 300 K |
| --- | --- | --- | --- | --- | --- | --- | --- |
| Na–I | 4 | 2.975 | 0.0001 | 0.0052 | 0.0149 | 2.958 to 2.988 | 0.0136 to 0.0164 |
| Cu–I | 24 | 2.629 | 0.0002 | 0.0032 | 0.0118 | 2.604 to 2.664 | 0.0099 to 0.0155 |
| Zn–I | 24 | 2.619 | 0.0001 | 0.0023 | 0.0061 | 2.602 to 2.647 | 0.0057 to 0.0070 |
| Ag–I | 20 | 2.812 | 0.0002 | 0.0027 | 0.0119 | 2.789 to 2.831 | 0.0104 to 0.0134 |

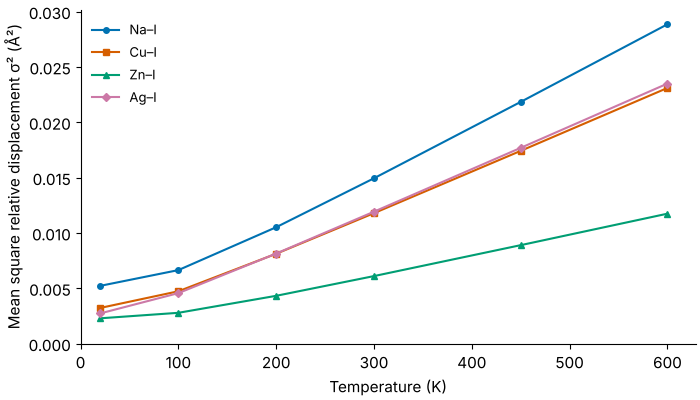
The mean σ² of each kind of near contact in ordering F3-150. A stiff bond has a small value that rises slowly.

#### Pair distribution

Every pair within 13.5 Å adds a Gaussian of variance σ² at its distance. With ρᵢⱼ(r) the pairs of two elements per Å and per atom, each counted from both of its atoms, ρ the atoms per Å³ and w an element's weight, G(r) = Σ wᵢ·wⱼ·ρᵢⱼ(r)/(⟨w⟩²·r) − 4πr·ρ. Here ρ = 1/32.561. For X-rays w is taken as the atomic number, and for neutrons it is the natural element's scattering length in pymatgen's table. At 300 K, in 1/Å²:

| r (Å) | X-rays | neutrons |
| --- | --- | --- |
| 1.20 | −0.46 | −0.46 |
| 1.30 | −0.50 | −0.50 |
| 1.40 | −0.54 | −0.54 |
| 1.50 | −0.58 | −0.58 |
| 1.60 | −0.62 | −0.62 |
| 1.70 | −0.66 | −0.66 |
| 1.80 | −0.69 | −0.69 |
| 1.90 | −0.73 | −0.73 |
| 2.00 | −0.77 | −0.77 |
| 2.10 | −0.81 | −0.81 |
| 2.20 | −0.85 | −0.85 |
| 2.30 | −0.87 | −0.86 |
| 2.40 | −0.74 | −0.64 |
| 2.50 | 0.31 | 0.78 |
| 2.60 | 2.20 | 3.12 |
| 2.70 | 1.88 | 2.39 |
| 2.80 | 0.94 | 0.82 |
| 2.90 | 0.07 | −0.10 |
| 3.00 | −0.76 | −0.78 |
| 3.10 | −1.11 | −1.09 |
| 3.20 | −1.22 | −1.21 |
| 3.30 | −1.27 | −1.27 |
| 3.40 | −1.31 | −1.31 |
| 3.50 | −1.33 | −1.34 |
| 3.60 | −1.31 | −1.33 |
| 3.70 | −1.20 | −1.25 |
| 3.80 | −0.91 | −1.03 |
| 3.90 | −0.37 | −0.56 |
| 4.00 | 0.50 | 0.24 |
| 4.10 | 1.68 | 1.33 |
| 4.20 | 2.80 | 2.33 |
| 4.30 | 3.14 | 2.65 |
| 4.40 | 2.51 | 2.14 |
| 4.50 | 1.51 | 1.28 |
| 4.60 | 0.79 | 0.65 |
| 4.70 | 0.49 | 0.43 |
| 4.80 | 0.45 | 0.51 |
| 4.90 | 0.49 | 0.68 |
| 5.00 | 0.45 | 0.72 |
| 5.10 | 0.22 | 0.50 |
| 5.20 | −0.19 | 0.05 |
| 5.30 | −0.68 | −0.51 |
| 5.40 | −1.12 | −1.02 |
| 5.50 | −1.43 | −1.38 |
| 5.60 | −1.55 | −1.53 |
| 5.70 | −1.44 | −1.43 |
| 5.80 | −1.11 | −1.10 |
| 5.90 | −0.66 | −0.63 |
| 6.00 | −0.21 | −0.16 |
| 6.10 | 0.07 | 0.15 |
| 6.20 | 0.14 | 0.25 |
| 6.30 | 0.07 | 0.23 |
| 6.40 | −0.01 | 0.21 |
| 6.50 | −0.08 | 0.19 |
| 6.60 | −0.22 | 0.05 |
| 6.70 | −0.48 | −0.26 |
| 6.80 | −0.77 | −0.64 |
| 6.90 | −0.92 | −0.91 |
| 7.00 | −0.82 | −0.92 |
| 7.10 | −0.45 | −0.64 |
| 7.20 | 0.12 | −0.15 |
| 7.30 | 0.75 | 0.43 |
| 7.40 | 1.23 | 0.90 |
| 7.50 | 1.41 | 1.10 |
| 7.60 | 1.27 | 1.02 |
| 7.70 | 0.93 | 0.77 |
| 7.80 | 0.57 | 0.50 |
| 7.90 | 0.31 | 0.31 |
| 8.00 | 0.19 | 0.22 |

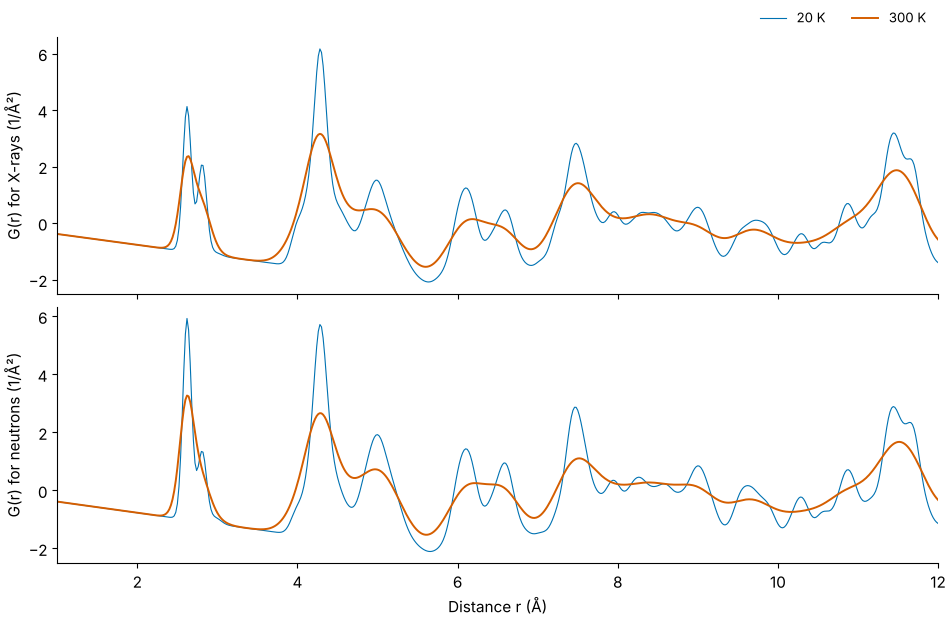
The reduced pair distribution function of ordering F3-150 at 20 and 300 K, weighted for X-rays and for neutrons. The peaks' widths come from harmonic vibration alone, with no instrument's blur.

#### Kinetic energies and isotopes

An atom's kinetic energy K is half of its share of every mode's energy, and its mean force constant is its mass times its mean square angular frequency. K exceeds the classical 3kT/2 by an amount that, when hot, goes as the force constant over the mass, so among one element's sites the stiffest draws the heavy isotopes most. Modes too soft to count elsewhere are given their classical energy here. For a nominal isotope one unit heavier than the element's mean mass m, whether or not it has one, ln β = (K/kT − 3/2)/(m + 1), to first order in the mass. For the first site below at 300 K that is (40.765/25.852 − 1.5)/(22.99 + 1) = 3.20×10⁻³. Between two phases at equilibrium the difference of their 1000 ln β is the vibrational part of the fractionation, per thousand. In the heaviest elements the nucleus's size matters more.

| Element | Atoms | Nearest neighbour (Å) | K at 20 K (meV) | K at 300 K | K at 600 K | Force constant (N/m) | 1000 ln β at 300 K | At 600 K |
| --- | --- | --- | --- | --- | --- | --- | --- | --- |
| Na | 1 | 2.958 | 14.670 | 40.765 | 78.558 | 37 | 3.20 | 0.81 |
| Cu | 1 | 2.621 | 9.178 | 39.599 | 77.968 | 42 | 0.49 | 0.12 |
| Cu | 1 | 2.617 | 9.430 | 39.650 | 77.994 | 44 | 0.52 | 0.13 |
| Cu | 1 | 2.612 | 9.283 | 39.626 | 77.982 | 43 | 0.51 | 0.13 |
| Cu | 1 | 2.604 | 9.144 | 39.603 | 77.970 | 42 | 0.49 | 0.12 |
| Cu | 1 | 2.616 | 9.519 | 39.668 | 78.003 | 45 | 0.53 | 0.13 |
| Cu | 1 | 2.609 | 9.290 | 39.624 | 77.981 | 43 | 0.51 | 0.13 |
| Zn | 1 | 2.615 | 13.067 | 40.463 | 78.406 | 88 | 0.98 | 0.25 |
| Zn | 1 | 2.602 | 13.299 | 40.533 | 78.442 | 92 | 1.02 | 0.26 |
| Zn | 1 | 2.607 | 13.046 | 40.459 | 78.404 | 88 | 0.98 | 0.25 |
| Zn | 1 | 2.607 | 13.214 | 40.510 | 78.430 | 91 | 1.01 | 0.25 |
| Zn | 1 | 2.608 | 13.247 | 40.518 | 78.434 | 91 | 1.01 | 0.26 |
| Zn | 1 | 2.605 | 13.122 | 40.485 | 78.417 | 90 | 0.99 | 0.25 |
| Ag | 1 | 2.792 | 7.070 | 39.291 | 77.814 | 44 | 0.18 | 0.05 |
| Ag | 1 | 2.810 | 6.955 | 39.273 | 77.804 | 42 | 0.18 | 0.04 |
| Ag | 1 | 2.797 | 7.126 | 39.300 | 77.818 | 45 | 0.19 | 0.05 |
| Ag | 1 | 2.799 | 7.054 | 39.290 | 77.813 | 44 | 0.18 | 0.05 |
| Ag | 1 | 2.789 | 6.999 | 39.281 | 77.808 | 43 | 0.18 | 0.04 |
| I | 1 | 2.615 | 8.644 | 39.554 | 77.946 | 79 | 0.23 | 0.06 |
| I | 1 | 2.620 | 8.569 | 39.534 | 77.936 | 77 | 0.23 | 0.06 |
| I | 1 | 2.624 | 8.416 | 39.507 | 77.922 | 74 | 0.22 | 0.06 |
| I | 1 | 2.627 | 8.212 | 39.465 | 77.901 | 70 | 0.21 | 0.05 |
| I | 1 | 2.617 | 8.658 | 39.555 | 77.946 | 79 | 0.23 | 0.06 |
| I | 1 | 2.619 | 8.502 | 39.528 | 77.933 | 76 | 0.23 | 0.06 |
| I | 1 | 2.617 | 8.545 | 39.533 | 77.936 | 76 | 0.23 | 0.06 |
| I | 1 | 2.602 | 7.736 | 39.438 | 77.888 | 67 | 0.20 | 0.05 |
| I | 1 | 2.605 | 8.509 | 39.532 | 77.935 | 76 | 0.23 | 0.06 |
| I | 1 | 2.612 | 8.603 | 39.544 | 77.941 | 78 | 0.23 | 0.06 |
| I | 1 | 2.626 | 8.366 | 39.495 | 77.916 | 73 | 0.22 | 0.05 |
| I | 1 | 2.629 | 8.262 | 39.475 | 77.906 | 71 | 0.21 | 0.05 |
| I | 1 | 2.607 | 8.334 | 39.497 | 77.917 | 73 | 0.22 | 0.05 |
| I | 1 | 2.609 | 7.855 | 39.454 | 77.896 | 69 | 0.20 | 0.05 |
| I | 1 | 2.613 | 7.653 | 39.414 | 77.876 | 64 | 0.19 | 0.05 |
| I | 1 | 2.628 | 8.451 | 39.506 | 77.922 | 74 | 0.22 | 0.06 |
| I | 1 | 2.608 | 7.819 | 39.450 | 77.894 | 68 | 0.20 | 0.05 |
| I | 1 | 2.604 | 8.619 | 39.553 | 77.946 | 79 | 0.23 | 0.06 |
| I | 1 | 2.610 | 8.440 | 39.510 | 77.924 | 74 | 0.22 | 0.06 |
| I | 1 | 2.617 | 8.469 | 39.522 | 77.930 | 75 | 0.22 | 0.06 |
| I | 1 | 2.607 | 8.402 | 39.508 | 77.923 | 74 | 0.22 | 0.06 |
| I | 1 | 2.609 | 8.475 | 39.523 | 77.930 | 75 | 0.23 | 0.06 |
| I | 1 | 2.647 | 8.062 | 39.435 | 77.886 | 66 | 0.20 | 0.05 |
| I | 1 | 2.623 | 8.306 | 39.483 | 77.910 | 71 | 0.21 | 0.05 |

### Ordering F3-1

The phonons are the learned potential's, from a supercell of 252 atoms and a mesh of 8×6×8 wave vectors. Distances are those of its static structure, with no thermal expansion.

#### Near contacts

Each row is a set of contacts that symmetry makes equal, in the first shell of its two elements. Two elements are listed if their shortest distance is within 1.25 times the larger of their nearest-neighbour distances. A shell ends at the widest gap in their distances that begins within 1.35 times the shortest. σ² is in Å². The last column is the share of the two atoms' separate motion at 300 K that their moving together removes.

| Pair | Length (Å) | In the primitive cell | σ² at 20 K | σ² at 100 K | σ² at 200 K | σ² at 300 K | σ² at 450 K | σ² at 600 K | Correlation |
| --- | --- | --- | --- | --- | --- | --- | --- | --- | --- |
| Na–I | 2.973 | 1 | 0.0051 | 0.0064 | 0.0100 | 0.0141 | 0.0206 | 0.0272 | 82% |
| Na–I | 2.981 | 1 | 0.0054 | 0.0069 | 0.0110 | 0.0156 | 0.0229 | 0.0302 | 85% |
| Na–I | 2.982 | 1 | 0.0052 | 0.0066 | 0.0104 | 0.0148 | 0.0216 | 0.0286 | 82% |
| Na–I | 3.005 | 1 | 0.0056 | 0.0075 | 0.0122 | 0.0175 | 0.0256 | 0.0339 | 81% |
| Cu–I | 2.602 | 1 | 0.0029 | 0.0041 | 0.0068 | 0.0098 | 0.0144 | 0.0191 | 84% |
| Cu–I | 2.605 | 1 | 0.0030 | 0.0042 | 0.0070 | 0.0101 | 0.0149 | 0.0198 | 81% |
| Cu–I | 2.614 | 1 | 0.0031 | 0.0044 | 0.0074 | 0.0107 | 0.0158 | 0.0210 | 82% |
| Cu–I | 2.615 | 1 | 0.0031 | 0.0044 | 0.0075 | 0.0108 | 0.0160 | 0.0212 | 79% |
| Cu–I | 2.617 | 1 | 0.0031 | 0.0044 | 0.0075 | 0.0109 | 0.0160 | 0.0213 | 82% |
| Cu–I | 2.619 | 1 | 0.0031 | 0.0045 | 0.0077 | 0.0111 | 0.0164 | 0.0217 | 82% |
| Cu–I | 2.621 | 1 | 0.0031 | 0.0045 | 0.0077 | 0.0112 | 0.0165 | 0.0219 | 84% |
| Cu–I | 2.621 | 1 | 0.0032 | 0.0046 | 0.0078 | 0.0114 | 0.0168 | 0.0223 | 82% |
| Cu–I | 2.621 | 1 | 0.0031 | 0.0045 | 0.0077 | 0.0111 | 0.0164 | 0.0217 | 80% |
| Cu–I | 2.621 | 1 | 0.0031 | 0.0045 | 0.0077 | 0.0112 | 0.0166 | 0.0220 | 81% |
| Cu–I | 2.623 | 1 | 0.0032 | 0.0046 | 0.0079 | 0.0115 | 0.0170 | 0.0225 | 80% |
| Cu–I | 2.623 | 1 | 0.0031 | 0.0045 | 0.0076 | 0.0110 | 0.0163 | 0.0216 | 78% |
| Cu–I | 2.626 | 1 | 0.0032 | 0.0047 | 0.0080 | 0.0116 | 0.0171 | 0.0227 | 78% |
| Cu–I | 2.627 | 1 | 0.0032 | 0.0048 | 0.0084 | 0.0121 | 0.0180 | 0.0238 | 82% |
| Cu–I | 2.628 | 1 | 0.0032 | 0.0047 | 0.0081 | 0.0117 | 0.0173 | 0.0229 | 81% |
| Cu–I | 2.628 | 1 | 0.0032 | 0.0048 | 0.0082 | 0.0119 | 0.0177 | 0.0234 | 79% |
| Cu–I | 2.628 | 1 | 0.0032 | 0.0046 | 0.0079 | 0.0114 | 0.0169 | 0.0224 | 78% |
| Cu–I | 2.632 | 1 | 0.0033 | 0.0049 | 0.0085 | 0.0123 | 0.0183 | 0.0242 | 80% |
| Cu–I | 2.632 | 1 | 0.0033 | 0.0049 | 0.0085 | 0.0123 | 0.0182 | 0.0242 | 80% |
| Cu–I | 2.633 | 1 | 0.0033 | 0.0048 | 0.0083 | 0.0121 | 0.0179 | 0.0237 | 80% |
| Cu–I | 2.635 | 1 | 0.0033 | 0.0049 | 0.0084 | 0.0122 | 0.0180 | 0.0239 | 79% |
| Cu–I | 2.650 | 1 | 0.0034 | 0.0052 | 0.0091 | 0.0133 | 0.0197 | 0.0262 | 78% |
| Cu–I | 2.652 | 1 | 0.0035 | 0.0055 | 0.0096 | 0.0141 | 0.0209 | 0.0277 | 77% |
| Cu–I | 2.653 | 1 | 0.0035 | 0.0054 | 0.0095 | 0.0138 | 0.0205 | 0.0272 | 76% |
| Zn–I | 2.605 | 1 | 0.0022 | 0.0027 | 0.0041 | 0.0057 | 0.0083 | 0.0110 | 88% |
| Zn–I | 2.605 | 1 | 0.0022 | 0.0026 | 0.0041 | 0.0057 | 0.0083 | 0.0110 | 87% |
| Zn–I | 2.606 | 1 | 0.0022 | 0.0027 | 0.0041 | 0.0058 | 0.0084 | 0.0110 | 89% |
| Zn–I | 2.609 | 1 | 0.0022 | 0.0027 | 0.0042 | 0.0059 | 0.0085 | 0.0113 | 88% |
| Zn–I | 2.609 | 1 | 0.0022 | 0.0027 | 0.0042 | 0.0059 | 0.0086 | 0.0113 | 87% |
| Zn–I | 2.609 | 1 | 0.0022 | 0.0027 | 0.0042 | 0.0059 | 0.0086 | 0.0113 | 87% |
| Zn–I | 2.610 | 1 | 0.0022 | 0.0027 | 0.0041 | 0.0058 | 0.0085 | 0.0112 | 88% |
| Zn–I | 2.610 | 1 | 0.0022 | 0.0027 | 0.0042 | 0.0059 | 0.0086 | 0.0113 | 88% |
| Zn–I | 2.610 | 1 | 0.0022 | 0.0027 | 0.0041 | 0.0058 | 0.0085 | 0.0112 | 87% |
| Zn–I | 2.611 | 1 | 0.0022 | 0.0027 | 0.0042 | 0.0059 | 0.0085 | 0.0113 | 87% |
| Zn–I | 2.612 | 1 | 0.0022 | 0.0027 | 0.0042 | 0.0059 | 0.0086 | 0.0113 | 86% |
| Zn–I | 2.614 | 1 | 0.0022 | 0.0027 | 0.0042 | 0.0059 | 0.0086 | 0.0114 | 86% |
| Zn–I | 2.615 | 1 | 0.0022 | 0.0027 | 0.0042 | 0.0059 | 0.0086 | 0.0114 | 85% |
| Zn–I | 2.616 | 1 | 0.0023 | 0.0027 | 0.0042 | 0.0060 | 0.0087 | 0.0115 | 86% |
| Zn–I | 2.617 | 1 | 0.0023 | 0.0028 | 0.0043 | 0.0061 | 0.0088 | 0.0117 | 87% |
| Zn–I | 2.619 | 1 | 0.0023 | 0.0028 | 0.0043 | 0.0061 | 0.0089 | 0.0118 | 87% |
| Zn–I | 2.619 | 1 | 0.0023 | 0.0028 | 0.0043 | 0.0061 | 0.0088 | 0.0116 | 87% |
| Zn–I | 2.619 | 1 | 0.0023 | 0.0028 | 0.0043 | 0.0061 | 0.0088 | 0.0117 | 86% |
| Zn–I | 2.620 | 1 | 0.0023 | 0.0028 | 0.0043 | 0.0061 | 0.0090 | 0.0118 | 86% |
| Zn–I | 2.620 | 1 | 0.0023 | 0.0028 | 0.0044 | 0.0062 | 0.0090 | 0.0119 | 86% |
| Zn–I | 2.624 | 1 | 0.0023 | 0.0028 | 0.0044 | 0.0062 | 0.0091 | 0.0120 | 86% |
| Zn–I | 2.625 | 1 | 0.0023 | 0.0028 | 0.0045 | 0.0063 | 0.0092 | 0.0121 | 87% |
| Zn–I | 2.625 | 1 | 0.0023 | 0.0028 | 0.0044 | 0.0062 | 0.0091 | 0.0120 | 85% |
| Zn–I | 2.640 | 1 | 0.0024 | 0.0030 | 0.0047 | 0.0066 | 0.0097 | 0.0128 | 84% |
| Ag–I | 2.795 | 1 | 0.0026 | 0.0041 | 0.0072 | 0.0105 | 0.0156 | 0.0207 | 86% |
| Ag–I | 2.803 | 1 | 0.0027 | 0.0045 | 0.0080 | 0.0116 | 0.0173 | 0.0229 | 85% |
| Ag–I | 2.806 | 1 | 0.0027 | 0.0044 | 0.0078 | 0.0114 | 0.0168 | 0.0224 | 82% |
| Ag–I | 2.806 | 1 | 0.0027 | 0.0044 | 0.0077 | 0.0113 | 0.0168 | 0.0223 | 82% |
| Ag–I | 2.806 | 1 | 0.0027 | 0.0044 | 0.0077 | 0.0113 | 0.0168 | 0.0223 | 83% |
| Ag–I | 2.809 | 1 | 0.0027 | 0.0044 | 0.0079 | 0.0116 | 0.0172 | 0.0228 | 82% |
| Ag–I | 2.811 | 1 | 0.0027 | 0.0045 | 0.0080 | 0.0117 | 0.0173 | 0.0230 | 80% |
| Ag–I | 2.814 | 1 | 0.0027 | 0.0046 | 0.0082 | 0.0119 | 0.0177 | 0.0235 | 82% |
| Ag–I | 2.815 | 1 | 0.0028 | 0.0047 | 0.0084 | 0.0123 | 0.0183 | 0.0243 | 83% |
| Ag–I | 2.815 | 1 | 0.0027 | 0.0046 | 0.0082 | 0.0120 | 0.0179 | 0.0237 | 81% |
| Ag–I | 2.816 | 1 | 0.0028 | 0.0046 | 0.0083 | 0.0121 | 0.0180 | 0.0239 | 82% |
| Ag–I | 2.817 | 1 | 0.0028 | 0.0047 | 0.0083 | 0.0122 | 0.0181 | 0.0241 | 82% |
| Ag–I | 2.818 | 1 | 0.0028 | 0.0047 | 0.0083 | 0.0122 | 0.0181 | 0.0241 | 83% |
| Ag–I | 2.819 | 1 | 0.0028 | 0.0047 | 0.0083 | 0.0122 | 0.0181 | 0.0241 | 82% |
| Ag–I | 2.822 | 1 | 0.0028 | 0.0047 | 0.0085 | 0.0124 | 0.0185 | 0.0245 | 83% |
| Ag–I | 2.822 | 1 | 0.0028 | 0.0048 | 0.0086 | 0.0126 | 0.0187 | 0.0248 | 80% |
| Ag–I | 2.823 | 1 | 0.0028 | 0.0048 | 0.0087 | 0.0128 | 0.0190 | 0.0252 | 81% |
| Ag–I | 2.828 | 1 | 0.0028 | 0.0048 | 0.0087 | 0.0128 | 0.0190 | 0.0252 | 80% |
| Ag–I | 2.832 | 1 | 0.0029 | 0.0051 | 0.0091 | 0.0134 | 0.0199 | 0.0264 | 81% |
| Ag–I | 2.834 | 1 | 0.0029 | 0.0051 | 0.0093 | 0.0136 | 0.0203 | 0.0269 | 82% |

Where a shell is narrow, a measurement sees its thermal σ² and the static variance of its lengths added together. By kind, and split at any gap of over 0.2 Å, these are:

| Pair | Contacts in the primitive cell | Mean length (Å) | Static variance (Å²) | Thermal σ² at 20 K (Å²) | At 300 K | Range of lengths (Å) | Range of σ² at 300 K |
| --- | --- | --- | --- | --- | --- | --- | --- |
| Na–I | 4 | 2.985 | 0.0001 | 0.0053 | 0.0155 | 2.973 to 3.005 | 0.0141 to 0.0175 |
| Cu–I | 24 | 2.626 | 0.0002 | 0.0032 | 0.0117 | 2.602 to 2.653 | 0.0098 to 0.0141 |
| Zn–I | 24 | 2.615 | 0.0001 | 0.0023 | 0.0060 | 2.605 to 2.640 | 0.0057 to 0.0066 |
| Ag–I | 20 | 2.816 | 0.0001 | 0.0027 | 0.0121 | 2.795 to 2.834 | 0.0105 to 0.0136 |

#### Pair distribution

Every pair within 13.5 Å adds a Gaussian of variance σ² at its distance. With ρᵢⱼ(r) the pairs of two elements per Å and per atom, each counted from both of its atoms, ρ the atoms per Å³ and w an element's weight, G(r) = Σ wᵢ·wⱼ·ρᵢⱼ(r)/(⟨w⟩²·r) − 4πr·ρ. Here ρ = 1/32.681. For X-rays w is taken as the atomic number, and for neutrons it is the natural element's scattering length in pymatgen's table. At 300 K, in 1/Å²:

| r (Å) | X-rays | neutrons |
| --- | --- | --- |
| 1.20 | −0.46 | −0.46 |
| 1.30 | −0.50 | −0.50 |
| 1.40 | −0.54 | −0.54 |
| 1.50 | −0.58 | −0.58 |
| 1.60 | −0.62 | −0.62 |
| 1.70 | −0.65 | −0.65 |
| 1.80 | −0.69 | −0.69 |
| 1.90 | −0.73 | −0.73 |
| 2.00 | −0.77 | −0.77 |
| 2.10 | −0.81 | −0.81 |
| 2.20 | −0.85 | −0.84 |
| 2.30 | −0.87 | −0.86 |
| 2.40 | −0.73 | −0.63 |
| 2.50 | 0.36 | 0.85 |
| 2.60 | 2.24 | 3.18 |
| 2.70 | 1.80 | 2.30 |
| 2.80 | 0.89 | 0.76 |
| 2.90 | 0.09 | −0.09 |
| 3.00 | −0.73 | −0.76 |
| 3.10 | −1.10 | −1.08 |
| 3.20 | −1.21 | −1.20 |
| 3.30 | −1.27 | −1.26 |
| 3.40 | −1.30 | −1.30 |
| 3.50 | −1.33 | −1.33 |
| 3.60 | −1.32 | −1.34 |
| 3.70 | −1.23 | −1.27 |
| 3.80 | −0.96 | −1.06 |
| 3.90 | −0.38 | −0.58 |
| 4.00 | 0.57 | 0.25 |
| 4.10 | 1.77 | 1.32 |
| 4.20 | 2.73 | 2.24 |
| 4.30 | 2.95 | 2.52 |
| 4.40 | 2.37 | 2.06 |
| 4.50 | 1.50 | 1.27 |
| 4.60 | 0.84 | 0.63 |
| 4.70 | 0.50 | 0.36 |
| 4.80 | 0.43 | 0.42 |
| 4.90 | 0.50 | 0.64 |
| 5.00 | 0.54 | 0.79 |
| 5.10 | 0.37 | 0.67 |
| 5.20 | −0.04 | 0.25 |
| 5.30 | −0.58 | −0.36 |
| 5.40 | −1.10 | −0.96 |
| 5.50 | −1.46 | −1.40 |
| 5.60 | −1.60 | −1.59 |
| 5.70 | −1.51 | −1.52 |
| 5.80 | −1.19 | −1.22 |
| 5.90 | −0.74 | −0.77 |
| 6.00 | −0.29 | −0.28 |
| 6.10 | 0.03 | 0.07 |
| 6.20 | 0.15 | 0.24 |
| 6.30 | 0.13 | 0.26 |
| 6.40 | 0.07 | 0.26 |
| 6.50 | 0.01 | 0.24 |
| 6.60 | −0.13 | 0.11 |
| 6.70 | −0.40 | −0.18 |
| 6.80 | −0.73 | −0.56 |
| 6.90 | −0.96 | −0.87 |
| 7.00 | −0.94 | −0.93 |
| 7.10 | −0.60 | −0.68 |
| 7.20 | 0.03 | −0.14 |
| 7.30 | 0.77 | 0.55 |
| 7.40 | 1.35 | 1.11 |
| 7.50 | 1.56 | 1.34 |
| 7.60 | 1.37 | 1.20 |
| 7.70 | 0.95 | 0.84 |
| 7.80 | 0.53 | 0.49 |
| 7.90 | 0.26 | 0.28 |
| 8.00 | 0.15 | 0.19 |

#### Kinetic energies and isotopes

An atom's kinetic energy K is half of its share of every mode's energy, and its mean force constant is its mass times its mean square angular frequency. K exceeds the classical 3kT/2 by an amount that, when hot, goes as the force constant over the mass, so among one element's sites the stiffest draws the heavy isotopes most. Modes too soft to count elsewhere are given their classical energy here. For a nominal isotope one unit heavier than the element's mean mass m, whether or not it has one, ln β = (K/kT − 3/2)/(m + 1), to first order in the mass. For the first site below at 300 K that is (40.687/25.852 − 1.5)/(22.99 + 1) = 3.08×10⁻³. Between two phases at equilibrium the difference of their 1000 ln β is the vibrational part of the fractionation, per thousand. In the heaviest elements the nucleus's size matters more.

| Element | Atoms | Nearest neighbour (Å) | K at 20 K (meV) | K at 300 K | K at 600 K | Force constant (N/m) | 1000 ln β at 300 K | At 600 K |
| --- | --- | --- | --- | --- | --- | --- | --- | --- |
| Na | 1 | 2.973 | 14.377 | 40.687 | 78.519 | 35 | 3.08 | 0.78 |
| Cu | 1 | 2.621 | 9.259 | 39.626 | 77.982 | 43 | 0.51 | 0.13 |
| Cu | 1 | 2.602 | 9.267 | 39.631 | 77.984 | 43 | 0.51 | 0.13 |
| Cu | 1 | 2.615 | 9.338 | 39.636 | 77.987 | 44 | 0.51 | 0.13 |
| Cu | 1 | 2.621 | 9.416 | 39.644 | 77.991 | 44 | 0.52 | 0.13 |
| Cu | 1 | 2.605 | 9.463 | 39.666 | 78.002 | 45 | 0.53 | 0.13 |
| Cu | 1 | 2.617 | 9.273 | 39.627 | 77.982 | 43 | 0.51 | 0.13 |
| Zn | 1 | 2.606 | 13.216 | 40.509 | 78.429 | 91 | 1.01 | 0.25 |
| Zn | 1 | 2.609 | 13.333 | 40.544 | 78.447 | 93 | 1.03 | 0.26 |
| Zn | 1 | 2.605 | 13.348 | 40.546 | 78.448 | 93 | 1.03 | 0.26 |
| Zn | 1 | 2.610 | 13.055 | 40.461 | 78.405 | 88 | 0.98 | 0.25 |
| Zn | 1 | 2.612 | 13.231 | 40.510 | 78.430 | 91 | 1.01 | 0.25 |
| Zn | 1 | 2.605 | 13.392 | 40.556 | 78.453 | 93 | 1.04 | 0.26 |
| Ag | 1 | 2.806 | 6.926 | 39.266 | 77.801 | 42 | 0.17 | 0.04 |
| Ag | 1 | 2.795 | 7.032 | 39.289 | 77.813 | 44 | 0.18 | 0.05 |
| Ag | 1 | 2.806 | 6.948 | 39.269 | 77.802 | 42 | 0.17 | 0.04 |
| Ag | 1 | 2.811 | 7.001 | 39.277 | 77.806 | 43 | 0.18 | 0.04 |
| Ag | 1 | 2.806 | 7.013 | 39.279 | 77.807 | 43 | 0.18 | 0.04 |
| I | 1 | 2.625 | 8.193 | 39.473 | 77.905 | 70 | 0.21 | 0.05 |
| I | 1 | 2.624 | 8.314 | 39.493 | 77.915 | 72 | 0.22 | 0.05 |
| I | 1 | 2.619 | 8.343 | 39.503 | 77.921 | 73 | 0.22 | 0.06 |
| I | 1 | 2.619 | 8.399 | 39.501 | 77.919 | 73 | 0.22 | 0.05 |
| I | 1 | 2.609 | 7.741 | 39.439 | 77.888 | 67 | 0.20 | 0.05 |
| I | 1 | 2.606 | 7.829 | 39.452 | 77.895 | 68 | 0.20 | 0.05 |
| I | 1 | 2.610 | 8.276 | 39.489 | 77.913 | 72 | 0.22 | 0.05 |
| I | 1 | 2.617 | 8.381 | 39.508 | 77.923 | 74 | 0.22 | 0.06 |
| I | 1 | 2.605 | 8.334 | 39.504 | 77.921 | 74 | 0.22 | 0.06 |
| I | 1 | 2.602 | 8.583 | 39.551 | 77.945 | 78 | 0.23 | 0.06 |
| I | 1 | 2.611 | 7.873 | 39.455 | 77.896 | 69 | 0.20 | 0.05 |
| I | 1 | 2.609 | 8.395 | 39.512 | 77.925 | 74 | 0.22 | 0.06 |
| I | 1 | 2.610 | 8.472 | 39.527 | 77.932 | 76 | 0.23 | 0.06 |
| I | 1 | 2.616 | 8.364 | 39.503 | 77.920 | 73 | 0.22 | 0.06 |
| I | 1 | 2.615 | 8.413 | 39.508 | 77.923 | 74 | 0.22 | 0.06 |
| I | 1 | 2.620 | 8.346 | 39.493 | 77.915 | 72 | 0.22 | 0.05 |
| I | 1 | 2.619 | 8.435 | 39.523 | 77.930 | 75 | 0.23 | 0.06 |
| I | 1 | 2.605 | 8.447 | 39.517 | 77.927 | 75 | 0.22 | 0.06 |
| I | 1 | 2.612 | 8.396 | 39.513 | 77.925 | 74 | 0.22 | 0.06 |
| I | 1 | 2.620 | 8.277 | 39.491 | 77.914 | 72 | 0.22 | 0.05 |
| I | 1 | 2.605 | 8.551 | 39.541 | 77.940 | 77 | 0.23 | 0.06 |
| I | 1 | 2.615 | 8.468 | 39.524 | 77.931 | 76 | 0.23 | 0.06 |
| I | 1 | 2.614 | 8.607 | 39.552 | 77.945 | 78 | 0.23 | 0.06 |
| I | 1 | 2.609 | 7.823 | 39.444 | 77.891 | 67 | 0.20 | 0.05 |

### Ordering F3-516

The phonons are the learned potential's, from a supercell of 252 atoms and a mesh of 8×8×8 wave vectors. Distances are those of its static structure, with no thermal expansion.

#### Near contacts

Each row is a set of contacts that symmetry makes equal, in the first shell of its two elements. Two elements are listed if their shortest distance is within 1.25 times the larger of their nearest-neighbour distances. A shell ends at the widest gap in their distances that begins within 1.35 times the shortest. σ² is in Å². The last column is the share of the two atoms' separate motion at 300 K that their moving together removes.

| Pair | Length (Å) | In the primitive cell | σ² at 20 K | σ² at 100 K | σ² at 200 K | σ² at 300 K | σ² at 450 K | σ² at 600 K | Correlation |
| --- | --- | --- | --- | --- | --- | --- | --- | --- | --- |
| Na–I | 2.950 | 1 | 0.0050 | 0.0062 | 0.0097 | 0.0137 | 0.0200 | 0.0263 | 86% |
| Na–I | 2.950 | 1 | 0.0049 | 0.0061 | 0.0095 | 0.0134 | 0.0195 | 0.0257 | 84% |
| Na–I | 2.956 | 1 | 0.0050 | 0.0064 | 0.0100 | 0.0141 | 0.0206 | 0.0273 | 84% |
| Na–I | 2.965 | 1 | 0.0053 | 0.0067 | 0.0106 | 0.0151 | 0.0221 | 0.0291 | 86% |
| Cu–I | 2.613 | 1 | 0.0030 | 0.0043 | 0.0073 | 0.0105 | 0.0155 | 0.0206 | 82% |
| Cu–I | 2.613 | 1 | 0.0030 | 0.0043 | 0.0072 | 0.0104 | 0.0153 | 0.0203 | 82% |
| Cu–I | 2.614 | 1 | 0.0031 | 0.0043 | 0.0073 | 0.0106 | 0.0156 | 0.0207 | 82% |
| Cu–I | 2.614 | 1 | 0.0031 | 0.0043 | 0.0074 | 0.0106 | 0.0157 | 0.0208 | 81% |
| Cu–I | 2.614 | 1 | 0.0031 | 0.0044 | 0.0074 | 0.0107 | 0.0158 | 0.0209 | 81% |
| Cu–I | 2.614 | 1 | 0.0031 | 0.0044 | 0.0074 | 0.0107 | 0.0158 | 0.0210 | 81% |
| Cu–I | 2.619 | 1 | 0.0031 | 0.0044 | 0.0074 | 0.0108 | 0.0159 | 0.0211 | 81% |
| Cu–I | 2.623 | 1 | 0.0031 | 0.0045 | 0.0076 | 0.0110 | 0.0162 | 0.0215 | 81% |
| Cu–I | 2.625 | 1 | 0.0031 | 0.0045 | 0.0077 | 0.0112 | 0.0165 | 0.0218 | 79% |
| Cu–I | 2.628 | 1 | 0.0032 | 0.0047 | 0.0080 | 0.0116 | 0.0171 | 0.0227 | 79% |
| Cu–I | 2.629 | 1 | 0.0032 | 0.0046 | 0.0079 | 0.0115 | 0.0169 | 0.0225 | 80% |
| Cu–I | 2.630 | 1 | 0.0032 | 0.0047 | 0.0080 | 0.0116 | 0.0171 | 0.0227 | 81% |
| Cu–I | 2.631 | 1 | 0.0032 | 0.0048 | 0.0082 | 0.0119 | 0.0176 | 0.0234 | 77% |
| Cu–I | 2.634 | 1 | 0.0033 | 0.0049 | 0.0084 | 0.0122 | 0.0181 | 0.0240 | 80% |
| Cu–I | 2.635 | 1 | 0.0033 | 0.0050 | 0.0086 | 0.0125 | 0.0185 | 0.0246 | 79% |
| Cu–I | 2.638 | 1 | 0.0033 | 0.0050 | 0.0087 | 0.0126 | 0.0186 | 0.0247 | 78% |
| Cu–I | 2.643 | 1 | 0.0034 | 0.0051 | 0.0089 | 0.0130 | 0.0192 | 0.0255 | 77% |
| Cu–I | 2.645 | 1 | 0.0034 | 0.0051 | 0.0089 | 0.0130 | 0.0192 | 0.0255 | 77% |
| Cu–I | 2.647 | 1 | 0.0034 | 0.0052 | 0.0090 | 0.0132 | 0.0195 | 0.0258 | 76% |
| Cu–I | 2.649 | 1 | 0.0034 | 0.0052 | 0.0091 | 0.0133 | 0.0197 | 0.0261 | 77% |
| Cu–I | 2.652 | 1 | 0.0035 | 0.0054 | 0.0095 | 0.0139 | 0.0206 | 0.0273 | 77% |
| Cu–I | 2.653 | 1 | 0.0035 | 0.0055 | 0.0096 | 0.0140 | 0.0207 | 0.0275 | 77% |
| Cu–I | 2.664 | 1 | 0.0036 | 0.0057 | 0.0100 | 0.0146 | 0.0217 | 0.0287 | 75% |
| Cu–I | 2.668 | 1 | 0.0037 | 0.0060 | 0.0107 | 0.0156 | 0.0232 | 0.0308 | 74% |
| Zn–I | 2.596 | 1 | 0.0022 | 0.0026 | 0.0039 | 0.0055 | 0.0080 | 0.0105 | 89% |
| Zn–I | 2.598 | 1 | 0.0022 | 0.0026 | 0.0040 | 0.0056 | 0.0081 | 0.0107 | 88% |
| Zn–I | 2.601 | 1 | 0.0022 | 0.0026 | 0.0040 | 0.0056 | 0.0082 | 0.0108 | 89% |
| Zn–I | 2.601 | 1 | 0.0022 | 0.0026 | 0.0040 | 0.0057 | 0.0082 | 0.0109 | 89% |
| Zn–I | 2.604 | 1 | 0.0022 | 0.0027 | 0.0041 | 0.0057 | 0.0083 | 0.0110 | 88% |
| Zn–I | 2.611 | 1 | 0.0022 | 0.0027 | 0.0042 | 0.0059 | 0.0086 | 0.0113 | 88% |
| Zn–I | 2.611 | 1 | 0.0022 | 0.0027 | 0.0042 | 0.0059 | 0.0086 | 0.0113 | 87% |
| Zn–I | 2.615 | 1 | 0.0023 | 0.0027 | 0.0042 | 0.0060 | 0.0087 | 0.0114 | 87% |
| Zn–I | 2.615 | 1 | 0.0023 | 0.0027 | 0.0043 | 0.0060 | 0.0088 | 0.0116 | 87% |
| Zn–I | 2.615 | 1 | 0.0022 | 0.0027 | 0.0042 | 0.0059 | 0.0086 | 0.0113 | 86% |
| Zn–I | 2.617 | 1 | 0.0023 | 0.0028 | 0.0043 | 0.0060 | 0.0088 | 0.0116 | 86% |
| Zn–I | 2.619 | 1 | 0.0023 | 0.0028 | 0.0043 | 0.0061 | 0.0089 | 0.0117 | 87% |
| Zn–I | 2.621 | 1 | 0.0023 | 0.0028 | 0.0043 | 0.0061 | 0.0090 | 0.0118 | 86% |
| Zn–I | 2.621 | 1 | 0.0023 | 0.0028 | 0.0044 | 0.0061 | 0.0090 | 0.0118 | 86% |
| Zn–I | 2.621 | 1 | 0.0023 | 0.0028 | 0.0043 | 0.0061 | 0.0089 | 0.0117 | 86% |
| Zn–I | 2.625 | 1 | 0.0023 | 0.0029 | 0.0045 | 0.0063 | 0.0092 | 0.0122 | 86% |
| Zn–I | 2.626 | 1 | 0.0023 | 0.0029 | 0.0045 | 0.0063 | 0.0092 | 0.0122 | 86% |
| Zn–I | 2.627 | 1 | 0.0023 | 0.0029 | 0.0045 | 0.0063 | 0.0093 | 0.0122 | 86% |
| Zn–I | 2.629 | 1 | 0.0023 | 0.0029 | 0.0045 | 0.0064 | 0.0093 | 0.0123 | 86% |
| Zn–I | 2.630 | 1 | 0.0023 | 0.0029 | 0.0045 | 0.0064 | 0.0093 | 0.0123 | 85% |
| Zn–I | 2.632 | 1 | 0.0024 | 0.0029 | 0.0046 | 0.0065 | 0.0094 | 0.0125 | 86% |
| Zn–I | 2.633 | 1 | 0.0024 | 0.0029 | 0.0046 | 0.0065 | 0.0095 | 0.0126 | 85% |
| Zn–I | 2.636 | 1 | 0.0024 | 0.0030 | 0.0047 | 0.0066 | 0.0097 | 0.0127 | 85% |
| Zn–I | 2.637 | 1 | 0.0024 | 0.0030 | 0.0047 | 0.0067 | 0.0098 | 0.0130 | 86% |
| Ag–I | 2.792 | 1 | 0.0026 | 0.0041 | 0.0072 | 0.0105 | 0.0155 | 0.0206 | 84% |
| Ag–I | 2.794 | 1 | 0.0026 | 0.0043 | 0.0076 | 0.0111 | 0.0165 | 0.0219 | 81% |
| Ag–I | 2.794 | 1 | 0.0026 | 0.0042 | 0.0075 | 0.0110 | 0.0163 | 0.0216 | 82% |
| Ag–I | 2.796 | 1 | 0.0026 | 0.0042 | 0.0074 | 0.0108 | 0.0160 | 0.0213 | 83% |
| Ag–I | 2.798 | 1 | 0.0026 | 0.0043 | 0.0076 | 0.0111 | 0.0164 | 0.0218 | 82% |
| Ag–I | 2.801 | 1 | 0.0026 | 0.0044 | 0.0078 | 0.0114 | 0.0168 | 0.0224 | 83% |
| Ag–I | 2.804 | 1 | 0.0027 | 0.0044 | 0.0078 | 0.0114 | 0.0170 | 0.0225 | 86% |
| Ag–I | 2.805 | 1 | 0.0027 | 0.0044 | 0.0078 | 0.0114 | 0.0169 | 0.0225 | 85% |
| Ag–I | 2.807 | 1 | 0.0027 | 0.0044 | 0.0078 | 0.0114 | 0.0169 | 0.0224 | 83% |
| Ag–I | 2.808 | 1 | 0.0027 | 0.0045 | 0.0080 | 0.0118 | 0.0175 | 0.0232 | 83% |
| Ag–I | 2.810 | 1 | 0.0027 | 0.0045 | 0.0081 | 0.0118 | 0.0176 | 0.0233 | 81% |
| Ag–I | 2.810 | 1 | 0.0027 | 0.0045 | 0.0080 | 0.0117 | 0.0174 | 0.0231 | 85% |
| Ag–I | 2.811 | 1 | 0.0027 | 0.0045 | 0.0080 | 0.0117 | 0.0174 | 0.0231 | 85% |
| Ag–I | 2.813 | 1 | 0.0027 | 0.0045 | 0.0080 | 0.0117 | 0.0173 | 0.0230 | 84% |
| Ag–I | 2.813 | 1 | 0.0027 | 0.0045 | 0.0081 | 0.0119 | 0.0176 | 0.0234 | 83% |
| Ag–I | 2.814 | 1 | 0.0027 | 0.0046 | 0.0082 | 0.0120 | 0.0178 | 0.0237 | 83% |
| Ag–I | 2.821 | 1 | 0.0028 | 0.0048 | 0.0086 | 0.0126 | 0.0187 | 0.0248 | 81% |
| Ag–I | 2.822 | 1 | 0.0028 | 0.0048 | 0.0087 | 0.0127 | 0.0189 | 0.0251 | 81% |
| Ag–I | 2.829 | 1 | 0.0029 | 0.0049 | 0.0088 | 0.0130 | 0.0193 | 0.0256 | 82% |
| Ag–I | 2.832 | 1 | 0.0029 | 0.0051 | 0.0093 | 0.0136 | 0.0203 | 0.0269 | 81% |

Where a shell is narrow, a measurement sees its thermal σ² and the static variance of its lengths added together. By kind, and split at any gap of over 0.2 Å, these are:

| Pair | Contacts in the primitive cell | Mean length (Å) | Static variance (Å²) | Thermal σ² at 20 K (Å²) | At 300 K | Range of lengths (Å) | Range of σ² at 300 K |
| --- | --- | --- | --- | --- | --- | --- | --- |
| Na–I | 4 | 2.955 | 0.0000 | 0.0050 | 0.0141 | 2.950 to 2.965 | 0.0134 to 0.0151 |
| Cu–I | 24 | 2.633 | 0.0003 | 0.0033 | 0.0121 | 2.613 to 2.668 | 0.0104 to 0.0156 |
| Zn–I | 24 | 2.618 | 0.0001 | 0.0023 | 0.0061 | 2.596 to 2.637 | 0.0055 to 0.0067 |
| Ag–I | 20 | 2.809 | 0.0001 | 0.0027 | 0.0117 | 2.792 to 2.832 | 0.0105 to 0.0136 |

#### Pair distribution

Every pair within 13.5 Å adds a Gaussian of variance σ² at its distance. With ρᵢⱼ(r) the pairs of two elements per Å and per atom, each counted from both of its atoms, ρ the atoms per Å³ and w an element's weight, G(r) = Σ wᵢ·wⱼ·ρᵢⱼ(r)/(⟨w⟩²·r) − 4πr·ρ. Here ρ = 1/32.638. For X-rays w is taken as the atomic number, and for neutrons it is the natural element's scattering length in pymatgen's table. At 300 K, in 1/Å²:

| r (Å) | X-rays | neutrons |
| --- | --- | --- |
| 1.20 | −0.46 | −0.46 |
| 1.30 | −0.50 | −0.50 |
| 1.40 | −0.54 | −0.54 |
| 1.50 | −0.58 | −0.58 |
| 1.60 | −0.62 | −0.62 |
| 1.70 | −0.65 | −0.65 |
| 1.80 | −0.69 | −0.69 |
| 1.90 | −0.73 | −0.73 |
| 2.00 | −0.77 | −0.77 |
| 2.10 | −0.81 | −0.81 |
| 2.20 | −0.85 | −0.85 |
| 2.30 | −0.87 | −0.86 |
| 2.40 | −0.74 | −0.65 |
| 2.50 | 0.30 | 0.76 |
| 2.60 | 2.18 | 3.09 |
| 2.70 | 1.92 | 2.42 |
| 2.80 | 0.99 | 0.89 |
| 2.90 | 0.06 | −0.09 |
| 3.00 | −0.78 | −0.79 |
| 3.10 | −1.12 | −1.10 |
| 3.20 | −1.22 | −1.22 |
| 3.30 | −1.27 | −1.27 |
| 3.40 | −1.30 | −1.31 |
| 3.50 | −1.33 | −1.33 |
| 3.60 | −1.30 | −1.33 |
| 3.70 | −1.19 | −1.25 |
| 3.80 | −0.92 | −1.03 |
| 3.90 | −0.42 | −0.58 |
| 4.00 | 0.42 | 0.19 |
| 4.10 | 1.62 | 1.28 |
| 4.20 | 2.75 | 2.29 |
| 4.30 | 3.14 | 2.65 |
| 4.40 | 2.54 | 2.17 |
| 4.50 | 1.53 | 1.29 |
| 4.60 | 0.78 | 0.61 |
| 4.70 | 0.46 | 0.35 |
| 4.80 | 0.42 | 0.43 |
| 4.90 | 0.50 | 0.64 |
| 5.00 | 0.53 | 0.76 |
| 5.10 | 0.35 | 0.63 |
| 5.20 | −0.06 | 0.21 |
| 5.30 | −0.60 | −0.39 |
| 5.40 | −1.11 | −0.98 |
| 5.50 | −1.48 | −1.40 |
| 5.60 | −1.62 | −1.58 |
| 5.70 | −1.53 | −1.50 |
| 5.80 | −1.21 | −1.18 |
| 5.90 | −0.72 | −0.69 |
| 6.00 | −0.22 | −0.17 |
| 6.10 | 0.13 | 0.19 |
| 6.20 | 0.22 | 0.30 |
| 6.30 | 0.12 | 0.23 |
| 6.40 | −0.02 | 0.16 |
| 6.50 | −0.11 | 0.12 |
| 6.60 | −0.21 | 0.04 |
| 6.70 | −0.42 | −0.19 |
| 6.80 | −0.71 | −0.56 |
| 6.90 | −0.95 | −0.89 |
| 7.00 | −0.95 | −1.00 |
| 7.10 | −0.64 | −0.79 |
| 7.20 | −0.03 | −0.27 |
| 7.30 | 0.72 | 0.40 |
| 7.40 | 1.36 | 0.99 |
| 7.50 | 1.64 | 1.28 |
| 7.60 | 1.49 | 1.18 |
| 7.70 | 1.05 | 0.85 |
| 7.80 | 0.60 | 0.51 |
| 7.90 | 0.31 | 0.29 |
| 8.00 | 0.19 | 0.20 |

#### Kinetic energies and isotopes

An atom's kinetic energy K is half of its share of every mode's energy, and its mean force constant is its mass times its mean square angular frequency. K exceeds the classical 3kT/2 by an amount that, when hot, goes as the force constant over the mass, so among one element's sites the stiffest draws the heavy isotopes most. Modes too soft to count elsewhere are given their classical energy here. For a nominal isotope one unit heavier than the element's mean mass m, whether or not it has one, ln β = (K/kT − 3/2)/(m + 1), to first order in the mass. For the first site below at 300 K that is (40.899/25.852 − 1.5)/(22.99 + 1) = 3.42×10⁻³. Between two phases at equilibrium the difference of their 1000 ln β is the vibrational part of the fractionation, per thousand. In the heaviest elements the nucleus's size matters more.

| Element | Atoms | Nearest neighbour (Å) | K at 20 K (meV) | K at 300 K | K at 600 K | Force constant (N/m) | 1000 ln β at 300 K | At 600 K |
| --- | --- | --- | --- | --- | --- | --- | --- | --- |
| Na | 1 | 2.950 | 15.147 | 40.899 | 78.626 | 39 | 3.42 | 0.86 |
| Cu | 1 | 2.623 | 9.216 | 39.609 | 77.973 | 42 | 0.50 | 0.13 |
| Cu | 1 | 2.614 | 9.043 | 39.577 | 77.957 | 40 | 0.48 | 0.12 |
| Cu | 1 | 2.619 | 9.192 | 39.602 | 77.970 | 42 | 0.49 | 0.12 |
| Cu | 1 | 2.613 | 9.103 | 39.589 | 77.963 | 41 | 0.49 | 0.12 |
| Cu | 1 | 2.614 | 9.560 | 39.677 | 78.008 | 46 | 0.54 | 0.14 |
| Cu | 1 | 2.613 | 9.091 | 39.592 | 77.965 | 41 | 0.49 | 0.12 |
| Zn | 1 | 2.601 | 13.119 | 40.482 | 78.415 | 89 | 0.99 | 0.25 |
| Zn | 1 | 2.617 | 13.059 | 40.462 | 78.405 | 88 | 0.98 | 0.25 |
| Zn | 1 | 2.601 | 13.343 | 40.550 | 78.450 | 93 | 1.03 | 0.26 |
| Zn | 1 | 2.619 | 13.008 | 40.448 | 78.398 | 88 | 0.97 | 0.25 |
| Zn | 1 | 2.598 | 13.400 | 40.561 | 78.456 | 94 | 1.04 | 0.26 |
| Zn | 1 | 2.596 | 13.150 | 40.491 | 78.420 | 90 | 1.00 | 0.25 |
| Ag | 1 | 2.798 | 7.117 | 39.300 | 77.818 | 45 | 0.19 | 0.05 |
| Ag | 1 | 2.796 | 7.055 | 39.291 | 77.813 | 44 | 0.18 | 0.05 |
| Ag | 1 | 2.794 | 7.221 | 39.320 | 77.828 | 47 | 0.19 | 0.05 |
| Ag | 1 | 2.792 | 7.076 | 39.294 | 77.815 | 44 | 0.18 | 0.05 |
| Ag | 1 | 2.807 | 6.959 | 39.272 | 77.804 | 42 | 0.18 | 0.04 |
| I | 1 | 2.614 | 8.486 | 39.524 | 77.931 | 76 | 0.23 | 0.06 |
| I | 1 | 2.611 | 8.585 | 39.545 | 77.942 | 78 | 0.23 | 0.06 |
| I | 1 | 2.630 | 8.304 | 39.482 | 77.910 | 71 | 0.21 | 0.05 |
| I | 1 | 2.637 | 8.084 | 39.445 | 77.891 | 68 | 0.20 | 0.05 |
| I | 1 | 2.601 | 7.813 | 39.450 | 77.894 | 68 | 0.20 | 0.05 |
| I | 1 | 2.635 | 8.212 | 39.474 | 77.906 | 70 | 0.21 | 0.05 |
| I | 1 | 2.611 | 7.900 | 39.461 | 77.900 | 69 | 0.21 | 0.05 |
| I | 1 | 2.598 | 7.884 | 39.466 | 77.902 | 70 | 0.21 | 0.05 |
| I | 1 | 2.613 | 8.422 | 39.517 | 77.928 | 75 | 0.22 | 0.06 |
| I | 1 | 2.596 | 7.902 | 39.464 | 77.901 | 70 | 0.21 | 0.05 |
| I | 1 | 2.621 | 8.281 | 39.489 | 77.913 | 72 | 0.21 | 0.05 |
| I | 1 | 2.625 | 8.398 | 39.497 | 77.917 | 73 | 0.22 | 0.05 |
| I | 1 | 2.613 | 8.539 | 39.535 | 77.937 | 77 | 0.23 | 0.06 |
| I | 1 | 2.601 | 8.479 | 39.525 | 77.931 | 76 | 0.23 | 0.06 |
| I | 1 | 2.632 | 8.411 | 39.501 | 77.919 | 73 | 0.22 | 0.05 |
| I | 1 | 2.633 | 8.226 | 39.467 | 77.902 | 70 | 0.21 | 0.05 |
| I | 1 | 2.629 | 8.416 | 39.505 | 77.922 | 74 | 0.22 | 0.06 |
| I | 1 | 2.617 | 8.459 | 39.523 | 77.930 | 75 | 0.23 | 0.06 |
| I | 1 | 2.614 | 8.683 | 39.563 | 77.951 | 80 | 0.24 | 0.06 |
| I | 1 | 2.604 | 8.543 | 39.544 | 77.941 | 78 | 0.23 | 0.06 |
| I | 1 | 2.615 | 8.582 | 39.549 | 77.944 | 78 | 0.23 | 0.06 |
| I | 1 | 2.614 | 8.469 | 39.520 | 77.929 | 75 | 0.22 | 0.06 |
| I | 1 | 2.621 | 8.240 | 39.476 | 77.907 | 71 | 0.21 | 0.05 |
| I | 1 | 2.626 | 8.245 | 39.471 | 77.904 | 70 | 0.21 | 0.05 |

### Limits

As a test, six supercells were drawn from the harmonic phonons' own distribution of displacements, with zero-point motion. This is the rms force that the harmonic constants miss in them, as a share of the whole, at the first of 100, 300 and 600 K where it passes 40%. A large share need not shift an element's mean frequency much.

| T (K) | All atoms of ordering F3-150 | Cu | Na | Ag | Zn | I |
| --- | --- | --- | --- | --- | --- | --- |
| 300 | 37% | 47% | 40% | 47% | 34% | 35% |
| 600 | 49% | 60% | 48% | 62% | 40% | 45% |

| T (K) | All atoms of ordering F3-1 | Na | Cu | Zn | Ag | I |
| --- | --- | --- | --- | --- | --- | --- |
| 300 | 37% | 38% | 48% | 29% | 46% | 34% |
| 600 | 48% | 48% | 59% | 43% | 58% | 45% |

| T (K) | All atoms of ordering F3-516 | Zn | Ag | Cu | Na | I |
| --- | --- | --- | --- | --- | --- | --- |
| 300 | 37% | 31% | 44% | 50% | 45% | 35% |
| 600 | 53% | 43% | 65% | 63% | 48% | 49% |

The motion is harmonic, so the peaks are symmetric. These values have no error bar of their own. In ordering F3-150 49% of the rms force at 600 K isn't harmonic, so its values at that temperature and above are rough. For Ag in ordering F3-150 47% of the rms force isn't harmonic at 300 K, so that element's motion is rough from there. In ordering F3-1 48% of the rms force at 600 K isn't harmonic, so its values at that temperature and above are rough. For Cu in ordering F3-1 48% of the rms force isn't harmonic at 300 K, so that element's motion is rough from there. In ordering F3-516 53% of the rms force at 600 K isn't harmonic, so its values at that temperature and above are rough. For Cu in ordering F3-516 50% of the rms force isn't harmonic at 300 K, so that element's motion is rough from there. No separate long-range electric term is added to the phonons, so the splitting of longitudinal from transverse optical modes is missing at Γ and rough near it.

## Carrier masses

The bands are VASP's, in r²SCAN, with a Hubbard U where the polymorph has one.

### Carrier masses of NaZn6Cu6Ag5I24 (F3)

The values are means over the orderings F3-1 (38%) and F3-150 (55%), by the shares that they stand for at 300 K. The other 7% of the polymorph is left out, and may differ. Each is treated as a perfect crystal, so the scattering by disorder among them is left out.

### Ordering F3-1

#### The bands

The cell, in Å, is the one relaxed in r²SCAN+rVV10, with 42 atoms. Tensors below are in its Cartesian frame, directions in square brackets are the nearest short multiples of its vectors, within 8°, and k-points are fractions of its reciprocal vectors.

```
   11.4551    -0.0613    -0.0029
    1.7426    11.3493    -0.0068
    4.9938     0.8435    10.6146
```

The density was found in r²SCAN without spin–orbit coupling, in VASP, with plane waves to 500 eV on a 3×3×3 mesh. rVV10, which serves the forces, is left out.

VASP printed these iterations, with the energy, its change and the residuals:

```
       N       E                     dE             d eps       ncg     rms          rms(c)
DAV:   1    -0.828665843647E+03   -0.82867E+03   -0.12169E+01 11460   0.161E+01    0.761E+00
DAV:   2    -0.828371482485E+03    0.29436E+00   -0.29877E+00  9885   0.176E+01    0.528E+00
DAV:   3    -0.828396320728E+03   -0.24838E-01   -0.69972E-01 12270   0.530E+00    0.293E+00
DAV:   4    -0.828398868188E+03   -0.25475E-02   -0.94440E-02 11895   0.257E+00    0.926E-01
DAV:   5    -0.828395310053E+03    0.35581E-02   -0.55198E-02  9915   0.201E+00    0.306E-01
DAV:   6    -0.828396303400E+03   -0.99335E-03   -0.97779E-03 12510   0.404E-01    0.260E-01
DAV:   7    -0.828396100359E+03    0.20304E-03   -0.83943E-04  8595   0.175E-01    0.168E-01
DAV:   8    -0.828396016956E+03    0.83403E-04   -0.35625E-04  6120   0.131E-01    0.907E-02
DAV:   9    -0.828396013808E+03    0.31483E-05   -0.32592E-04  6600   0.140E-01    0.513E-02
DAV:  10    -0.828396027871E+03   -0.14064E-04   -0.19970E-04  5370   0.615E-02    0.388E-02
DAV:  11    -0.828396031760E+03   -0.38888E-05   -0.55838E-05  4830   0.569E-02
   1 F= -.82839603E+03 E0= -.82839603E+03  d E =-.229232E-16
```

Transport needs the bands' slopes within a few kT of each edge, which a uniform mesh smooths over where a valley is narrow. So the levels were found on a 4×4×4 mesh, and its spacing was then halved, up to three times, wherever a band bends sharply near an edge. That gave 111 distinct k-points, 36 of them on the uniform mesh. 31 valence and 6 conduction bands come within 1.2 eV of the edges, and BoltzTraP2 fitted each by a Fourier series that reaches 167 Å in real space. The density, the levels and the fit took 3813 s on 60 CPUs (Intel Xeon).

These are the levels in eV that VASP returned at those k-points, beginning with the nearest to either edge. V1 is the highest valence level and C1 the lowest conduction level.

| k | V3 | V2 | V1 | C1 | C2 | C3 |
| --- | --- | --- | --- | --- | --- | --- |
| (0, 0, 0) | 2.7724 | 2.7820 | 2.8067 | 5.0397 | 5.5337 | 5.7518 |
| (0, 0.062, 0) | 2.7671 | 2.7751 | 2.8052 | 5.0574 | 5.5431 | 5.7583 |
| (0, 0, 0.062) | 2.7593 | 2.7795 | 2.8040 | 5.0602 | 5.5379 | 5.7530 |
| (0, 0.062, 0.062) | 2.7587 | 2.7699 | 2.8032 | 5.0743 | 5.5484 | 5.7612 |
| (0, 0.062, −0.062) | 2.7502 | 2.7753 | 2.8018 | 5.0808 | 5.5465 | 5.7579 |
| (0, 0.125, 0) | 2.7393 | 2.7684 | 2.8010 | 5.1083 | 5.5699 | 5.7756 |
| (0.062, 0.062, 0.062) | 2.7633 | 2.7701 | 2.8010 | 5.0752 | 5.5555 | 5.7654 |
| (0.062, 0.125, 0.062) | 2.7378 | 2.7654 | 2.7996 | 5.1190 | 5.5831 | 5.7833 |
| (0, 0.125, 0.062) | 2.7355 | 2.7611 | 2.7995 | 5.1213 | 5.5763 | 5.7803 |
| (0.062, 0, 0.062) | 2.7633 | 2.7788 | 2.7990 | 5.0644 | 5.5451 | 5.7576 |
| (0.062, 0.062, 0.125) | 2.7350 | 2.7664 | 2.7990 | 5.1138 | 5.5642 | 5.7680 |
| (0.062, 0.062, 0) | 2.7628 | 2.7734 | 2.7977 | 5.0757 | 5.5551 | 5.7655 |
| (0.062, −0.062, 0.062) | 2.7499 | 2.7747 | 2.7975 | 5.0877 | 5.5530 | 5.7619 |
| (0, 0.062, 0.125) | 2.7212 | 2.7651 | 2.7970 | 5.1287 | 5.5604 | 5.7670 |
| (0, 0, 0.125) | 2.7212 | 2.7735 | 2.7969 | 5.1182 | 5.5487 | 5.7575 |
| (0.062, 0, 0.125) | 2.7342 | 2.7737 | 2.7969 | 5.1064 | 5.5526 | 5.7586 |
| (0, 0.125, −0.062) | 2.7258 | 2.7654 | 2.7968 | 5.1338 | 5.5726 | 5.7736 |
| (0.062, 0.125, 0) | 2.7378 | 2.7664 | 2.7959 | 5.1229 | 5.5818 | 5.7819 |
| (0.062, 0, 0) | 2.7685 | 2.7796 | 2.7949 | 5.0616 | 5.5456 | 5.7594 |
| (0.062, −0.125, 0.062) | 2.7193 | 2.7663 | 2.7945 | 5.1425 | 5.5775 | 5.7761 |
| (0, 0.188, 0) | 2.6964 | 2.7607 | 2.7944 | 5.1869 | 5.6094 | 5.7967 |
| (0.062, 0.188, 0.062) | 2.6979 | 2.7596 | 2.7944 | 5.1910 | 5.6235 | 5.8016 |
| (0.062, −0.062, 0) | 2.7618 | 2.7697 | 2.7943 | 5.0819 | 5.5545 | 5.7656 |
| (0, 0.125, 0.125) | 2.7084 | 2.7500 | 2.7939 | 5.1707 | 5.5901 | 5.7875 |
| (0, 0.062, −0.125) | 2.7125 | 2.7695 | 2.7936 | 5.1407 | 5.5565 | 5.7611 |
| (0, 0.188, 0.062) | 2.6938 | 2.7547 | 2.7933 | 5.1960 | 5.6169 | 5.8025 |
| (0.062, −0.125, 0) | 2.7290 | 2.7638 | 2.7924 | 5.1342 | 5.5799 | 5.7816 |
| (0.062, 0.062, 0.188) | 2.6888 | 2.7582 | 2.7917 | 5.1854 | 5.5774 | 5.7750 |
| (0.062, 0.062, −0.062) | 2.7359 | 2.7715 | 2.7916 | 5.1152 | 5.5631 | 5.7683 |
| (0.062, 0, −0.062) | 2.7435 | 2.7760 | 2.7901 | 5.0984 | 5.5543 | 5.7636 |
| (0.062, 0.188, 0) | 2.6987 | 2.7590 | 2.7900 | 5.1981 | 5.6214 | 5.7995 |
| (0.125, 0.125, 0.125) | 2.7166 | 2.7566 | 2.7891 | 5.1742 | 5.6164 | 5.7966 |
| (0.062, 0, 0.188) | 2.6872 | 2.7651 | 2.7888 | 5.1809 | 5.5644 | 5.7644 |
| (0, 0.125, −0.125) | 2.6937 | 2.7568 | 2.7877 | 5.1939 | 5.5824 | 5.7755 |
| (0, 0.062, 0.188) | 2.6681 | 2.7561 | 2.7873 | 5.2121 | 5.5746 | 5.7772 |
| (0, 0.25, 0) | 2.6481 | 2.7507 | 2.7863 | 5.2858 | 5.6543 | 5.8082 |
| (0, 0, 0.188) | 2.6671 | 2.7642 | 2.7860 | 5.2047 | 5.5613 | 5.7671 |
| (0.125, 0, 0.125) | 2.7337 | 2.7697 | 2.7827 | 5.1347 | 5.5778 | 5.7725 |
| (0.125, 0.125, 0) | 2.7197 | 2.7585 | 2.7827 | 5.1760 | 5.6150 | 5.7986 |
| (0.062, 0, −0.125) | 2.6957 | 2.7690 | 2.7826 | 5.1691 | 5.5678 | 5.7711 |
| (0.125, −0.125, 0.125) | 2.6849 | 2.7578 | 2.7825 | 5.2160 | 5.6033 | 5.7815 |
| (0.062, 0.062, −0.125) | 2.6891 | 2.7649 | 2.7823 | 5.1877 | 5.5758 | 5.7751 |
| (0.125, 0.25, 0.125) | 2.6454 | 2.7450 | 2.7810 | 5.3191 | 5.6988 | 5.7915 |
| (0, 0.25, 0.125) | 2.6376 | 2.7298 | 2.7794 | 5.3279 | 5.6799 | 5.8199 |
| (0.125, 0.125, 0.25) | 2.6453 | 2.7311 | 2.7782 | 5.3051 | 5.6451 | 5.8083 |
| (0.125, 0, 0) | 2.7513 | 2.7666 | 2.7746 | 5.1240 | 5.5802 | 5.7806 |
| (0.125, −0.125, 0) | 2.7082 | 2.7516 | 2.7745 | 5.1973 | 5.6093 | 5.7973 |
| (0, 0.125, 0.25) | 2.6155 | 2.7257 | 2.7729 | 5.3447 | 5.6203 | 5.8143 |
| (0, 0, 0.25) | 2.6126 | 2.7517 | 2.7717 | 5.3072 | 5.5712 | 5.7824 |
| (0.125, −0.25, 0.125) | 2.6206 | 2.7360 | 2.7711 | 5.3856 | 5.6665 | 5.8000 |
| (0.125, 0, 0.25) | 2.6472 | 2.7505 | 2.7705 | 5.2789 | 5.5997 | 5.7804 |
| (0.125, 0.25, 0) | 2.6538 | 2.7420 | 2.7693 | 5.3345 | 5.6944 | 5.7886 |
| (0, 0.25, −0.125) | 2.6331 | 2.7300 | 2.7692 | 5.3693 | 5.6668 | 5.8072 |
| (0, 0.375, 0) | 2.6037 | 2.7280 | 2.7691 | 5.5099 | 5.7229 | 5.8009 |
| (0.125, 0.125, −0.125) | 2.6449 | 2.7396 | 2.7649 | 5.3103 | 5.6419 | 5.8129 |
| (0.125, 0.375, 0.125) | 2.6018 | 2.7268 | 2.7645 | 5.5150 | 5.7314 | 5.7919 |
| (0.125, −0.25, 0) | 2.6289 | 2.7350 | 2.7638 | 5.3647 | 5.6737 | 5.8198 |
| (0.125, 0, −0.125) | 2.6593 | 2.7559 | 2.7634 | 5.2534 | 5.6087 | 5.7975 |
| (0, 0.5, 0) | 2.6140 | 2.7162 | 2.7607 | 5.6779 | 5.7394 | 5.7538 |
| (0, 0.25, 0.25) | 2.6058 | 2.6810 | 2.7603 | 5.4723 | 5.7230 | 5.8527 |
| (0, 0.125, −0.25) | 2.6078 | 2.7320 | 2.7597 | 5.3796 | 5.6043 | 5.7989 |
| (0, 0.375, 0.125) | 2.5925 | 2.7124 | 2.7596 | 5.5313 | 5.7441 | 5.8153 |
| (0.25, 0.125, 0.125) | 2.6693 | 2.7413 | 2.7582 | 5.3165 | 5.7083 | 5.8138 |
| (0.25, 0.125, 0) | 2.6396 | 2.7280 | 2.7564 | 5.3684 | 5.7286 | 5.8132 |
| (0.25, 0, 0.125) | 2.6840 | 2.7382 | 2.7558 | 5.2923 | 5.6735 | 5.8182 |
| (0.125, −0.125, −0.125) | 2.6533 | 2.7259 | 2.7555 | 5.3109 | 5.6440 | 5.8176 |
| (0.125, 0.125, 0.375) | 2.6038 | 2.6995 | 2.7513 | 5.4951 | 5.6678 | 5.8346 |
| (0.125, 0.375, 0) | 2.6205 | 2.7221 | 2.7498 | 5.5424 | 5.7253 | 5.7905 |
| (0.25, 0, 0) | 2.6559 | 2.7283 | 2.7496 | 5.3373 | 5.6968 | 5.8387 |
| (0.25, 0.25, 0.25) | 2.6142 | 2.7111 | 2.7483 | 5.4842 | 5.7459 | 5.7991 |
| (0.25, 0, 0.25) | 2.6468 | 2.7333 | 2.7422 | 5.3723 | 5.6831 | 5.8003 |
| (0.125, 0, 0.375) | 2.6133 | 2.7198 | 2.7412 | 5.4741 | 5.6184 | 5.8111 |
| (0, 0.125, 0.375) | 2.6136 | 2.6948 | 2.7409 | 5.5248 | 5.6438 | 5.8468 |
| (0.125, 0, −0.25) | 2.6010 | 2.7247 | 2.7405 | 5.4500 | 5.6305 | 5.8290 |
| (0.25, −0.25, 0.25) | 2.6268 | 2.7008 | 2.7397 | 5.5548 | 5.6969 | 5.7895 |
| (0, 0.25, −0.25) | 2.6016 | 2.6898 | 2.7396 | 5.5342 | 5.6961 | 5.8276 |
| (0.25, 0.25, 0) | 2.6218 | 2.7112 | 2.7388 | 5.4901 | 5.7278 | 5.7998 |
| (0, 0, 0.375) | 2.6335 | 2.7197 | 2.7357 | 5.4909 | 5.5942 | 5.8138 |
| (0.125, 0.125, −0.25) | 2.6115 | 2.7106 | 2.7354 | 5.5044 | 5.6637 | 5.8455 |
| (0.25, −0.125, 0) | 2.6487 | 2.7083 | 2.7352 | 5.4030 | 5.7031 | 5.8371 |
| (0.25, 0, −0.125) | 2.5881 | 2.7000 | 2.7341 | 5.4849 | 5.7353 | 5.8571 |
| (0.375, 0.125, 0.125) | 2.6086 | 2.7055 | 2.7297 | 5.5331 | 5.8045 | 5.8250 |
| (0.25, 0.5, 0.25) | 2.6115 | 2.6851 | 2.7278 | 5.6697 | 5.7329 | 5.7647 |
| (0.375, 0.125, 0) | 2.5759 | 2.6836 | 2.7264 | 5.6044 | 5.7816 | 5.8505 |
| (0.375, 0, 0.125) | 2.6199 | 2.6970 | 2.7260 | 5.5239 | 5.7771 | 5.8584 |
| (0, 0.5, 0.25) | 2.5943 | 2.6470 | 2.7218 | 5.7554 | 5.7932 | 5.8530 |
| (0.25, −0.25, 0) | 2.6230 | 2.6934 | 2.7180 | 5.5327 | 5.7146 | 5.8314 |
| (0.375, 0, 0) | 2.5847 | 2.6836 | 2.7150 | 5.5936 | 5.8112 | 5.8608 |
| (0.25, 0, −0.25) | 2.5946 | 2.6648 | 2.7104 | 5.6492 | 5.7583 | 5.8631 |
| (0, 0, 0.5) | 2.6671 | 2.6939 | 2.7075 | 5.5298 | 5.6519 | 5.8186 |
| (0.25, −0.125, −0.125) | 2.6021 | 2.6876 | 2.7067 | 5.5369 | 5.7474 | 5.8598 |
| (0.25, 0.25, 0.5) | 2.5950 | 2.6252 | 2.7053 | 5.7221 | 5.7881 | 5.8586 |
| (0, 0.25, 0.5) | 2.6116 | 2.6408 | 2.7040 | 5.6799 | 5.8071 | 5.8961 |
| (0.25, 0.5, 0) | 2.6179 | 2.6770 | 2.6957 | 5.6564 | 5.7458 | 5.8158 |
| (0.25, 0.5, 0.5) | 2.5751 | 2.5991 | 2.6939 | 5.7297 | 5.7944 | 5.8598 |
| (0.5, 0, 0) | 2.5948 | 2.6548 | 2.6935 | 5.7626 | 5.8128 | 5.8728 |
| (0, 0.5, 0.5) | 2.5444 | 2.5843 | 2.6921 | 5.8493 | 5.9031 | 5.9181 |
| (0.25, −0.25, 0.5) | 2.5742 | 2.6403 | 2.6918 | 5.7057 | 5.8101 | 5.8579 |
| (0.5, 0, 0.25) | 2.6054 | 2.6576 | 2.6914 | 5.7320 | 5.7887 | 5.8830 |
| (0.25, 0, 0.5) | 2.6092 | 2.6765 | 2.6900 | 5.6542 | 5.7653 | 5.8012 |
| (0.25, 0.25, −0.25) | 2.6018 | 2.6448 | 2.6862 | 5.7285 | 5.7759 | 5.8445 |
| (0.5, 0.25, 0.25) | 2.6117 | 2.6573 | 2.6813 | 5.7379 | 5.7850 | 5.8328 |
| (0.5, 0.25, 0) | 2.5847 | 2.6421 | 2.6790 | 5.6769 | 5.7590 | 5.8537 |
| (0.5, 0.5, 0.5) | 2.6049 | 2.6127 | 2.6784 | 5.6099 | 5.6924 | 5.7655 |
| (0.5, 0.25, 0.5) | 2.6000 | 2.6303 | 2.6742 | 5.6709 | 5.7639 | 5.8513 |
| (0.5, 0, 0.5) | 2.5933 | 2.6528 | 2.6673 | 5.7240 | 5.8257 | 5.8595 |
| (0.25, −0.25, −0.25) | 2.5928 | 2.6371 | 2.6644 | 5.7580 | 5.8067 | 5.8750 |
| (0.5, 0.5, 0.25) | 2.6022 | 2.6329 | 2.6610 | 5.6201 | 5.6912 | 5.8221 |
| (0.5, 0.25, −0.25) | 2.6142 | 2.6473 | 2.6595 | 5.6754 | 5.7293 | 5.8527 |
| (0.25, 0.5, −0.25) | 2.5789 | 2.5971 | 2.6546 | 5.7234 | 5.7929 | 5.9024 |
| (0.5, 0.5, 0) | 2.5818 | 2.6131 | 2.6424 | 5.5659 | 5.6822 | 5.9188 |

BoltzTraP2 returned 2.8067 eV for the valence band's top and 5.0397 eV for the conduction band's bottom. Their difference is a gap of 2.233 eV, against 2.190 eV in the run that relaxed the cell, which had rVV10 and other settings. A semilocal gap is too narrow, and a hybrid functional widens it by mixing in exact exchange. In separate runs in our DFT code, the dielectric-dependent hybrid of r²SCAN made this state's gap 1.612 eV wider than r²SCAN did, so for transport the two sides were moved that much further apart. That matters only for carriers that heat excites across it, and leaves the masses as they are.

A series can swing between its points, so 28 further k-points beside the edges were calculated and kept out of the fit:

| k | V1 calculated | V1 fitted | C1 calculated | C1 fitted |
| --- | --- | --- | --- | --- |
| (−0.007, 0.011, 0.018) | 2.8060 | 2.8059 | 5.0427 | 5.0427 |
| (0.039, −0.028, 0.013) | 2.8019 | 2.8017 | 5.0518 | 5.0518 |
| (0.024, 0.071, −0.048) | 2.8004 | 2.8005 | 5.0838 | 5.0839 |
| (0.102, −0.057, −0.088) | 2.7726 | 2.7727 | 5.1849 | 5.1846 |
| (−0.007, 0.011, 0.268) | 2.7665 | 2.7665 | 5.3416 | 5.3422 |
| (0.039, −0.028, 0.263) | 2.7708 | 2.7708 | 5.3142 | 5.3149 |
| (0.024, 0.071, 0.202) | 2.7880 | 2.7881 | 5.2224 | 5.2223 |
| (0.102, −0.057, 0.162) | 2.7859 | 2.7847 | 5.1777 | 5.1777 |
| (−0.007, 0.261, 0.018) | 2.7847 | 2.7848 | 5.3039 | 5.3030 |
| (0.039, 0.222, 0.013) | 2.7896 | 2.7896 | 5.2375 | 5.2377 |
| (0.024, 0.321, −0.048) | 2.7694 | 2.7696 | 5.4327 | 5.4338 |
| (0.102, 0.193, −0.088) | 2.7674 | 2.7682 | 5.3103 | 5.3118 |
| (−0.007, 0.261, 0.268) | 2.7533 | 2.7524 | 5.5160 | 5.5163 |
| (0.039, 0.222, 0.263) | 2.7700 | 2.7705 | 5.4293 | 5.4291 |
| (0.024, 0.321, 0.202) | 2.7627 | 2.7621 | 5.4940 | 5.4980 |
| (0.102, 0.193, 0.162) | 2.7886 | 2.7887 | 5.2594 | 5.2603 |
| (−0.007, −0.489, 0.018) | 2.7600 | 2.7601 | 5.6772 | 5.6757 |
| (0.039, 0.472, 0.013) | 2.7600 | 2.7599 | 5.6581 | 5.6594 |
| (0.024, −0.429, −0.048) | 2.7592 | 2.7593 | 5.6050 | 5.6094 |
| (0.102, 0.443, −0.088) | 2.7280 | 2.7296 | 5.6928 | 5.6665 |
| (0.243, 0.011, 0.018) | 2.7541 | 2.7535 | 5.3078 | 5.3076 |
| (0.289, −0.028, 0.013) | 2.7369 | 2.7380 | 5.4140 | 5.4113 |
| (0.274, 0.071, −0.048) | 2.7470 | 2.7464 | 5.4397 | 5.4414 |
| (0.352, −0.057, −0.088) | 2.6990 | 2.7006 | 5.6543 | 5.6521 |
| (0.243, 0.011, 0.268) | 2.7417 | 2.7412 | 5.3822 | 5.3814 |
| (0.289, −0.028, 0.263) | 2.7300 | 2.7309 | 5.4413 | 5.4409 |
| (0.274, 0.071, 0.202) | 2.7487 | 2.7461 | 5.3611 | 5.3628 |
| (0.352, −0.057, 0.162) | 2.7276 | 2.7264 | 5.4979 | 5.4985 |

Over all the bands, weighted by how near each level is to its edge, the root mean square miss is 1.6 meV. The series doesn't overshoot the calculated edges.

#### Valleys and band edges

A valley is a minimum of a band's distance from the gap. Minima with a barrier of under 15 meV between them count as one valley, which is placed at a point of symmetry if it holds one, and its depth is that of its lowest point. These lie within 0.3 eV of their edge. Copies are those that symmetry makes, less any that are joined in that way, and more copies or bands hold more carriers at the same energy.

| Carriers | k | Depth (eV) | Copies | Bands |
| --- | --- | --- | --- | --- |
| holes | (0, 0, 0) | 0.000 | 1 | 1 |
| holes | (0, 0, 0) | 0.025 | 1 | 2 |
| holes | (0, 0, 0.5) | 0.140 | 1 | 1 |
| holes | (0, 0, 0.5) | 0.163 | 1 | 1 |
| electrons | (0, 0, 0) | 0.000 | 1 | 1 |

The highest valence band is 0.16 eV wide among the calculated points, and the lowest conduction band 0.81 eV.

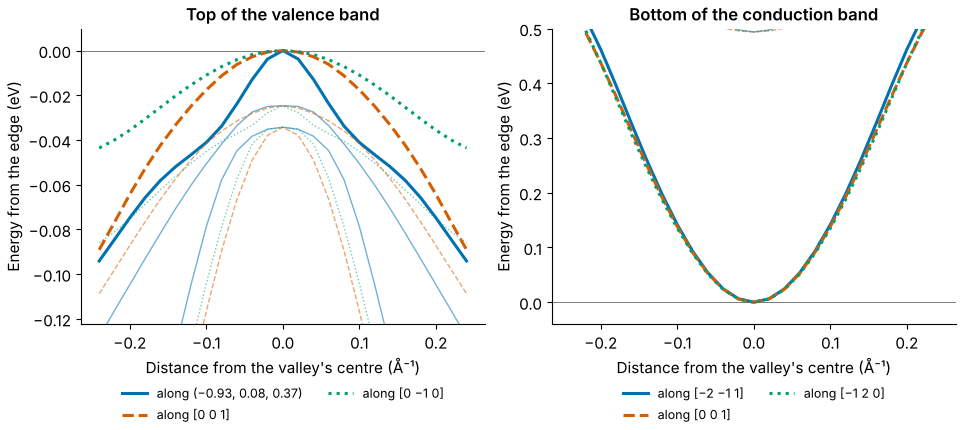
The interpolated bands of ordering F3-1 of NaZn6Cu6Ag5I24 (F3) near each edge, in r²SCAN, along the three principal axes of that side's conductivity. Thick lines are the band at the edge, and thin ones any of the next three that come into view. The two panels have their own scales.

The band at the holes' edge, in eV from that edge, through k = (0, 0, 0):

| Distance (Å⁻¹) | Along (−0.93, 0.08, 0.37) | Along [0 0 1] | Along [0 −1 0] |
| --- | --- | --- | --- |
| −0.24 | −0.0941 | −0.0891 | −0.0436 |
| −0.22 | −0.0845 | −0.0768 | −0.0400 |
| −0.20 | −0.0748 | −0.0643 | −0.0356 |
| −0.18 | −0.0658 | −0.0528 | −0.0306 |
| −0.16 | −0.0581 | −0.0424 | −0.0254 |
| −0.14 | −0.0519 | −0.0332 | −0.0202 |
| −0.12 | −0.0466 | −0.0249 | −0.0154 |
| −0.10 | −0.0411 | −0.0176 | −0.0110 |
| −0.08 | −0.0338 | −0.0113 | −0.0072 |
| −0.06 | −0.0238 | −0.0062 | −0.0041 |
| −0.04 | −0.0129 | −0.0028 | −0.0018 |
| −0.02 | −0.0038 | −0.0007 | −0.0005 |
| 0.00 | 0.0000 | 0.0000 | 0.0000 |
| 0.02 | −0.0038 | −0.0007 | −0.0005 |
| 0.04 | −0.0129 | −0.0028 | −0.0018 |
| 0.06 | −0.0238 | −0.0062 | −0.0041 |
| 0.08 | −0.0338 | −0.0113 | −0.0072 |
| 0.10 | −0.0411 | −0.0176 | −0.0110 |
| 0.12 | −0.0466 | −0.0249 | −0.0154 |
| 0.14 | −0.0519 | −0.0332 | −0.0202 |
| 0.16 | −0.0581 | −0.0424 | −0.0254 |
| 0.18 | −0.0658 | −0.0528 | −0.0306 |
| 0.20 | −0.0748 | −0.0643 | −0.0356 |
| 0.22 | −0.0845 | −0.0768 | −0.0400 |
| 0.24 | −0.0941 | −0.0891 | −0.0436 |

Its rise is its mean move away from the gap at ±0.04 Å⁻¹, and a parabola has m/mₑ = 3.81 eV Å² × k² over that rise. These masses are the fitted series' at this one point, and the next section's average over all the warm carriers.

| Along | Rise (meV) | Mass (mₑ) |
| --- | --- | --- |
| (−0.93, 0.08, 0.37) | 12.90 | 0.47 |
| [0 0 1] | 2.80 | 2.2 |
| [0 −1 0] | 1.80 | 3.4 |

The band at the electrons' edge, in eV from that edge, through k = (0, 0, 0):

| Distance (Å⁻¹) | Along [−2 −1 1] | Along [0 0 1] | Along [−1 2 0] |
| --- | --- | --- | --- |
| −0.24 | 0.5658 | 0.5441 | 0.5483 |
| −0.22 | 0.5199 | 0.4938 | 0.4975 |
| −0.20 | 0.4620 | 0.4375 | 0.4373 |
| −0.18 | 0.3961 | 0.3766 | 0.3725 |
| −0.16 | 0.3272 | 0.3135 | 0.3076 |
| −0.14 | 0.2602 | 0.2510 | 0.2455 |
| −0.12 | 0.1978 | 0.1920 | 0.1877 |
| −0.10 | 0.1418 | 0.1383 | 0.1352 |
| −0.08 | 0.0934 | 0.0913 | 0.0893 |
| −0.06 | 0.0538 | 0.0527 | 0.0515 |
| −0.04 | 0.0244 | 0.0239 | 0.0233 |
| −0.02 | 0.0062 | 0.0060 | 0.0059 |
| 0.00 | 0.0000 | 0.0000 | 0.0000 |
| 0.02 | 0.0062 | 0.0060 | 0.0059 |
| 0.04 | 0.0244 | 0.0239 | 0.0233 |
| 0.06 | 0.0538 | 0.0527 | 0.0515 |
| 0.08 | 0.0934 | 0.0913 | 0.0893 |
| 0.10 | 0.1418 | 0.1383 | 0.1352 |
| 0.12 | 0.1978 | 0.1920 | 0.1877 |
| 0.14 | 0.2602 | 0.2510 | 0.2455 |
| 0.16 | 0.3272 | 0.3135 | 0.3076 |
| 0.18 | 0.3961 | 0.3766 | 0.3725 |
| 0.20 | 0.4620 | 0.4375 | 0.4373 |
| 0.22 | 0.5199 | 0.4938 | 0.4975 |
| 0.24 | 0.5658 | 0.5441 | 0.5483 |

Its rises and masses are found in the same way.

| Along | Rise (meV) | Mass (mₑ) |
| --- | --- | --- |
| [−2 −1 1] | 24.40 | 0.25 |
| [0 0 1] | 23.90 | 0.26 |
| [−1 2 0] | 23.30 | 0.26 |

#### Effective masses

The mass that counts for conduction averages over every valley and band that the carriers occupy. With one time τ between collisions, σ = ne²τ/m, so the calculated σ/τ and n give the tensor 1/m without any knowledge of τ.

For holes at 300 K, BoltzTraP2 returned these densities and conductivities, with σ/τ in 10¹⁶ S/(m s):

| Fermi level into the band (eV) | Holes per cm³ | xx | xy | xz | yy | yz | zz |
| --- | --- | --- | --- | --- | --- | --- | --- |
| −0.240 | 1.21×10¹⁶ | 0.0181 | −0.0009 | −0.0022 | 0.0080 | 0.0003 | 0.0134 |
| −0.220 | 2.63×10¹⁶ | 0.0393 | −0.0019 | −0.0049 | 0.0174 | 0.0005 | 0.0290 |
| −0.200 | 5.71×10¹⁶ | 0.0852 | −0.0041 | −0.0106 | 0.0377 | 0.0012 | 0.0629 |
| −0.180 | 1.24×10¹⁷ | 0.1847 | −0.0088 | −0.0229 | 0.0817 | 0.0026 | 0.1364 |
| −0.160 | 2.68×10¹⁷ | 0.4003 | −0.0191 | −0.0496 | 0.1770 | 0.0055 | 0.2955 |
| −0.140 | 5.81×10¹⁷ | 0.8670 | −0.0414 | −0.1074 | 0.3835 | 0.0120 | 0.6401 |
| −0.120 | 1.26×10¹⁸ | 1.8757 | −0.0894 | −0.2323 | 0.8301 | 0.0261 | 1.3855 |
| −0.100 | 2.72×10¹⁸ | 4.0495 | −0.1925 | −0.5008 | 1.7935 | 0.0567 | 2.9943 |
| −0.080 | 5.86×10¹⁸ | 8.7020 | −0.4114 | −1.0734 | 3.8613 | 0.1238 | 6.4489 |
| −0.060 | 1.25×10¹⁹ | 18.5212 | −0.8652 | −2.2719 | 8.2494 | 0.2718 | 13.7897 |
| −0.040 | 2.65×10¹⁹ | 38.6722 | −1.7626 | −4.6905 | 17.3539 | 0.6036 | 29.0609 |
| −0.020 | 5.48×10¹⁹ | 77.9461 | −3.3861 | −9.2516 | 35.4526 | 1.3560 | 59.5796 |

Between those rows, the 1.0×10¹⁷ holes per cm³ of a net doping of 10¹⁷ have this σ/τ, in the same unit:

```
    0.1494    -0.0071    -0.0185
   -0.0071     0.0661     0.0021
   -0.0185     0.0021     0.1103
```

Dividing by ne²/mₑ = 0.2818, also in that unit, gives 1/m in 1/mₑ:

```
    0.530    -0.025    -0.066
   -0.025     0.234     0.007
   -0.066     0.007     0.391
```

Its principal masses are 1.8 along (0.93, −0.08, −0.37), 2.7 along [0 0 1] and 4.3 along [0 1 0]. The conductivity mass of grains side by side is their harmonic mean, 2.60 mₑ. The Fermi level lies 0.185 eV from the edge, inside the gap, where one parabolic band of free electrons would hold 1.92×10¹⁶ per cm³. The density-of-states mass is therefore (1.00×10¹⁷/1.92×10¹⁶)^(2/3) = 3.00 mₑ.

With four different tenths of the k-points left out of the fit, though never the two at the edges, the conductivity mass is 2.587, 2.595, 2.606 and 2.625. Its largest change, 0.029 mₑ, is taken as the error from the sampling.

For electrons at 300 K, BoltzTraP2 returned these densities and conductivities, with σ/τ in 10¹⁶ S/(m s):

| Fermi level into the band (eV) | Electrons per cm³ | xx | xy | xz | yy | yz | zz |
| --- | --- | --- | --- | --- | --- | --- | --- |
| −0.150 | 1.02×10¹⁶ | 0.1065 | 0.0016 | −0.0009 | 0.1033 | −0.0005 | 0.1055 |
| −0.130 | 2.20×10¹⁶ | 0.2307 | 0.0035 | −0.0020 | 0.2237 | −0.0011 | 0.2283 |
| −0.110 | 4.76×10¹⁶ | 0.4987 | 0.0075 | −0.0043 | 0.4836 | −0.0024 | 0.4936 |
| −0.090 | 1.03×10¹⁷ | 1.0747 | 0.0161 | −0.0093 | 1.0423 | −0.0051 | 1.0637 |
| −0.070 | 2.20×10¹⁷ | 2.3011 | 0.0346 | −0.0200 | 2.2317 | −0.0110 | 2.2774 |
| −0.050 | 4.64×10¹⁷ | 4.8614 | 0.0732 | −0.0423 | 4.7147 | −0.0233 | 4.8108 |
| −0.030 | 9.58×10¹⁷ | 10.0084 | 0.1514 | −0.0869 | 9.7064 | −0.0483 | 9.9020 |
| −0.010 | 1.89×10¹⁸ | 19.6982 | 0.3003 | −0.1704 | 19.1031 | −0.0956 | 19.4801 |
| +0.010 | 3.50×10¹⁸ | 36.2554 | 0.5605 | −0.3115 | 35.1553 | −0.1754 | 35.8262 |
| +0.030 | 5.99×10¹⁸ | 61.4623 | 0.9722 | −0.5241 | 59.5765 | −0.2903 | 60.6609 |
| +0.050 | 9.45×10¹⁸ | 95.8499 | 1.5679 | −0.8163 | 92.8412 | −0.4313 | 94.4386 |
| +0.070 | 1.39×10¹⁹ | 138.8900 | 2.3755 | −1.1902 | 134.3690 | −0.5839 | 136.5400 |
| +0.090 | 1.92×10¹⁹ | 189.6300 | 3.4210 | −1.6359 | 183.1730 | −0.7239 | 185.9020 |
| +0.110 | 2.55×10¹⁹ | 247.1030 | 4.7186 | −2.1380 | 238.2700 | −0.8245 | 241.4400 |
| +0.130 | 3.26×10¹⁹ | 310.4650 | 6.2707 | −2.6923 | 298.8150 | −0.8991 | 302.2240 |
| +0.150 | 4.05×10¹⁹ | 379.0390 | 8.0936 | −3.3187 | 364.1490 | −0.9976 | 367.5200 |

Between those rows, the 1.0×10¹⁷ electrons per cm³ of a net doping of 10¹⁷ have this σ/τ, in the same unit:

```
    1.0482     0.0157    -0.0091
    0.0157     1.0166    -0.0050
   -0.0091    -0.0050     1.0375
```

Dividing by ne²/mₑ = 0.2818, also in that unit, gives 1/m in 1/mₑ:

```
    3.720     0.056    -0.032
    0.056     3.607    -0.018
   -0.032    -0.018     3.682
```

Its principal masses are 0.27 along [2 1 −1], 0.27 along [0 0 1] and 0.28 along [−1 2 0]. The conductivity mass of grains side by side is their harmonic mean, 0.273 mₑ. The Fermi level lies 0.091 eV from the edge, inside the gap, where one parabolic band of free electrons would hold 7.45×10¹⁷ per cm³. The density-of-states mass is therefore (1.00×10¹⁷/7.45×10¹⁷)^(2/3) = 0.262 mₑ.

With four different tenths of the k-points left out of the fit, though never the two at the edges, the conductivity mass is 0.2725, 0.2728, 0.2727 and 0.2725. Its largest change, 2.8×10⁻⁴ mₑ, is taken as the error from the sampling. BoltzTraP2's four fits and sums, for both carriers, took 25 s on 4 CPUs (Intel Xeon @ 2.80GHz).

Hotter carriers reach further from the edge, where a band is no longer a parabola and other valleys begin:

| Carriers | T (K) | Lightest | Middle | Heaviest | Conductivity mass | Density-of-states mass |
| --- | --- | --- | --- | --- | --- | --- |
| holes | 300 | 1.79 | 2.74 | 4.31 | 2.60 | 3.00 |
| holes | 600 | 3.42 | 4.39 | 6.92 | 4.51 | 3.72 |
| holes | 900 | 5.87 | 7.14 | 10.9 | 7.47 | 4.09 |
| electrons | 300 | 0.266 | 0.273 | 0.279 | 0.273 | 0.262 |
| electrons | 600 | 0.286 | 0.297 | 0.303 | 0.295 | 0.273 |
| electrons | 900 | 0.320 | 0.338 | 0.341 | 0.333 | 0.291 |

#### The undoped crystal

A band holds carriers as N = 2(m kT/2πħ²)^(3/2) levels at its edge would, with m the density-of-states mass above. Heat then excites nᵢ = √(N_c N_v) exp(−E_g/2kT) of each kind. The gap is 2.233 + 1.612 = 3.845 eV, with the correction from the dielectric-dependent hybrid of r²SCAN, and is kept at its value for atoms at rest.

| T (K) | N_c (per cm³) | N_v (per cm³) | E_g/2kT | nᵢ (per cm³) | Fermi level above the valence top (eV) |
| --- | --- | --- | --- | --- | --- |
| 300 | 3.37×10¹⁸ | 1.31×10²⁰ | 74.37 | 1.06×10⁻¹³ | 1.970 |
| 600 | 1.01×10¹⁹ | 5.09×10²⁰ | 37.18 | 5110 | 2.024 |
| 900 | 2.05×10¹⁹ | 1.08×10²¹ | 24.79 | 2.55×10⁹ | 2.076 |

#### The Hall effect

With one kind of carrier alone, a Hall measurement gives n/r in place of the carriers' density n. With one time between collisions, the factor r is 1 for a single parabolic band, and departs from it where bands are warped or where light and heavy carriers conduct together. The sums were taken on a mesh of 49×45×45. For each carrier, S is the sum of v²(−∂f/∂E) along an axis, in 1/mₑ, and A is that of the slopes times the band's curvature in the plane of two axes, in 1/mₑ². For a field along axis 3, r₃ = A₁₂/(S₁S₂), and likewise for the others. None is given where the carriers would have to move along an axis with a mass over 3, since they would hop. A time that changes with energy would raise r. The fit and these sums took 15 s on 16 CPUs (AMD EPYC).

For holes, axes 1, 2 and 3 lie along (−0.93, 0.08, 0.37), [0 0 1] and [0 −1 0].

| T (K) | Per cm³ | S₁ | S₂ | S₃ | A₂₃ | A₁₃ | A₁₂ | r₃ |
| --- | --- | --- | --- | --- | --- | --- | --- | --- |
| 300 | 10¹⁷ | 0.5584 | 0.3651 | 0.2322 | 0.1441 | 0.1429 | 0.2386 | 1.17 |
| 300 | 10¹⁹ | 0.5532 | 0.3644 | 0.2315 | 0.1442 | 0.1417 | 0.2369 | 1.18 |
| 300 | 10²⁰ | 0.5136 | 0.3577 | 0.2244 | 0.1437 | 0.1322 | 0.2237 | 1.22 |
| 600 | 10¹⁷ | 0.2913 | 0.2282 | 0.1452 | 0.08384 | 0.07201 | 0.1265 | 1.91 |
| 600 | 10¹⁹ | 0.2899 | 0.2275 | 0.1448 | 0.08354 | 0.07166 | 0.1260 | 1.91 |
| 600 | 10²⁰ | 0.2782 | 0.2213 | 0.1409 | 0.08079 | 0.06854 | 0.1210 | 1.97 |
| 900 | 10¹⁷ | 0.1683 | 0.1410 | 0.09241 | 0.04782 | 0.03984 | 0.07141 | 3.02 |
| 900 | 10¹⁹ | 0.1677 | 0.1406 | 0.09218 | 0.04766 | 0.03969 | 0.07115 | 3.02 |
| 900 | 10²⁰ | 0.1627 | 0.1372 | 0.09012 | 0.04621 | 0.03834 | 0.06889 | 3.09 |

For electrons, axes 1, 2 and 3 lie along [−2 −1 1], [0 0 1] and [−1 2 0].

| T (K) | Per cm³ | S₁ | S₂ | S₃ | A₂₃ | A₁₃ | A₁₂ | r₁ | r₂ | r₃ |
| --- | --- | --- | --- | --- | --- | --- | --- | --- | --- | --- |
| 300 | 10¹⁷ | 3.759 | 3.662 | 3.585 | 13.16 | 13.50 | 13.79 | 1.00 | 1.00 | 1.00 |
| 300 | 10¹⁹ | 3.632 | 3.528 | 3.457 | 12.22 | 12.58 | 12.84 | 1.00 | 1.00 | 1.00 |
| 300 | 10²⁰ | 2.990 | 2.803 | 2.783 | 7.807 | 8.337 | 8.373 | 1.00 | 1.00 | 1.00 |
| 600 | 10¹⁷ | 3.489 | 3.365 | 3.306 | 11.25 | 11.65 | 11.86 | 1.01 | 1.01 | 1.01 |
| 600 | 10¹⁹ | 3.405 | 3.273 | 3.220 | 10.67 | 11.08 | 11.26 | 1.01 | 1.01 | 1.01 |
| 600 | 10²⁰ | 2.827 | 2.611 | 2.634 | 7.074 | 7.642 | 7.551 | 1.03 | 1.03 | 1.02 |
| 900 | 10¹⁷ | 3.121 | 2.958 | 2.939 | 9.203 | 9.661 | 9.729 | 1.06 | 1.05 | 1.05 |
| 900 | 10¹⁹ | 3.047 | 2.875 | 2.864 | 8.769 | 9.241 | 9.281 | 1.06 | 1.06 | 1.06 |
| 900 | 10²⁰ | 2.471 | 2.235 | 2.298 | 5.848 | 6.405 | 6.205 | 1.14 | 1.13 | 1.12 |

### Ordering F3-150

#### The bands

The cell, in Å, is the one relaxed in r²SCAN+rVV10, with 42 atoms. Tensors below are in its Cartesian frame, directions in square brackets are the nearest short multiples of its vectors, within 8°, and k-points are fractions of its reciprocal vectors.

```
   11.3788    -0.2019     0.0216
    1.4421    11.3756     0.0172
    4.8729     0.8895    10.6429
```

The density was found in r²SCAN without spin–orbit coupling, in VASP, with plane waves to 500 eV on a 3×3×3 mesh. rVV10, which serves the forces, is left out.

VASP printed these iterations, with the energy, its change and the residuals:

```
       N       E                     dE             d eps       ncg     rms          rms(c)
DAV:   1    -0.828561672482E+03   -0.82856E+03   -0.12233E+01 11535   0.162E+01    0.756E+00
DAV:   2    -0.828257568294E+03    0.30410E+00   -0.29976E+00  9930   0.176E+01    0.527E+00
DAV:   3    -0.828284133941E+03   -0.26566E-01   -0.71386E-01 12090   0.524E+00    0.293E+00
DAV:   4    -0.828286249702E+03   -0.21158E-02   -0.91443E-02 11940   0.256E+00    0.912E-01
DAV:   5    -0.828283106324E+03    0.31434E-02   -0.52628E-02  9975   0.196E+00    0.300E-01
DAV:   6    -0.828284087638E+03   -0.98131E-03   -0.97704E-03 12330   0.415E-01    0.263E-01
DAV:   7    -0.828283916862E+03    0.17078E-03   -0.71897E-04  8070   0.165E-01    0.181E-01
DAV:   8    -0.828283825283E+03    0.91579E-04   -0.37258E-04  6165   0.152E-01    0.956E-02
DAV:   9    -0.828283802809E+03    0.22474E-04   -0.33266E-04  6645   0.144E-01    0.500E-02
DAV:  10    -0.828283816973E+03   -0.14164E-04   -0.23978E-04  5655   0.706E-02    0.378E-02
DAV:  11    -0.828283821028E+03   -0.40552E-05   -0.63477E-05  4830   0.649E-02
   1 F= -.82828382E+03 E0= -.82828382E+03  d E =-.781934E-16
```

Transport needs the bands' slopes within a few kT of each edge, which a uniform mesh smooths over where a valley is narrow. So the levels were found on a 4×4×4 mesh, and its spacing was then halved, up to three times, wherever a band bends sharply near an edge. That gave 117 distinct k-points, 36 of them on the uniform mesh. 32 valence and 6 conduction bands come within 1.2 eV of the edges, and BoltzTraP2 fitted each by a Fourier series that reaches 168 Å in real space. The density, the levels and the fit took 5886 s on 60 CPUs (Intel Xeon).

These are the levels in eV that VASP returned at those k-points, beginning with the nearest to either edge. V1 is the highest valence level and C1 the lowest conduction level.

| k | V3 | V2 | V1 | C1 | C2 | C3 |
| --- | --- | --- | --- | --- | --- | --- |
| (0, 0, 0) | 2.8045 | 2.8195 | 2.8734 | 5.0164 | 5.5355 | 5.6335 |
| (0, 0.062, 0) | 2.7945 | 2.8180 | 2.8720 | 5.0342 | 5.5448 | 5.6428 |
| (0.062, −0.062, 0.062) | 2.7838 | 2.8101 | 2.8690 | 5.0619 | 5.5511 | 5.6465 |
| (0, 0, 0.062) | 2.8020 | 2.8093 | 2.8687 | 5.0367 | 5.5387 | 5.6360 |
| (0, 0.125, 0) | 2.7656 | 2.8137 | 2.8686 | 5.0854 | 5.5715 | 5.6693 |
| (0, 0.062, 0.062) | 2.7887 | 2.8118 | 2.8686 | 5.0504 | 5.5496 | 5.6470 |
| (0.062, 0, 0.062) | 2.8009 | 2.8091 | 2.8680 | 5.0411 | 5.5463 | 5.6425 |
| (0.062, −0.125, 0.062) | 2.7527 | 2.8066 | 2.8670 | 5.1146 | 5.5725 | 5.6667 |
| (0, 0.062, −0.062) | 2.7915 | 2.8080 | 2.8662 | 5.0578 | 5.5466 | 5.6434 |
| (0, 0.125, 0.062) | 2.7596 | 2.8097 | 2.8659 | 5.0972 | 5.5779 | 5.6751 |
| (0.062, −0.062, 0) | 2.7867 | 2.8148 | 2.8651 | 5.0551 | 5.5530 | 5.6494 |
| (0.062, 0.062, 0.062) | 2.7917 | 2.8121 | 2.8649 | 5.0545 | 5.5595 | 5.6564 |
| (0.062, −0.125, 0) | 2.7562 | 2.8102 | 2.8645 | 5.1047 | 5.5759 | 5.6715 |
| (0, 0.188, 0) | 2.7229 | 2.8069 | 2.8644 | 5.1644 | 5.6112 | 5.7090 |
| (0.062, 0, 0.125) | 2.7821 | 2.7965 | 2.8641 | 5.0831 | 5.5513 | 5.6471 |
| (0, 0.125, −0.062) | 2.7618 | 2.8046 | 2.8625 | 5.1116 | 5.5719 | 5.6679 |
| (0.062, 0, 0) | 2.8015 | 2.8168 | 2.8620 | 5.0377 | 5.5466 | 5.6436 |
| (0, 0.188, 0.062) | 2.7183 | 2.8042 | 2.8618 | 5.1718 | 5.6191 | 5.7167 |
| (0.062, 0.062, 0.125) | 2.7741 | 2.7995 | 2.8617 | 5.0928 | 5.5666 | 5.6623 |
| (0.062, 0.125, 0.062) | 2.7631 | 2.8120 | 2.8612 | 5.1009 | 5.5895 | 5.6873 |
| (0, 0.25, 0) | 2.6740 | 2.7983 | 2.8597 | 5.2636 | 5.6575 | 5.7558 |
| (0, 0, 0.125) | 2.7762 | 2.7971 | 2.8578 | 5.0939 | 5.5454 | 5.6449 |
| (0, 0.062, 0.125) | 2.7668 | 2.7979 | 2.8578 | 5.1037 | 5.5583 | 5.6569 |
| (0.062, 0.188, 0.062) | 2.7212 | 2.8076 | 2.8576 | 5.1753 | 5.6319 | 5.7317 |
| (0.062, 0.062, 0) | 2.7959 | 2.8160 | 2.8573 | 5.0550 | 5.5584 | 5.6556 |
| (0.125, −0.125, 0.125) | 2.7259 | 2.7949 | 2.8565 | 5.1831 | 5.5900 | 5.6786 |
| (0, 0.125, 0.125) | 2.7419 | 2.7957 | 2.8552 | 5.1450 | 5.5891 | 5.6857 |
| (0, 0.062, −0.125) | 2.7689 | 2.7928 | 2.8552 | 5.1173 | 5.5518 | 5.6510 |
| (0.062, 0.125, 0) | 2.7685 | 2.8122 | 2.8541 | 5.1051 | 5.5871 | 5.6845 |
| (0.125, 0, 0.125) | 2.7751 | 2.7949 | 2.8538 | 5.1114 | 5.5769 | 5.6681 |
| (0.062, 0, 0.188) | 2.7404 | 2.7875 | 2.8534 | 5.1569 | 5.5562 | 5.6607 |
| (0.062, 0.188, 0) | 2.7258 | 2.8058 | 2.8516 | 5.1831 | 5.6284 | 5.7266 |
| (0, 0.125, −0.125) | 2.7445 | 2.7867 | 2.8512 | 5.1715 | 5.5761 | 5.6739 |
| (0, 0.375, 0) | 2.5906 | 2.7802 | 2.8510 | 5.4873 | 5.7365 | 5.7944 |
| (0.062, 0.062, 0.188) | 2.7371 | 2.7873 | 2.8510 | 5.1634 | 5.5740 | 5.6762 |
| (0.062, 0, −0.062) | 2.7945 | 2.8054 | 2.8489 | 5.0736 | 5.5531 | 5.6494 |
| (0.125, −0.25, 0.125) | 2.6622 | 2.7803 | 2.8488 | 5.3445 | 5.6429 | 5.7318 |
| (0, 0.5, 0) | 2.5752 | 2.7716 | 2.8473 | 5.6563 | 5.7102 | 5.7844 |
| (0.125, 0.125, 0.125) | 2.7465 | 2.7995 | 2.8462 | 5.1603 | 5.6257 | 5.7199 |
| (0, 0.25, 0.125) | 2.6650 | 2.7845 | 2.8457 | 5.3010 | 5.6822 | 5.7767 |
| (0.125, −0.125, 0) | 2.7400 | 2.8019 | 2.8447 | 5.1600 | 5.5984 | 5.6892 |
| (0.062, 0.062, −0.062) | 2.7924 | 2.8004 | 2.8438 | 5.0940 | 5.5637 | 5.6596 |
| (0, 0, 0.188) | 2.7294 | 2.7871 | 2.8437 | 5.1792 | 5.5496 | 5.6627 |
| (0, 0.062, 0.188) | 2.7253 | 2.7849 | 2.8431 | 5.1856 | 5.5647 | 5.6750 |
| (0, 0.25, −0.125) | 2.6685 | 2.7716 | 2.8414 | 5.3485 | 5.6574 | 5.7538 |
| (0.125, 0.25, 0.125) | 2.6666 | 2.7946 | 2.8402 | 5.3125 | 5.7117 | 5.7962 |
| (0.125, −0.25, 0) | 2.6684 | 2.7861 | 2.8397 | 5.3163 | 5.6585 | 5.7465 |
| (0.125, −0.375, 0.125) | 2.6211 | 2.7654 | 2.8383 | 5.5354 | 5.6859 | 5.7905 |
| (0.125, 0, 0.25) | 2.6978 | 2.7728 | 2.8376 | 5.2544 | 5.5836 | 5.6961 |
| (0.062, 0, −0.125) | 2.7602 | 2.7939 | 2.8356 | 5.1430 | 5.5610 | 5.6622 |
| (0, 0.375, 0.125) | 2.6033 | 2.7680 | 2.8355 | 5.5033 | 5.7580 | 5.7956 |
| (0.125, 0.375, 0.125) | 2.6049 | 2.7791 | 2.8347 | 5.5136 | 5.7192 | 5.7864 |
| (0.125, 0.5, 0.125) | 2.6015 | 2.7650 | 2.8329 | 5.6667 | 5.6905 | 5.7425 |
| (0, 0.375, −0.125) | 2.6082 | 2.7576 | 2.8328 | 5.5610 | 5.7252 | 5.7979 |
| (0.125, 0, 0) | 2.7906 | 2.8088 | 2.8325 | 5.0987 | 5.5786 | 5.6722 |
| (0.062, 0.062, −0.125) | 2.7581 | 2.7884 | 2.8312 | 5.1654 | 5.5705 | 5.6711 |
| (0, 0.5, 0.125) | 2.5884 | 2.7556 | 2.8302 | 5.6723 | 5.7317 | 5.7923 |
| (0.125, 0.125, 0.25) | 2.6869 | 2.7685 | 2.8295 | 5.2896 | 5.6449 | 5.7463 |
| (0.125, −0.375, 0) | 2.6170 | 2.7694 | 2.8295 | 5.5081 | 5.7069 | 5.8025 |
| (0, 0, 0.25) | 2.6795 | 2.7738 | 2.8268 | 5.2797 | 5.5487 | 5.6875 |
| (0.125, 0.25, 0) | 2.6784 | 2.7918 | 2.8252 | 5.3288 | 5.7071 | 5.7927 |
| (0.125, 0.125, 0) | 2.7646 | 2.8048 | 2.8244 | 5.1618 | 5.6219 | 5.7163 |
| (0.125, 0.5, 0) | 2.5996 | 2.7642 | 2.8227 | 5.6555 | 5.7312 | 5.7356 |
| (0.125, 0.375, 0) | 2.6110 | 2.7748 | 2.8225 | 5.5416 | 5.7212 | 5.7869 |
| (0, 0.125, 0.25) | 2.6711 | 2.7605 | 2.8218 | 5.3153 | 5.6014 | 5.7276 |
| (0, 0.125, −0.25) | 2.6710 | 2.7545 | 2.8203 | 5.3530 | 5.5773 | 5.7139 |
| (0.25, −0.25, 0.25) | 2.6564 | 2.7468 | 2.8123 | 5.4954 | 5.6358 | 5.7577 |
| (0.125, −0.125, −0.125) | 2.7082 | 2.7699 | 2.8120 | 5.2672 | 5.6242 | 5.7165 |
| (0, 0.25, 0.25) | 2.6401 | 2.7372 | 2.8098 | 5.4402 | 5.7124 | 5.8028 |
| (0.25, 0, 0.125) | 2.7254 | 2.7826 | 2.8075 | 5.2657 | 5.6672 | 5.7493 |
| (0, 0.25, −0.25) | 2.6510 | 2.7204 | 2.8070 | 5.5074 | 5.6617 | 5.7906 |
| (0.25, 0, 0.25) | 2.6877 | 2.7624 | 2.8064 | 5.3477 | 5.6716 | 5.7561 |
| (0.125, 0, −0.125) | 2.7338 | 2.7846 | 2.8053 | 5.2245 | 5.5971 | 5.6967 |
| (0.25, 0.125, 0.125) | 2.7169 | 2.7760 | 2.8046 | 5.3067 | 5.7136 | 5.8012 |
| (0.125, 0, 0.375) | 2.6311 | 2.7396 | 2.8028 | 5.4422 | 5.5838 | 5.7491 |
| (0.125, 0.125, −0.125) | 2.7250 | 2.7655 | 2.7984 | 5.2939 | 5.6386 | 5.7331 |
| (0.25, 0.25, 0.25) | 2.6481 | 2.7578 | 2.7947 | 5.4868 | 5.7122 | 5.8230 |
| (0.25, 0.5, 0.25) | 2.6436 | 2.7383 | 2.7936 | 5.6094 | 5.6860 | 5.7790 |
| (0.125, 0.125, 0.375) | 2.6276 | 2.7304 | 2.7931 | 5.4752 | 5.6477 | 5.7948 |
| (0, 0.5, 0.25) | 2.6065 | 2.7069 | 2.7905 | 5.7190 | 5.7679 | 5.8514 |
| (0, 0, 0.375) | 2.6780 | 2.7400 | 2.7859 | 5.4549 | 5.5614 | 5.7265 |
| (0.25, −0.125, 0) | 2.6864 | 2.7715 | 2.7855 | 5.3472 | 5.6737 | 5.7562 |
| (0.25, 0, 0) | 2.7121 | 2.7768 | 2.7840 | 5.3061 | 5.6835 | 5.7664 |
| (0.25, 0.125, 0) | 2.7074 | 2.7641 | 2.7825 | 5.3562 | 5.7284 | 5.8008 |
| (0.25, −0.25, 0) | 2.6546 | 2.7571 | 2.7802 | 5.4493 | 5.6756 | 5.7753 |
| (0, 0.125, 0.375) | 2.6724 | 2.7230 | 2.7792 | 5.4912 | 5.6067 | 5.7681 |
| (0.25, 0.25, 0) | 2.6706 | 2.7516 | 2.7736 | 5.4907 | 5.7197 | 5.7941 |
| (0.125, 0, −0.25) | 2.6613 | 2.7562 | 2.7719 | 5.4170 | 5.5987 | 5.7437 |
| (0.375, 0.125, 0.125) | 2.6513 | 2.7443 | 2.7649 | 5.5211 | 5.7767 | 5.8361 |
| (0.125, 0.125, −0.25) | 2.6507 | 2.7397 | 2.7636 | 5.4826 | 5.6426 | 5.7776 |
| (0.25, 0, −0.125) | 2.6541 | 2.7343 | 2.7636 | 5.4485 | 5.7114 | 5.7916 |
| (0.375, 0, 0.125) | 2.6489 | 2.7497 | 2.7626 | 5.4902 | 5.7567 | 5.8393 |
| (0.25, 0.5, 0) | 2.6273 | 2.7388 | 2.7606 | 5.6217 | 5.6676 | 5.8082 |
| (0.25, −0.125, −0.125) | 2.6491 | 2.7278 | 2.7561 | 5.4705 | 5.7085 | 5.7837 |
| (0.25, −0.25, 0.5) | 2.6270 | 2.6606 | 2.7557 | 5.6176 | 5.7372 | 5.8445 |
| (0, 0, 0.5) | 2.6925 | 2.7274 | 2.7509 | 5.4843 | 5.6304 | 5.7222 |
| (0.375, 0.125, 0) | 2.6204 | 2.7258 | 2.7473 | 5.5909 | 5.7524 | 5.8261 |
| (0.375, 0, 0) | 2.6230 | 2.7310 | 2.7468 | 5.5554 | 5.7761 | 5.8425 |
| (0.25, 0, 0.5) | 2.6411 | 2.6887 | 2.7446 | 5.6125 | 5.7175 | 5.8442 |
| (0.25, 0, −0.25) | 2.6495 | 2.6868 | 2.7325 | 5.6087 | 5.7206 | 5.8197 |
| (0.25, 0.5, 0.5) | 2.6233 | 2.6436 | 2.7317 | 5.6468 | 5.7610 | 5.8585 |
| (0, 0.25, 0.5) | 2.6432 | 2.6891 | 2.7315 | 5.6347 | 5.7649 | 5.8492 |
| (0.25, 0.25, 0.5) | 2.6248 | 2.6602 | 2.7293 | 5.7001 | 5.7763 | 5.8303 |
| (0.5, 0, 0.25) | 2.6223 | 2.7000 | 2.7236 | 5.6931 | 5.7946 | 5.8552 |
| (0.5, 0, 0) | 2.6588 | 2.6931 | 2.7215 | 5.7427 | 5.7656 | 5.8107 |
| (0.5, 0.5, 0.5) | 2.6483 | 2.6672 | 2.7200 | 5.5253 | 5.6629 | 5.7828 |
| (0.5, 0.25, 0.25) | 2.6538 | 2.6907 | 2.7177 | 5.6928 | 5.7705 | 5.7848 |
| (0, 0.5, 0.5) | 2.6108 | 2.6565 | 2.7114 | 5.7990 | 5.8808 | 5.9154 |
| (0.5, 0.25, 0.5) | 2.6412 | 2.6676 | 2.7107 | 5.6132 | 5.7397 | 5.8366 |
| (0.5, 0.25, −0.25) | 2.6288 | 2.6902 | 2.7075 | 5.6379 | 5.6640 | 5.8294 |
| (0.5, 0, 0.5) | 2.6227 | 2.6744 | 2.7020 | 5.7358 | 5.7701 | 5.8739 |
| (0.5, 0.25, 0) | 2.6481 | 2.6762 | 2.7009 | 5.6315 | 5.6942 | 5.8345 |
| (0.25, 0.25, −0.25) | 2.6203 | 2.6666 | 2.6994 | 5.7212 | 5.7603 | 5.7910 |
| (0.25, −0.25, −0.25) | 2.6612 | 2.6714 | 2.6991 | 5.6426 | 5.7640 | 5.8172 |
| (0.5, 0.5, 0.25) | 2.6490 | 2.6907 | 2.6979 | 5.5804 | 5.6313 | 5.8049 |
| (0.5, 0.5, 0) | 2.6253 | 2.6407 | 2.6854 | 5.5363 | 5.6038 | 5.8905 |
| (0.25, 0.5, −0.25) | 2.6244 | 2.6373 | 2.6770 | 5.6818 | 5.7311 | 5.8907 |

BoltzTraP2 returned 2.8734 eV for the valence band's top and 5.0164 eV for the conduction band's bottom. Their difference is a gap of 2.143 eV, against 2.101 eV in the run that relaxed the cell, which had rVV10 and other settings. A semilocal gap is too narrow, and a hybrid functional widens it by mixing in exact exchange. In separate runs in our DFT code, the dielectric-dependent hybrid of r²SCAN made this state's gap 1.613 eV wider than r²SCAN did, so for transport the two sides were moved that much further apart. That matters only for carriers that heat excites across it, and leaves the masses as they are.

A series can swing between its points, so 28 further k-points beside the edges were calculated and kept out of the fit:

| k | V1 calculated | V1 fitted | C1 calculated | C1 fitted |
| --- | --- | --- | --- | --- |
| (−0.007, 0.011, 0.018) | 2.8725 | 2.8726 | 5.0193 | 5.0193 |
| (0.039, −0.028, 0.013) | 2.8708 | 2.8710 | 5.0276 | 5.0276 |
| (0.024, 0.071, −0.048) | 2.8618 | 2.8617 | 5.0619 | 5.0620 |
| (0.102, −0.057, −0.088) | 2.8300 | 2.8292 | 5.1530 | 5.1529 |
| (−0.007, 0.011, 0.268) | 2.8193 | 2.8192 | 5.3130 | 5.3136 |
| (0.039, −0.028, 0.263) | 2.8322 | 2.8328 | 5.2868 | 5.2875 |
| (0.024, 0.071, 0.202) | 2.8438 | 2.8439 | 5.1974 | 5.1974 |
| (0.102, −0.057, 0.162) | 2.8574 | 2.8575 | 5.1511 | 5.1506 |
| (−0.007, 0.261, 0.018) | 2.8591 | 2.8590 | 5.2799 | 5.2787 |
| (0.039, 0.222, 0.013) | 2.8574 | 2.8575 | 5.2207 | 5.2208 |
| (0.024, 0.321, −0.048) | 2.8466 | 2.8463 | 5.4162 | 5.4145 |
| (0.102, 0.193, −0.088) | 2.8159 | 2.8144 | 5.2986 | 5.3006 |
| (−0.007, −0.489, 0.018) | 2.8465 | 2.8466 | 5.6560 | 5.6555 |
| (0.039, 0.472, 0.013) | 2.8455 | 2.8456 | 5.6419 | 5.6467 |
| (0.024, −0.429, −0.048) | 2.8436 | 2.8436 | 5.5730 | 5.5858 |
| (0.102, 0.443, −0.088) | 2.8074 | 2.8057 | 5.6867 | 5.6554 |
| (0.243, 0.011, 0.018) | 2.7892 | 2.7893 | 5.2795 | 5.2796 |
| (0.289, −0.028, 0.013) | 2.7736 | 2.7741 | 5.3752 | 5.3717 |
| (0.274, 0.071, −0.048) | 2.7696 | 2.7692 | 5.4179 | 5.4193 |
| (0.352, −0.057, −0.088) | 2.7356 | 2.7362 | 5.5979 | 5.6017 |
| (0.243, 0.011, 0.268) | 2.8058 | 2.8055 | 5.3589 | 5.3585 |
| (0.289, −0.028, 0.263) | 2.7924 | 2.7916 | 5.4114 | 5.4144 |
| (0.274, 0.071, 0.202) | 2.7987 | 2.7999 | 5.3455 | 5.3475 |
| (0.352, −0.057, 0.162) | 2.7689 | 2.7704 | 5.4557 | 5.4589 |
| (0.243, −0.239, 0.268) | 2.8133 | 2.8135 | 5.4967 | 5.4950 |
| (0.289, −0.278, 0.263) | 2.7969 | 2.7948 | 5.5431 | 5.5324 |
| (0.274, −0.179, 0.202) | 2.8063 | 2.8052 | 5.4219 | 5.4294 |
| (0.352, −0.307, 0.162) | 2.7585 | 2.7576 | 5.5577 | 5.5413 |

Over all the bands, weighted by how near each level is to its edge, the root mean square miss is 1.6 meV. The series doesn't overshoot the calculated edges.

#### Valleys and band edges

A valley is a minimum of a band's distance from the gap. Minima with a barrier of under 15 meV between them count as one valley, which is placed at a point of symmetry if it holds one, and its depth is that of its lowest point. These lie within 0.3 eV of their edge. Copies are those that symmetry makes, less any that are joined in that way, and more copies or bands hold more carriers at the same energy.

| Carriers | k | Depth (eV) | Copies | Bands |
| --- | --- | --- | --- | --- |
| holes | (0, 0, 0) | 0.000 | 1 | 1 |
| holes | (0, 0, 0) | 0.054 | 1 | 2 |
| holes | (0, 0, 0.5) | 0.181 | 1 | 1 |
| holes | (0, 0, 0.5) | 0.200 | 1 | 1 |
| holes | (0.5, 0.5, 0) | 0.275 | 1 | 1 |
| holes | (0.083, 0, 0.333) | 0.276 | 2 | 1 |
| electrons | (0, 0, 0) | 0.000 | 1 | 1 |

The highest valence band is 0.20 eV wide among the calculated points, and the lowest conduction band 0.78 eV.

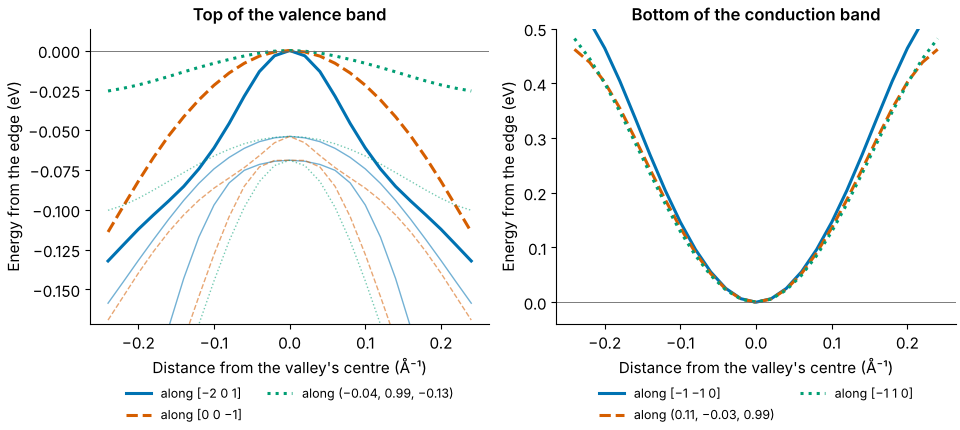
The interpolated bands of ordering F3-150 of NaZn6Cu6Ag5I24 (F3) near each edge, in r²SCAN, along the three principal axes of that side's conductivity. Thick lines are the band at the edge, and thin ones any of the next three that come into view. The two panels have their own scales.

The band at the holes' edge, in eV from that edge, through k = (0, 0, 0):

| Distance (Å⁻¹) | Along [−2 0 1] | Along [0 0 −1] | Along (−0.04, 0.99, −0.13) |
| --- | --- | --- | --- |
| −0.24 | −0.1321 | −0.1139 | −0.0254 |
| −0.22 | −0.1221 | −0.0979 | −0.0237 |
| −0.20 | −0.1122 | −0.0821 | −0.0216 |
| −0.18 | −0.1032 | −0.0672 | −0.0191 |
| −0.16 | −0.0945 | −0.0536 | −0.0163 |
| −0.14 | −0.0853 | −0.0416 | −0.0134 |
| −0.12 | −0.0743 | −0.0310 | −0.0106 |
| −0.10 | −0.0612 | −0.0218 | −0.0080 |
| −0.08 | −0.0458 | −0.0141 | −0.0056 |
| −0.06 | −0.0287 | −0.0080 | −0.0034 |
| −0.04 | −0.0132 | −0.0035 | −0.0016 |
| −0.02 | −0.0033 | −0.0009 | −0.0004 |
| 0.00 | 0.0000 | 0.0000 | 0.0000 |
| 0.02 | −0.0033 | −0.0009 | −0.0004 |
| 0.04 | −0.0132 | −0.0035 | −0.0016 |
| 0.06 | −0.0287 | −0.0080 | −0.0034 |
| 0.08 | −0.0458 | −0.0141 | −0.0056 |
| 0.10 | −0.0612 | −0.0218 | −0.0080 |
| 0.12 | −0.0743 | −0.0310 | −0.0106 |
| 0.14 | −0.0853 | −0.0416 | −0.0134 |
| 0.16 | −0.0945 | −0.0536 | −0.0163 |
| 0.18 | −0.1032 | −0.0672 | −0.0191 |
| 0.20 | −0.1122 | −0.0821 | −0.0216 |
| 0.22 | −0.1221 | −0.0979 | −0.0237 |
| 0.24 | −0.1321 | −0.1139 | −0.0254 |

Its rise is its mean move away from the gap at ±0.04 Å⁻¹, and a parabola has m/mₑ = 3.81 eV Å² × k² over that rise. These masses are the fitted series' at this one point, and the next section's average over all the warm carriers.

| Along | Rise (meV) | Mass (mₑ) |
| --- | --- | --- |
| [−2 0 1] | 13.20 | 0.46 |
| [0 0 −1] | 3.50 | 1.7 |
| (−0.04, 0.99, −0.13) | 1.60 | 3.8 |

The band at the electrons' edge, in eV from that edge, through k = (0, 0, 0):

| Distance (Å⁻¹) | Along [−1 −1 0] | Along (0.11, −0.03, 0.99) | Along [−1 1 0] |
| --- | --- | --- | --- |
| −0.24 | 0.5484 | 0.4622 | 0.4819 |
| −0.22 | 0.5132 | 0.4386 | 0.4453 |
| −0.20 | 0.4643 | 0.4021 | 0.4000 |
| −0.18 | 0.4041 | 0.3544 | 0.3480 |
| −0.16 | 0.3372 | 0.2994 | 0.2920 |
| −0.14 | 0.2690 | 0.2424 | 0.2349 |
| −0.12 | 0.2043 | 0.1873 | 0.1796 |
| −0.10 | 0.1462 | 0.1359 | 0.1290 |
| −0.08 | 0.0962 | 0.0901 | 0.0851 |
| −0.06 | 0.0555 | 0.0522 | 0.0492 |
| −0.04 | 0.0252 | 0.0238 | 0.0224 |
| −0.02 | 0.0064 | 0.0060 | 0.0056 |
| 0.00 | 0.0000 | 0.0000 | 0.0000 |
| 0.02 | 0.0064 | 0.0060 | 0.0056 |
| 0.04 | 0.0252 | 0.0238 | 0.0224 |
| 0.06 | 0.0555 | 0.0522 | 0.0492 |
| 0.08 | 0.0962 | 0.0901 | 0.0851 |
| 0.10 | 0.1462 | 0.1359 | 0.1290 |
| 0.12 | 0.2043 | 0.1873 | 0.1796 |
| 0.14 | 0.2690 | 0.2424 | 0.2349 |
| 0.16 | 0.3372 | 0.2994 | 0.2920 |
| 0.18 | 0.4041 | 0.3544 | 0.3480 |
| 0.20 | 0.4643 | 0.4021 | 0.4000 |
| 0.22 | 0.5132 | 0.4386 | 0.4453 |
| 0.24 | 0.5484 | 0.4622 | 0.4819 |

Its rises and masses are found in the same way.

| Along | Rise (meV) | Mass (mₑ) |
| --- | --- | --- |
| [−1 −1 0] | 25.20 | 0.24 |
| (0.11, −0.03, 0.99) | 23.80 | 0.26 |
| [−1 1 0] | 22.40 | 0.27 |

#### Effective masses

The mass that counts for conduction averages over every valley and band that the carriers occupy. With one time τ between collisions, σ = ne²τ/m, so the calculated σ/τ and n give the tensor 1/m without any knowledge of τ.

For holes at 300 K, BoltzTraP2 returned these densities and conductivities, with σ/τ in 10¹⁶ S/(m s):

| Fermi level into the band (eV) | Holes per cm³ | xx | xy | xz | yy | yz | zz |
| --- | --- | --- | --- | --- | --- | --- | --- |
| −0.230 | 1.30×10¹⁶ | 0.0292 | 0.0002 | −0.0078 | 0.0036 | 0.0019 | 0.0210 |
| −0.210 | 2.82×10¹⁶ | 0.0634 | 0.0004 | −0.0169 | 0.0078 | 0.0041 | 0.0455 |
| −0.190 | 6.11×10¹⁶ | 0.1374 | 0.0008 | −0.0366 | 0.0169 | 0.0090 | 0.0986 |
| −0.170 | 1.32×10¹⁷ | 0.2977 | 0.0018 | −0.0794 | 0.0367 | 0.0195 | 0.2138 |
| −0.150 | 2.87×10¹⁷ | 0.6450 | 0.0039 | −0.1719 | 0.0795 | 0.0422 | 0.4632 |
| −0.130 | 6.21×10¹⁷ | 1.3961 | 0.0083 | −0.3720 | 0.1721 | 0.0914 | 1.0028 |
| −0.110 | 1.34×10¹⁸ | 3.0173 | 0.0176 | −0.8034 | 0.3722 | 0.1977 | 2.1684 |
| −0.090 | 2.90×10¹⁸ | 6.4991 | 0.0364 | −1.7280 | 0.8025 | 0.4269 | 4.6754 |
| −0.070 | 6.22×10¹⁸ | 13.8983 | 0.0710 | −3.6843 | 1.7206 | 0.9172 | 10.0205 |
| −0.050 | 1.32×10¹⁹ | 29.2883 | 0.1206 | −7.7156 | 3.6459 | 1.9514 | 21.2136 |
| −0.030 | 2.75×10¹⁹ | 59.9872 | 0.1329 | −15.6031 | 7.5583 | 4.0707 | 43.8513 |
| −0.010 | 5.52×10¹⁹ | 116.8860 | −0.1218 | −29.6692 | 15.1168 | 8.1851 | 86.9323 |

Between those rows, the 1.0×10¹⁷ holes per cm³ of a net doping of 10¹⁷ have this σ/τ, in the same unit:

```
    0.2250     0.0014    -0.0600
    0.0014     0.0277     0.0147
   -0.0600     0.0147     0.1615
```

Dividing by ne²/mₑ = 0.2818, also in that unit, gives 1/m in 1/mₑ:

```
    0.798     0.005    -0.213
    0.005     0.098     0.052
   -0.213     0.052     0.573
```

Its principal masses are 1.1 along [2 0 −1], 2.2 along [0 0 1] and 11 along (−0.05, 0.99, −0.13). The conductivity mass of grains side by side is their harmonic mean, 2.04 mₑ. The Fermi level lies 0.177 eV from the edge, inside the gap, where one parabolic band of free electrons would hold 2.64×10¹⁶ per cm³. The density-of-states mass is therefore (1.00×10¹⁷/2.64×10¹⁶)^(2/3) = 2.43 mₑ.

With four different tenths of the k-points left out of the fit, though never the two at the edges, the conductivity mass is 2.053, 2.045, 2.045 and 2.042. Its largest change, 0.012 mₑ, is taken as the error from the sampling.

For electrons at 300 K, BoltzTraP2 returned these densities and conductivities, with σ/τ in 10¹⁶ S/(m s):

| Fermi level into the band (eV) | Electrons per cm³ | xx | xy | xz | yy | yz | zz |
| --- | --- | --- | --- | --- | --- | --- | --- |
| −0.150 | 1.02×10¹⁶ | 0.1063 | 0.0068 | 0.0001 | 0.1047 | −0.0008 | 0.1050 |
| −0.130 | 2.22×10¹⁶ | 0.2301 | 0.0147 | 0.0002 | 0.2268 | −0.0016 | 0.2274 |
| −0.110 | 4.80×10¹⁶ | 0.4975 | 0.0319 | 0.0004 | 0.4903 | −0.0035 | 0.4916 |
| −0.090 | 1.03×10¹⁷ | 1.0720 | 0.0687 | 0.0009 | 1.0566 | −0.0076 | 1.0595 |
| −0.070 | 2.21×10¹⁷ | 2.2952 | 0.1472 | 0.0018 | 2.2622 | −0.0163 | 2.2683 |
| −0.050 | 4.68×10¹⁷ | 4.8485 | 0.3113 | 0.0036 | 4.7789 | −0.0346 | 4.7913 |
| −0.030 | 9.66×10¹⁷ | 9.9800 | 0.6423 | 0.0068 | 9.8375 | −0.0715 | 9.8615 |
| −0.010 | 1.91×10¹⁸ | 19.6364 | 1.2694 | 0.0114 | 19.3582 | −0.1417 | 19.4001 |
| +0.010 | 3.53×10¹⁸ | 36.1293 | 2.3550 | 0.0173 | 35.6212 | −0.2617 | 35.6824 |
| +0.030 | 6.04×10¹⁸ | 61.2311 | 4.0451 | 0.0246 | 60.3704 | −0.4399 | 60.4300 |
| +0.050 | 9.53×10¹⁸ | 95.4710 | 6.4248 | 0.0374 | 94.1123 | −0.6689 | 94.0967 |
| +0.070 | 1.40×10¹⁹ | 138.3140 | 9.5105 | 0.0653 | 136.2950 | −0.9342 | 136.0470 |
| +0.090 | 1.94×10¹⁹ | 188.7850 | 13.2815 | 0.1262 | 185.9270 | −1.2284 | 185.1950 |
| +0.110 | 2.57×10¹⁹ | 245.9150 | 17.7304 | 0.2544 | 242.0010 | −1.5586 | 240.4460 |
| +0.130 | 3.29×10¹⁹ | 308.8860 | 22.9025 | 0.4929 | 303.5870 | −1.9434 | 300.8590 |
| +0.150 | 4.09×10¹⁹ | 377.0400 | 28.8991 | 0.8413 | 369.8280 | −2.3998 | 365.6710 |

Between those rows, the 1.0×10¹⁷ electrons per cm³ of a net doping of 10¹⁷ have this σ/τ, in the same unit:

```
    1.0370     0.0665     0.0008
    0.0665     1.0220    -0.0074
    0.0008    -0.0074     1.0248
```

Dividing by ne²/mₑ = 0.2818, also in that unit, gives 1/m in 1/mₑ:

```
    3.680     0.236     0.003
    0.236     3.627    -0.026
    0.003    -0.026     3.637
```

Its principal masses are 0.26 along [1 1 0], 0.27 along (0.11, −0.03, 0.99) and 0.29 along [−1 1 0]. The conductivity mass of grains side by side is their harmonic mean, 0.274 mₑ. The Fermi level lies 0.091 eV from the edge, inside the gap, where one parabolic band of free electrons would hold 7.39×10¹⁷ per cm³. The density-of-states mass is therefore (1.00×10¹⁷/7.39×10¹⁷)^(2/3) = 0.264 mₑ.

With four different tenths of the k-points left out of the fit, though never the two at the edges, the conductivity mass is 0.2752, 0.2741, 0.2743 and 0.2744. Its largest change, 0.0010 mₑ, is taken as the error from the sampling. BoltzTraP2's four fits and sums, for both carriers, took 26 s on 4 CPUs (Intel Xeon @ 2.80GHz).

Hotter carriers reach further from the edge, where a band is no longer a parabola and other valleys begin:

| Carriers | T (K) | Lightest | Middle | Heaviest | Conductivity mass | Density-of-states mass |
| --- | --- | --- | --- | --- | --- | --- |
| holes | 300 | 1.08 | 2.22 | 10.9 | 2.04 | 2.43 |
| holes | 600 | 2.03 | 3.22 | 11.4 | 3.36 | 2.98 |
| holes | 900 | 3.47 | 5.05 | 15.0 | 5.43 | 3.36 |
| electrons | 300 | 0.257 | 0.275 | 0.293 | 0.274 | 0.264 |
| electrons | 600 | 0.276 | 0.301 | 0.321 | 0.298 | 0.275 |
| electrons | 900 | 0.308 | 0.348 | 0.370 | 0.340 | 0.295 |

#### The undoped crystal

A band holds carriers as N = 2(m kT/2πħ²)^(3/2) levels at its edge would, with m the density-of-states mass above. Heat then excites nᵢ = √(N_c N_v) exp(−E_g/2kT) of each kind. The gap is 2.143 + 1.613 = 3.756 eV, with the correction from the dielectric-dependent hybrid of r²SCAN, and is kept at its value for atoms at rest.

| T (K) | N_c (per cm³) | N_v (per cm³) | E_g/2kT | nᵢ (per cm³) | Fermi level above the valence top (eV) |
| --- | --- | --- | --- | --- | --- |
| 300 | 3.40×10¹⁸ | 9.50×10¹⁹ | 72.64 | 5.07×10⁻¹³ | 1.921 |
| 600 | 1.03×10¹⁹ | 3.65×10²⁰ | 36.32 | 10300 | 1.970 |
| 900 | 2.09×10¹⁹ | 8.03×10²⁰ | 24.21 | 3.95×10⁹ | 2.019 |

#### The Hall effect

With one kind of carrier alone, a Hall measurement gives n/r in place of the carriers' density n. With one time between collisions, the factor r is 1 for a single parabolic band, and departs from it where bands are warped or where light and heavy carriers conduct together. The sums were taken on a mesh of 49×45×45. For each carrier, S is the sum of v²(−∂f/∂E) along an axis, in 1/mₑ, and A is that of the slopes times the band's curvature in the plane of two axes, in 1/mₑ². For a field along axis 3, r₃ = A₁₂/(S₁S₂), and likewise for the others. None is given where the carriers would have to move along an axis with a mass over 3, since they would hop. A time that changes with energy would raise r. The fit and these sums took 11 s on 16 CPUs (AMD EPYC).

For holes, axes 1, 2 and 3 lie along [−2 0 1], [0 0 −1] and (−0.05, 0.99, −0.13).

| T (K) | Per cm³ | S₁ | S₂ | S₃ | A₂₃ | A₁₃ | A₁₂ | r₃ |
| --- | --- | --- | --- | --- | --- | --- | --- | --- |
| 300 | 10¹⁷ | 0.9271 | 0.4514 | 0.09145 | 0.06111 | 0.06913 | 0.4060 | 0.97 |
| 300 | 10¹⁹ | 0.9161 | 0.4506 | 0.09115 | 0.06147 | 0.06767 | 0.4008 | 0.97 |
| 300 | 10²⁰ | 0.8300 | 0.4443 | 0.09121 | 0.06613 | 0.05928 | 0.3611 | 0.98 |
| 600 | 10¹⁷ | 0.4919 | 0.3118 | 0.08760 | 0.06023 | 0.04333 | 0.2050 | 1.34 |
| 600 | 10¹⁹ | 0.4889 | 0.3109 | 0.08757 | 0.06023 | 0.04315 | 0.2036 | 1.34 |
| 600 | 10²⁰ | 0.4626 | 0.3020 | 0.08731 | 0.06006 | 0.04166 | 0.1915 | 1.37 |
| 900 | 10¹⁷ | 0.2868 | 0.1992 | 0.06689 | 0.04133 | 0.02719 | 0.1123 | 1.97 |
| 900 | 10¹⁹ | 0.2855 | 0.1986 | 0.06680 | 0.04125 | 0.02711 | 0.1117 | 1.97 |
| 900 | 10²⁰ | 0.2748 | 0.1933 | 0.06601 | 0.04049 | 0.02634 | 0.1068 | 2.02 |

For electrons, axes 1, 2 and 3 lie along [−1 −1 0], (0.11, −0.03, 0.99) and [−1 1 0].

| T (K) | Per cm³ | S₁ | S₂ | S₃ | A₂₃ | A₁₃ | A₁₂ | r₁ | r₂ | r₃ |
| --- | --- | --- | --- | --- | --- | --- | --- | --- | --- | --- |
| 300 | 10¹⁷ | 3.894 | 3.640 | 3.415 | 12.46 | 13.33 | 14.20 | 1.00 | 1.00 | 1.00 |
| 300 | 10¹⁹ | 3.767 | 3.499 | 3.283 | 11.52 | 12.40 | 13.21 | 1.00 | 1.00 | 1.00 |
| 300 | 10²⁰ | 3.134 | 2.738 | 2.544 | 6.995 | 8.015 | 8.560 | 1.00 | 1.01 | 1.00 |
| 600 | 10¹⁷ | 3.622 | 3.322 | 3.118 | 10.51 | 11.42 | 12.16 | 1.01 | 1.01 | 1.01 |
| 600 | 10¹⁹ | 3.540 | 3.225 | 3.027 | 9.923 | 10.85 | 11.54 | 1.02 | 1.01 | 1.01 |
| 600 | 10²⁰ | 2.977 | 2.523 | 2.368 | 6.249 | 7.269 | 7.674 | 1.05 | 1.03 | 1.02 |
| 900 | 10¹⁷ | 3.246 | 2.873 | 2.707 | 8.386 | 9.307 | 9.854 | 1.08 | 1.06 | 1.06 |
| 900 | 10¹⁹ | 3.173 | 2.786 | 2.626 | 7.953 | 8.877 | 9.388 | 1.09 | 1.07 | 1.06 |
| 900 | 10²⁰ | 2.619 | 2.119 | 2.022 | 5.086 | 5.996 | 6.232 | 1.19 | 1.13 | 1.12 |

### The polymorph's means

Each ordering counts by the share that it stands for at 300 K, among those that have the value.

| Ordering | Share | Holes' mass | Electrons' mass |
| --- | --- | --- | --- |
| F3-1 | 0.379 | 2.60 | 0.273 |
| F3-150 | 0.553 | 2.04 | 0.274 |
| Mean | 0.933 | 2.27 | 0.273 |

#### Limits

A mass's error bar is its largest change when a tenth of the k-points is left out of the fit. That covers the sampling alone, and not the functional or the model. Along [0 1 0] the holes' mass is over 3, so their motion that way would be by hopping, and band transport's values along it aren't to be believed. Spin–orbit coupling is left out of F3-1 and F3-150, though heavy elements make up much of a band edge in the run that relaxed the cell, so that side's mass is uncertain. No Boltzmann mobility of F3-1 is given. It would need the static permittivity and the elastic constants of this cell from DFT. Whether the crystal can be doped is a question for its defects.

## Thermoelectric transport

The bands are VASP's, in r²SCAN, with a Hubbard U where the polymorph has one.

### Thermoelectric transport in NaZn6Cu6Ag5I24 (F3)

The values are means over the orderings F3-1 (38%) and F3-150 (55%), by the shares that they stand for at 300 K. The other 7% of the polymorph is left out, and may differ. Each is treated as a perfect crystal, so the scattering by disorder among them is left out. The bands, and any rates of scattering, are those of the calculation of the carriers.

### Ordering F3-1

#### From the bands alone

The Seebeck coefficient S is the mean entropy that a carrier takes with it, over its charge. It depends on how the time between collisions changes with energy, and not on its size, so with few carriers, all of one kind, the bands nearly settle it. Rigid bands are filled to each doping. Two simple models show how much it hangs on the scattering: one time for all carriers, and a rate in proportion to the density of states, as sound waves give. σ/τ is the conductivity for each second of that one time. A mean S is tr(σS)/tr σ, in which each direction counts by its conductivity, so off-diagonal terms can put it outside the three entries shown. The second model's rate can turn the sign of S, which is that model's doing and no prediction. Where heat excites about as many carriers as the doping gives, electrons and holes cancel in S, which then hangs on the gap and on the ratio of their times.

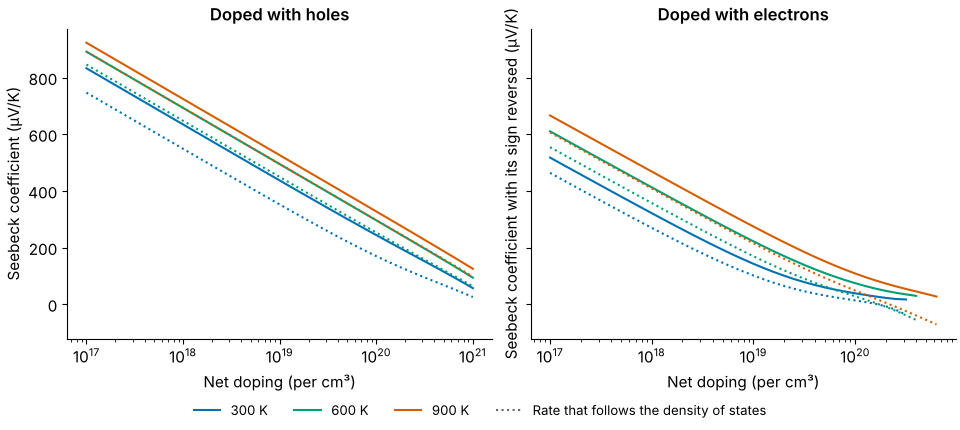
The Seebeck coefficient of ordering F3-1 of NaZn6Cu6Ag5I24 (F3) from its bands alone, for grains side by side. Solid lines give every carrier the same time between collisions, and dotted ones a rate of scattering in proportion to the density of states.

With holes, BoltzTraP2's sums give the following, with S in μV/K:

| T (K) | Net doping per cm³ | Fermi level into the band (eV) | S xx | S yy | S zz | Mean S | Mean S in the second model | σ/τ (S/(m s)) |
| --- | --- | --- | --- | --- | --- | --- | --- | --- |
| 300 | 10¹⁷ | −0.185 | +820 | +842 | +848 | +833 | +747 | 1.09×10¹⁵ |
| 300 | 3×10¹⁷ | −0.157 | +726 | +747 | +753 | +738 | +652 | 3.26×10¹⁵ |
| 300 | 10¹⁸ | −0.126 | +622 | +644 | +649 | +635 | +549 | 1.09×10¹⁶ |
| 300 | 3×10¹⁸ | −0.097 | +527 | +549 | +555 | +540 | +454 | 3.25×10¹⁶ |
| 300 | 10¹⁹ | −0.066 | +424 | +446 | +451 | +437 | +352 | 1.08×10¹⁷ |
| 300 | 3×10¹⁹ | −0.037 | +332 | +352 | +357 | +344 | +261 | 3.20×10¹⁷ |
| 300 | 10²⁰ | −0.002 | +233 | +251 | +255 | +244 | +169 | 1.03×10¹⁸ |
| 300 | 3×10²⁰ | +0.034 | +147 | +162 | +164 | +156 | +98 | 2.82×10¹⁸ |
| 300 | 10²¹ | +0.088 | +45 | +68 | +62 | +57 | +25 | 6.88×10¹⁸ |
| 600 | 10¹⁷ | −0.441 | +881 | +901 | +898 | +891 | +846 | 6.24×10¹⁴ |
| 600 | 3×10¹⁷ | −0.384 | +787 | +807 | +803 | +797 | +751 | 1.87×10¹⁵ |
| 600 | 10¹⁸ | −0.322 | +683 | +703 | +699 | +693 | +647 | 6.24×10¹⁵ |
| 600 | 3×10¹⁸ | −0.265 | +588 | +608 | +605 | +598 | +553 | 1.87×10¹⁶ |
| 600 | 10¹⁹ | −0.203 | +485 | +504 | +501 | +495 | +449 | 6.22×10¹⁶ |
| 600 | 3×10¹⁹ | −0.146 | +390 | +410 | +406 | +400 | +355 | 1.85×10¹⁷ |
| 600 | 10²⁰ | −0.082 | +286 | +306 | +302 | +296 | +253 | 6.02×10¹⁷ |
| 600 | 3×10²⁰ | −0.020 | +191 | +211 | +206 | +201 | +162 | 1.68×10¹⁸ |
| 600 | 10²¹ | +0.060 | +82 | +106 | +98 | +93 | +63 | 4.30×10¹⁸ |
| 900 | 10¹⁷ | −0.720 | +915 | +933 | +926 | +923 | +892 | 3.77×10¹⁴ |
| 900 | 3×10¹⁷ | −0.635 | +820 | +838 | +832 | +828 | +797 | 1.13×10¹⁵ |
| 900 | 10¹⁸ | −0.542 | +716 | +734 | +728 | +725 | +693 | 3.77×10¹⁵ |
| 900 | 3×10¹⁸ | −0.456 | +622 | +640 | +633 | +630 | +599 | 1.13×10¹⁶ |
| 900 | 10¹⁹ | −0.363 | +518 | +536 | +529 | +526 | +495 | 3.76×10¹⁶ |
| 900 | 3×10¹⁹ | −0.277 | +423 | +441 | +435 | +431 | +400 | 1.12×10¹⁷ |
| 900 | 10²⁰ | −0.183 | +319 | +337 | +330 | +327 | +297 | 3.66×10¹⁷ |
| 900 | 3×10²⁰ | −0.093 | +223 | +242 | +235 | +232 | +202 | 1.04×10¹⁸ |
| 900 | 10²¹ | +0.013 | +116 | +136 | +127 | +125 | +98 | 2.81×10¹⁸ |

With four different tenths of the k-points left out of the fit, the mean S at 300 K and 10¹⁹ holes per cm³ is +436.9, +436.5, +436.3 and +436.3.

With electrons, BoltzTraP2's sums give the following, with S in μV/K:

| T (K) | Net doping per cm³ | Fermi level into the band (eV) | S xx | S yy | S zz | Mean S | Mean S in the second model | σ/τ (S/(m s)) |
| --- | --- | --- | --- | --- | --- | --- | --- | --- |
| 300 | 10¹⁷ | −0.091 | −518 | −518 | −517 | −517 | −463 | 1.03×10¹⁶ |
| 300 | 3×10¹⁷ | −0.062 | −424 | −423 | −423 | −423 | −370 | 3.10×10¹⁶ |
| 300 | 10¹⁸ | −0.029 | −322 | −321 | −321 | −321 | −269 | 1.03×10¹⁷ |
| 300 | 3×10¹⁸ | +0.005 | −232 | −231 | −231 | −231 | −183 | 3.07×10¹⁷ |
| 300 | 10¹⁹ | +0.053 | −143 | −142 | −142 | −143 | −101 | 9.97×10¹⁷ |
| 300 | 3×10¹⁹ | +0.123 | −81 | −80 | −79 | −80 | −47 | 2.82×10¹⁸ |
| 300 | 10²⁰ | +0.262 | −39 | −39 | −37 | −38 | −13 | 8.06×10¹⁸ |
| 300 | 3×10²⁰ | +0.459 | −22 | −19 | −7 | −17 | +33 | 1.60×10¹⁹ |
| 600 | 10¹⁷ | −0.239 | −611 | −611 | −609 | −610 | −554 | 9.55×10¹⁵ |
| 600 | 3×10¹⁷ | −0.182 | −517 | −516 | −514 | −516 | −460 | 2.86×10¹⁶ |
| 600 | 10¹⁸ | −0.118 | −414 | −413 | −411 | −413 | −357 | 9.52×10¹⁶ |
| 600 | 3×10¹⁸ | −0.058 | −321 | −320 | −318 | −320 | −265 | 2.84×10¹⁷ |
| 600 | 10¹⁹ | +0.016 | −223 | −222 | −220 | −222 | −169 | 9.30×10¹⁷ |
| 600 | 3×10¹⁹ | +0.102 | −143 | −143 | −140 | −142 | −93 | 2.66×10¹⁸ |
| 600 | 10²⁰ | +0.247 | −76 | −76 | −70 | −74 | −28 | 7.58×10¹⁸ |
| 600 | 3×10²⁰ | +0.427 | −44 | −38 | −23 | −36 | +36 | 1.47×10¹⁹ |
| 900 | 10¹⁷ | −0.413 | −669 | −667 | −662 | −666 | −606 | 8.47×10¹⁵ |
| 900 | 3×10¹⁷ | −0.327 | −574 | −573 | −568 | −572 | −512 | 2.54×10¹⁶ |
| 900 | 10¹⁸ | −0.233 | −471 | −469 | −464 | −468 | −408 | 8.45×10¹⁶ |
| 900 | 3×10¹⁸ | −0.146 | −377 | −376 | −371 | −375 | −315 | 2.52×10¹⁷ |
| 900 | 10¹⁹ | −0.044 | −277 | −275 | −270 | −274 | −215 | 8.25×10¹⁷ |
| 900 | 3×10¹⁹ | +0.062 | −191 | −190 | −183 | −188 | −130 | 2.35×10¹⁸ |
| 900 | 10²⁰ | +0.212 | −113 | −110 | −101 | −108 | −48 | 6.57×10¹⁸ |
| 900 | 3×10²⁰ | +0.381 | −64 | −58 | −44 | −56 | +21 | 1.27×10¹⁹ |

With four different tenths of the k-points left out of the fit, the mean S at 300 K and 10¹⁹ electrons per cm³ is −142.6, −142.6, −142.7 and −142.5.

### Ordering F3-150

#### From the bands alone

The Seebeck coefficient S is the mean entropy that a carrier takes with it, over its charge. It depends on how the time between collisions changes with energy, and not on its size, so with few carriers, all of one kind, the bands nearly settle it. Rigid bands are filled to each doping. Two simple models show how much it hangs on the scattering: one time for all carriers, and a rate in proportion to the density of states, as sound waves give. σ/τ is the conductivity for each second of that one time. A mean S is tr(σS)/tr σ, in which each direction counts by its conductivity, so off-diagonal terms can put it outside the three entries shown. The second model's rate can turn the sign of S, which is that model's doing and no prediction. Where heat excites about as many carriers as the doping gives, electrons and holes cancel in S, which then hangs on the gap and on the ratio of their times.

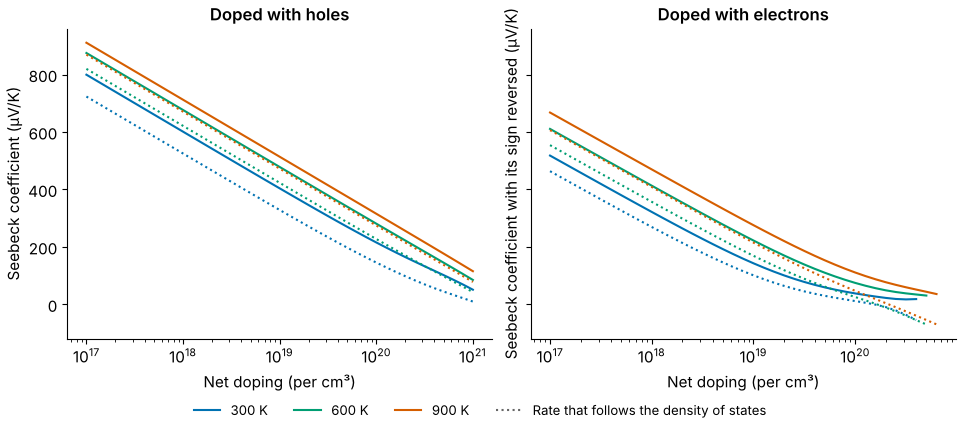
The Seebeck coefficient of ordering F3-150 of NaZn6Cu6Ag5I24 (F3) from its bands alone, for grains side by side. Solid lines give every carrier the same time between collisions, and dotted ones a rate of scattering in proportion to the density of states.

With holes, BoltzTraP2's sums give the following, with S in μV/K:

| T (K) | Net doping per cm³ | Fermi level into the band (eV) | S xx | S yy | S zz | Mean S | Mean S in the second model | σ/τ (S/(m s)) |
| --- | --- | --- | --- | --- | --- | --- | --- | --- |
| 300 | 10¹⁷ | −0.177 | +790 | +850 | +817 | +800 | +723 | 1.38×10¹⁵ |
| 300 | 3×10¹⁷ | −0.149 | +696 | +756 | +722 | +705 | +629 | 4.14×10¹⁵ |
| 300 | 10¹⁸ | −0.118 | +592 | +652 | +618 | +601 | +525 | 1.38×10¹⁶ |
| 300 | 3×10¹⁸ | −0.089 | +498 | +558 | +524 | +507 | +431 | 4.13×10¹⁶ |
| 300 | 10¹⁹ | −0.057 | +394 | +456 | +421 | +404 | +329 | 1.37×10¹⁷ |
| 300 | 3×10¹⁹ | −0.028 | +302 | +367 | +328 | +312 | +238 | 4.04×10¹⁷ |
| 300 | 10²⁰ | +0.009 | +204 | +277 | +230 | +216 | +146 | 1.28×10¹⁸ |
| 300 | 3×10²⁰ | +0.049 | +123 | +199 | +146 | +136 | +73 | 3.44×10¹⁸ |
| 300 | 10²¹ | +0.111 | +40 | +96 | +51 | +51 | +10 | 8.30×10¹⁸ |
| 600 | 10¹⁷ | −0.424 | +864 | +926 | +880 | +875 | +820 | 8.37×10¹⁴ |
| 600 | 3×10¹⁷ | −0.367 | +769 | +832 | +786 | +780 | +725 | 2.51×10¹⁵ |
| 600 | 10¹⁸ | −0.305 | +665 | +728 | +682 | +677 | +621 | 8.37×10¹⁵ |
| 600 | 3×10¹⁸ | −0.248 | +571 | +633 | +587 | +582 | +527 | 2.51×10¹⁶ |
| 600 | 10¹⁹ | −0.186 | +467 | +530 | +483 | +478 | +423 | 8.33×10¹⁶ |
| 600 | 3×10¹⁹ | −0.128 | +373 | +435 | +389 | +384 | +329 | 2.48×10¹⁷ |
| 600 | 10²⁰ | −0.063 | +270 | +331 | +285 | +281 | +228 | 8.00×10¹⁷ |
| 600 | 3×10²⁰ | 0.000 | +177 | +236 | +191 | +188 | +138 | 2.20×10¹⁸ |
| 600 | 10²¹ | +0.084 | +75 | +127 | +83 | +85 | +43 | 5.49×10¹⁸ |
| 900 | 10¹⁷ | −0.697 | +902 | +949 | +912 | +911 | +869 | 5.19×10¹⁴ |
| 900 | 3×10¹⁷ | −0.612 | +807 | +854 | +817 | +816 | +775 | 1.56×10¹⁵ |
| 900 | 10¹⁸ | −0.519 | +704 | +750 | +713 | +712 | +671 | 5.19×10¹⁵ |
| 900 | 3×10¹⁸ | −0.433 | +609 | +656 | +618 | +618 | +576 | 1.56×10¹⁶ |
| 900 | 10¹⁹ | −0.340 | +505 | +552 | +515 | +514 | +473 | 5.17×10¹⁶ |
| 900 | 3×10¹⁹ | −0.254 | +410 | +457 | +420 | +419 | +378 | 1.54×10¹⁷ |
| 900 | 10²⁰ | −0.159 | +307 | +353 | +316 | +316 | +275 | 5.02×10¹⁷ |
| 900 | 3×10²⁰ | −0.069 | +212 | +257 | +220 | +221 | +181 | 1.41×10¹⁸ |
| 900 | 10²¹ | +0.040 | +107 | +149 | +113 | +116 | +78 | 3.72×10¹⁸ |

With four different tenths of the k-points left out of the fit, the mean S at 300 K and 10¹⁹ holes per cm³ is +404.1, +403.2, +404.0 and +404.0.

With electrons, BoltzTraP2's sums give the following, with S in μV/K:

| T (K) | Net doping per cm³ | Fermi level into the band (eV) | S xx | S yy | S zz | Mean S | Mean S in the second model | σ/τ (S/(m s)) |
| --- | --- | --- | --- | --- | --- | --- | --- | --- |
| 300 | 10¹⁷ | −0.091 | −518 | −518 | −518 | −518 | −464 | 1.03×10¹⁶ |
| 300 | 3×10¹⁷ | −0.062 | −424 | −424 | −423 | −424 | −370 | 3.08×10¹⁶ |
| 300 | 10¹⁸ | −0.029 | −322 | −322 | −321 | −322 | −269 | 1.02×10¹⁷ |
| 300 | 3×10¹⁸ | +0.005 | −232 | −232 | −232 | −232 | −183 | 3.05×10¹⁷ |
| 300 | 10¹⁹ | +0.052 | −143 | −143 | −142 | −143 | −101 | 9.91×10¹⁷ |
| 300 | 3×10¹⁹ | +0.122 | −81 | −80 | −80 | −81 | −47 | 2.80×10¹⁸ |
| 300 | 10²⁰ | +0.259 | −39 | −38 | −37 | −38 | −12 | 7.91×10¹⁸ |
| 300 | 3×10²⁰ | +0.449 | −22 | −20 | −5 | −17 | +33 | 1.54×10¹⁹ |
| 600 | 10¹⁷ | −0.239 | −612 | −611 | −609 | −611 | −554 | 9.45×10¹⁵ |
| 600 | 3×10¹⁷ | −0.182 | −518 | −516 | −515 | −516 | −460 | 2.83×10¹⁶ |
| 600 | 10¹⁸ | −0.119 | −414 | −413 | −412 | −413 | −357 | 9.43×10¹⁶ |
| 600 | 3×10¹⁸ | −0.059 | −322 | −320 | −319 | −320 | −265 | 2.81×10¹⁷ |
| 600 | 10¹⁹ | +0.015 | −224 | −222 | −221 | −222 | −169 | 9.20×10¹⁷ |
| 600 | 3×10¹⁹ | +0.101 | −144 | −142 | −140 | −142 | −92 | 2.62×10¹⁸ |
| 600 | 10²⁰ | +0.243 | −78 | −76 | −69 | −75 | −26 | 7.39×10¹⁸ |
| 600 | 3×10²⁰ | +0.415 | −47 | −41 | −22 | −39 | +36 | 1.42×10¹⁹ |
| 900 | 10¹⁷ | −0.414 | −671 | −668 | −663 | −668 | −606 | 8.29×10¹⁵ |
| 900 | 3×10¹⁷ | −0.329 | −577 | −574 | −568 | −573 | −512 | 2.48×10¹⁶ |
| 900 | 10¹⁸ | −0.235 | −473 | −470 | −465 | −470 | −409 | 8.27×10¹⁶ |
| 900 | 3×10¹⁸ | −0.147 | −380 | −377 | −371 | −376 | −315 | 2.47×10¹⁷ |
| 900 | 10¹⁹ | −0.046 | −279 | −276 | −270 | −276 | −215 | 8.06×10¹⁷ |
| 900 | 3×10¹⁹ | +0.059 | −194 | −191 | −184 | −190 | −130 | 2.29×10¹⁸ |
| 900 | 10²⁰ | +0.206 | −117 | −112 | −101 | −111 | −47 | 6.34×10¹⁸ |
| 900 | 3×10²⁰ | +0.369 | −70 | −63 | −43 | −61 | +21 | 1.23×10¹⁹ |

With four different tenths of the k-points left out of the fit, the mean S at 300 K and 10¹⁹ electrons per cm³ is −143.7, −143.1, −143.1 and −143.3.

#### Limits

The error bar on a Seebeck coefficient from the bands alone is its largest change when a tenth of the k-points is left out of the fit. That covers the sampling alone, and not the functional or the model. Along [0 1 0] the holes' mass is over 3, so their motion that way would be by hopping, and band transport's values along it aren't to be believed. Spin–orbit coupling is left out of F3-1 and F3-150, though heavy elements make up much of a band edge in the run that relaxed the cell, so that side's mass is uncertain. No power factor of F3-1 is given. It would need the static permittivity and the elastic constants of this cell from DFT. The bands are taken as rigid, and as they are at 0 K. Whether the crystal can be doped so far, or survives these temperatures, isn't decided here.
